# Simulated properties of Zn5SbSe4SCl3, polymorph F3 (part 3 of 3)

The nominal charges in Zn5SbSe4SCl3 are Zn +2, Sb +3, Se -2, S -2 and Cl -1. A structure search gave the polymorphs and their orderings their names. “The learned potential” is the interatomic potential of that search. PET-MAD and PET-OMat are open learned potentials, and are named wherever they're used. These logs supplement a report on the compound, whose other calculations supply the inputs that aren't derived here.

F3-1, one ordering of polymorph F3, as relaxed in r²SCAN+rVV10 with no U, in fractional coordinates:
P1; a 3.904, b 6.386, c 13.807, α 93.7, β 90.0, γ 90.0
Zn 0.583 0.124 0.028
Zn 0.083 0.585 0.625
Zn 0.583 0.522 0.370
Zn 0.083 0.122 0.801
Zn 0.583 0.618 0.878
Sb 0.083 0.988 0.413
Se 0.583 0.678 0.536
Se 0.083 0.669 0.290
Se 0.083 0.740 0.793
Se 0.583 0.155 0.311
S 0.583 0.251 0.876
Cl 0.083 0.251 0.102
Cl 0.082 0.222 0.644
Cl 0.583 0.768 0.035
Zn has 4 Se/S/Cl at 2.28–2.46 Å; Sb has 3 Se at 2.57–2.67 Å.
By those neighbours, the Zn polyhedra share corners with one another and form sheets; the Sb polyhedra share corners with one another and form chains. All the bonds between cations and anions together form sheets.

A calculation below may use another cell or other axes, or relax the structure again.

## Native point defects in polymorph F3 of Zn₅SbSe₄SCl₃

### The set-up

The host is state F3-1, which belongs to polymorph F3. Its space group is Pm, with 14 atoms in its smallest cell. Only one of the polymorph's orderings was used, and it stands for orderings with 54% of the weight at 300 K.

Each defect is put in a supercell of 56 atoms, whose edges are 10.09, 10.09 and 13.81 Å and whose angles are 92.3°, 87.6° and 78.6°. A defect lies 10.09 Å from its nearest image. The supercell's vectors are the rows (2, −1, 0), (2, 1, 0) and (0, 0, 1) in the small cell's. The cell is held at the perfect crystal's size and shape, as suits a dilute defect, and all the atoms move, with no symmetry imposed.

The energies are from VASP in r²SCAN+rVV10, with plane waves to 330 eV and lighter PAW datasets than the crystal's own relaxation had, as is usual for supercells. The supercell has one k-point, (0.230, 0.270, 0.500), chosen so that the waves of the shortest lattice vectors are small there, which is meant to average a defect level's dispersion. A second point, (0.272, −0.147, −0.417), is used to measure the error of that choice. VASP's output for the small cell, with these settings, ended as follows.

```
       N       E                     dE             d eps       ncg     rms          rms(c)
DAV:   1    -0.162695681814E+03   -0.16270E+03   -0.29762E+00  4085   0.116E+01    0.334E+00
DAV:   2    -0.162617216683E+03    0.78465E-01   -0.46298E-01  5008   0.968E+00    0.130E+00
DAV:   3    -0.162620336062E+03   -0.31194E-02   -0.82053E-02  4759   0.321E+00    0.653E-01
DAV:   4    -0.162621240067E+03   -0.90401E-03   -0.18714E-02  5074   0.190E+00    0.313E-01
DAV:   5    -0.162621821404E+03   -0.58134E-03   -0.39975E-03  5227   0.422E-01    0.109E-01
DAV:   6    -0.162621859951E+03   -0.38547E-04   -0.90918E-04  4706   0.314E-01    0.550E-02
DAV:   7    -0.162621905774E+03   -0.45824E-04   -0.20772E-04  5257   0.146E-01    0.207E-02
DAV:   8    -0.162621907781E+03   -0.20062E-05   -0.24083E-05  3276   0.523E-02
   1 F= -.16262191E+03 E0= -.16262191E+03  d E =-.254157E-24

  free  energy   TOTEN  =      -162.62190778 eV
  energy  without entropy=     -162.62190778  energy(sigma->0) =     -162.62190778
```

The perfect supercell's runs took 4 min of wall time on 16 CPU cores. VASP's last iterations for it, and its energy in eV, were these.

```
       N       E                     dE             d eps       ncg     rms          rms(c)
...
DAV:   3    -0.650702315519E+03    0.20983E-01   -0.76153E-02   552   0.754E-01    0.395E-01
DAV:   4    -0.650700831061E+03    0.14845E-02   -0.43408E-02   544   0.527E-01    0.228E-01
DAV:   5    -0.650701008715E+03   -0.17765E-03   -0.96801E-03   520   0.318E-01    0.221E-01
DAV:   6    -0.650700843205E+03    0.16551E-03   -0.12619E-03   520   0.201E-01    0.113E-01
DAV:   7    -0.650700685042E+03    0.15816E-03   -0.38481E-04   376   0.140E-01    0.502E-02
DAV:   8    -0.650700640918E+03    0.44124E-04   -0.54211E-04   448   0.975E-02
   1 F= -.65070064E+03 E0= -.65070064E+03  d E =-.423089E-17

  free  energy   TOTEN  =      -650.70064092 eV
  energy  without entropy=     -650.70064092  energy(sigma->0) =     -650.70064092
```

With the second sampling of k, which measures the error of the first, it gave this.

```
   1 F= -.65041286E+03 E0= -.65041286E+03  d E =-.298996E-14
```

Its levels round the gap, in eV, were these.

```
 k-point     1 :       0.2300    0.2700    0.5000
  band No.  band energies     occupation
    227       0.7498      2.00000
    228       0.8763      2.00000
    229       0.9086      2.00000
    230       1.1785      2.00000
    231       1.3182      2.00000
    232       1.4817      2.00000
    233       4.0935      0.00000
    234       4.0951      0.00000
    235       4.1719      0.00000
    236       4.3336      0.00000
    237       4.3735      0.00000
    238       4.4694      0.00000
```

It printed this electrostatic potential at each atom, as an electron's energy in eV. Its atoms are S 1 to 4, Cl 5 to 16, Zn 17 to 36, Se 37 to 52 and Sb 53 to 56.

```
       1 -92.6280       2 -92.6279       3 -92.6279       4 -92.6279       5 -97.1352
       6 -96.9683       7 -97.0680       8 -97.1353       9 -96.9683      10 -97.0680
      11 -97.1354      12 -96.9683      13 -97.0680      14 -97.1353      15 -96.9682
      16 -97.0680      17 -42.7624      18 -42.3931      19 -42.2576      20 -42.6756
      21 -42.6237      22 -42.7624      23 -42.3930      24 -42.2571      25 -42.6755
      26 -42.6238      27 -42.7624      28 -42.3933      29 -42.2571      30 -42.6756
      31 -42.6237      32 -42.7624      33 -42.3930      34 -42.2571      35 -42.6755
      36 -42.6238      37 -59.9334      38 -60.0832      39 -60.4030      40 -60.6221
      41 -59.9334      42 -60.0832      43 -60.4030      44 -60.6221      45 -59.9334
      46 -60.0832      47 -60.4030      48 -60.6222      49 -59.9334      50 -60.0832
      51 -60.4030      52 -60.6221      53 -96.3658      54 -96.3658      55 -96.3658
      56 -96.3658
```

With these settings the largest force in the small cell was 0.058 eV/Å, so its atoms were relaxed again, which left 0.036 eV/Å on a 6×4×2 mesh. All the work on the small cell took 2 min of wall time on 16 CPU cores. The perfect supercell's energy is −650.7006 eV, or −11.6197 eV per atom, against −162.6219/14 = −11.6159 from the small cell on that mesh. Defects are compared with the perfect supercell, and the second sampling shows how much of that difference cancels.

A defect's formation energy is

E_f = E_defect − E_perfect + E_corr − Σ n_i μ_i + q (E_v + E_F),

where n_i atoms of element i are added from a reservoir at the chemical potential μ_i, q is the defect's charge, E_v is the top of the valence band, E_F is the Fermi level above it, and E_corr removes what the charge owes to the cell's finite size. The sections that follow find each term.

### The band edges and the screening

These are the small cell's levels, in eV, at the k-points that hold the valence band's top and the conduction band's bottom.

```
 k-point    15 :       0.0000    0.0000    0.5000
  band No.  band energies     occupation
     55       0.9857      2.00000
     56       1.2905      2.00000
     57       1.3407      2.00000
     58       1.5297      2.00000
     59       3.4313      0.00000
     60       4.2062      0.00000
     61       4.6926      0.00000

 k-point     1 :       0.0000    0.0000    0.5000
  band No.  band energies     occupation
     56       1.2900      2.00000
     57       1.3402      2.00000
     58       1.5292      2.00000
     59       3.4308      0.00000
     60       4.2062      0.00000
     61       4.6924      0.00000
     62       4.8192      0.00000
```

In the small cell the valence band's top is at 1.530 eV and the conduction band's bottom at 3.431 eV, from the cell's mean electrostatic potential. That is a gap of 1.90 eV, against 1.91 eV with the fuller PAW datasets and cutoff of the crystal's own relaxation.

A semilocal gap is too narrow, and it's mostly the edges that are wrong, while a localised level stays nearly put against the mean potential. So the edges were also calculated in HSE06, at the same geometry, and both functionals were given the same 4×3×1 mesh. Together the two took 3 min of wall time on 60 CPU cores.

r²SCAN+rVV10 gave these levels at the two edges.

```
 k-point     1 :       0.0000    0.0000    0.0000
  band No.  band energies     occupation
     55       0.9747      2.00000
     56       1.2676      2.00000
     57       1.3526      2.00000
     58       1.4989      2.00000
     59       3.5084      0.00000
     60       4.1697      0.00000
     61       4.5546      0.00000
     62       4.8250      0.00000
```

HSE06 gave these levels at the two edges.

```
 k-point     1 :       0.0000    0.0000    0.0000
  band No.  band energies     occupation
     55       0.6135      2.00000
     56       0.9954      2.00000
     57       1.0026      2.00000
     58       1.1722      2.00000
     59       3.6582      0.00000
     60       4.4626      0.00000
     61       4.8170      0.00000
     62       5.0944      0.00000
```

| Edge on that mesh | r²SCAN+rVV10 (eV) | HSE06 (eV) | Shift (eV) |
|---|---|---|---|
| Valence top | 1.499 | 1.172 | −0.327 |
| Conduction bottom | 3.508 | 3.658 | +0.150 |

With those shifts E_v = 1.530 + (−0.327) = 1.203 eV, and the gap is 3.431 + (0.150) − (1.203) = 2.38 eV. All Fermi levels and transition levels below are measured from this E_v. The defects' own energies stay those of r²SCAN+rVV10. Spin–orbit coupling is left out.

A charged defect is screened by both the electrons and the relaxed ions, so its correction needs the static permittivity.

The tensor is the one that DFT gave for this polymorph's dielectric response, and its principal values are 6.1, 8.9 and 13.4.

| Static permittivity | x | y | z |
|---|---|---|---|
| x | 13.38 | 0.00 | 0.00 |
| y | 0.00 | 8.60 | −0.84 |
| z | 0.00 | −0.84 | 6.38 |

### The chemical potentials

The potentials must add up to the crystal's energy, and mustn't be so high that another phase would grow instead. From the competing phases that the structure search had relaxed in its learned potential, those that bound this region were picked, with the pure elements, and calculated with the supercells' settings. Each takes the form that that potential puts lowest at 0 K, or a nearly equal one, so molecular elements are solids or lone molecules with no thermal energy. A phase whose cell had already been relaxed in DFT, for the crystal's stability, keeps that cell, and only its atoms move.

VASP's last line for each phase is this, with the cell that it's for.

```
Cl4             1 F= -.23795499E+02 E0= -.23795499E+02  d E =-.137388E-20
Cl4Zn2          1 F= -.48520244E+02 E0= -.48520244E+02  d E =-.170143E-24
Zn1S1           1 F= -.18346047E+02 E0= -.18346047E+02  d E =-.471772E-21
Se12Sb8         1 F= -.38003636E+03 E0= -.38003636E+03  d E =-.178038E-23
Zn1Se1          1 F= -.24361534E+02 E0= -.24361534E+02  d E =-.294349E-12
Se3             1 F= -.42470223E+02 E0= -.42470223E+02  d E =-.333289E-14
Sb2             1 F= -.51084000E+02 E0= -.51083653E+02  d E =-.693604E-03
S32             1 F= -.25202777E+03 E0= -.25202777E+03  d E =-.457657E-12
Zn2             1 F= -.17116649E+02 E0= -.17116188E+02  d E =-.922897E-03
```

A phase's energy is its E0 over its atoms, and its formation energy is that less the pure elements' in the same proportions. For the crystal that is −11.6159 − (0.3571 × (−8.5581) + 0.0714 × (−25.5418) + 0.2857 × (−14.1567) + 0.0714 × (−7.8759) + 0.2143 × (−5.9489)) = −0.853 eV per atom.

| Phase | Space group | Energy (eV/atom) | Formation energy (eV/atom) | In the learned potential | Source | Wall time |
|---|---|---|---|---|---|---|
| Cl | Cmce | −5.9489 | 0.000 | 0.000 | DFT | 3 min on 16 CPU cores, with the cell's relaxation |
| ZnCl₂ | P4_2/nmc | −8.0867 | −1.268 | −1.333 | DFT | 57 s on 16 CPU cores, with the cell held |
| ZnS | F-43m | −9.1730 | −0.956 | −1.029 | DFT | 2 min on 16 CPU cores, with the cell's relaxation |
| Sb₂Se₃ | Pnma | −19.0018 | −0.291 | −0.285 | DFT | 1 min on 60 CPU cores, with the cell held |
| ZnSe | F-43m | −12.1808 | −0.823 | −0.908 | DFT | 20 s on 16 CPU cores, with the cell held |
| Se | P3_221 | −14.1567 | 0.000 | 0.000 | DFT | 3 min on 16 CPU cores, with the cell's relaxation |
| Sb | R-3m | −25.5418 | 0.000 | 0.000 | DFT | 1 min on 16 CPU cores, with the cell held |
| S | Fddd | −7.8759 | 0.000 | 0.000 | DFT | 9 min on 60 CPU cores, with the cell's relaxation |
| Zn | P6_3/mmc | −8.5581 | 0.000 | 0.000 | DFT | 2 min on 16 CPU cores, with the cell's relaxation |
| Zn₅SbSe₄SCl₃ | Pm | −11.6159 | −0.853 |  | DFT |  |

With these settings the crystal lies 37 meV per atom above a mixture of ZnCl₂, ZnS, Sb₂Se₃ and ZnSe, so no chemical potentials make it stable. A choice has to be made, and the one made here is to raise every other phase by those 37 meV per atom. The crystal then just touches that mixture, and the potentials can move only as far as the mixture's own can. This describes a metastable crystal that is kept from splitting, and a potential can exceed its pure element's by that much.

Writing Δμ for a potential less the pure element's, the crystal requires 0.3571 Δμ(Zn) + 0.0714 Δμ(Sb) + 0.2857 Δμ(Se) + 0.0714 Δμ(S) + 0.2143 Δμ(Cl) = −0.853 eV. The region's corners are these, in eV.

| Δμ(Zn) | Δμ(Sb) | Δμ(Se) | Δμ(S) | Δμ(Cl) | Phases that it touches |
|---|---|---|---|---|---|
| −1.61 | −0.69 | 0.04 | −0.23 | −1.04 | ZnCl₂, ZnS, Sb₂Se₃, ZnSe, Se |
| −1.12 | 0.04 | −0.45 | −0.71 | −1.28 | ZnCl₂, ZnS, Sb₂Se₃, ZnSe, Sb |

Two conditions are followed in full, each the mean of the corners at one extreme. Cl-rich, where the crystal touches ZnCl₂, ZnS, Sb₂Se₃, ZnSe and Se, has Δμ = −1.61 eV for Zn, −0.69 eV for Sb, 0.04 eV for Se, −0.23 eV for S and −1.04 eV for Cl. Cl-poor, where the crystal touches ZnCl₂, ZnS, Sb₂Se₃, ZnSe and Sb, has Δμ = −1.12 eV for Zn, 0.04 eV for Sb, −0.45 eV for Se, −0.71 eV for S and −1.28 eV for Cl.

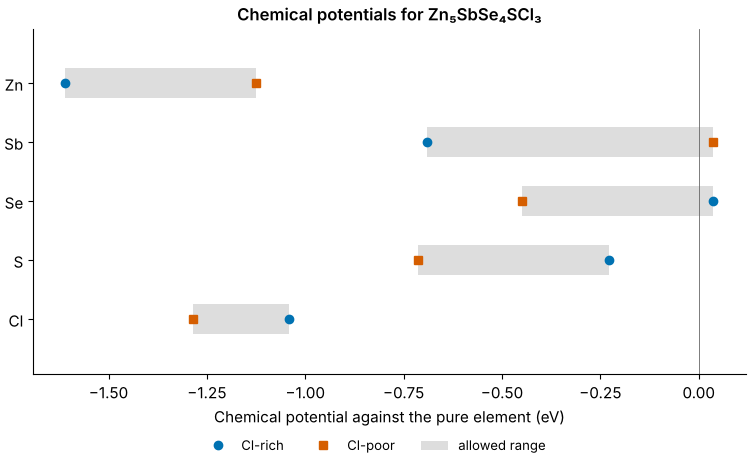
The range over which each element's chemical potential can vary, and its values under the two conditions that are used. The ranges aren't independent, since the potentials must add up to the crystal's own energy.

### Choosing each defect's site

The small cell has 14 distinct sites, and the widest corners of the atoms' Voronoi cells give 8 distinct voids. Its vectors are (3.904, 0.001, 0.002), (−0.001, 6.386, −0.001) and (−0.003, −0.892, 13.778) Å.

| Site | Fractional coordinates | In the small cell | Nearest atom (Å) |
|---|---|---|---|
| Zn1 | 0.583 0.876 0.972 | 1 |  |
| Zn2 | 0.083 0.415 0.375 | 1 |  |
| Zn3 | 0.583 0.478 0.630 | 1 |  |
| Zn4 | 0.083 0.878 0.199 | 1 |  |
| Zn5 | 0.583 0.382 0.122 | 1 |  |
| Sb1 | 0.083 0.012 0.587 | 1 |  |
| Se1 | 0.583 0.322 0.464 | 1 |  |
| Se2 | 0.083 0.331 0.710 | 1 |  |
| Se3 | 0.083 0.260 0.207 | 1 |  |
| Se4 | 0.583 0.845 0.689 | 1 |  |
| S1 | 0.583 0.749 0.124 | 1 |  |
| Cl1 | 0.083 0.749 0.898 | 1 |  |
| Cl2 | 0.082 0.778 0.356 | 1 |  |
| Cl3 | 0.583 0.232 0.965 | 1 |  |
| void 1 | 0.581 0.767 0.493 | 1 | 2.72 |
| void 2 | 0.583 0.500 0.824 | 1 | 2.68 |
| void 3 | 0.583 0.041 0.312 | 1 | 2.67 |
| void 4 | 0.581 0.915 0.467 | 1 | 2.6 |
| void 5 | 0.083 0.623 0.538 | 1 | 2.54 |
| void 6 | 0.084 0.464 0.016 | 1 | 2.52 |
| void 7 | 0.582 0.568 0.288 | 1 | 2.51 |
| void 8 | 0.083 0.127 0.859 | 1 | 2.51 |

Every vacancy, interstitial and antisite was first relaxed, shaken and neutral, in the potential PET-MAD, with the far atoms held, and the lowest site of each kind went on to DFT. Cations and anions were put on one another's sites only where their electronegativities are close. Such a potential knows no charge states, so a charged defect may prefer another site. The table gives the energy that it returned for each, in eV, with a star where the relaxation hadn't ended. The perfect supercell's was −199.280.

| Defect | Sites | Chosen |
|---|---|---|
| Zn vacancy | Zn1 −194.381; Zn2 −194.770; Zn3 −194.473; Zn4 −194.595; Zn5 −194.452 | Zn2 |
| Zn interstitial | void 1 −199.885; void 2 −199.785; void 3 −199.762; void 4 −199.778; void 5 −199.089; void 6 −199.566*; void 7 −199.828; void 8 −199.593 | void 1 |
| Zn-on-Sb antisite | Sb1 −196.403 | Sb1 |
| Sb vacancy | Sb1 −191.696 | Sb1 |
| Sb interstitial | void 1 −200.983; void 2 −200.565; void 3 −201.418; void 4 −201.381; void 5 −200.936*; void 6 −200.410*; void 7 −200.779; void 8 −200.844* | void 3 |
| Sb-on-Zn antisite | Zn1 −199.474; Zn2 −199.633; Zn3 −200.429; Zn4 −199.062; Zn5 −199.476 | Zn3 |
| Sb-on-Se antisite | Se1 −197.541; Se2 −197.640; Se3 −197.290; Se4 −198.160 | Se4 |
| Sb-on-S antisite | S1 −196.365 | S1 |
| Se vacancy | Se1 −192.356; Se2 −193.180; Se3 −191.737; Se4 −193.352 | Se4 |
| Se interstitial | void 1 −201.464; void 2 −200.792; void 3 −201.884; void 4 −201.888; void 5 −201.939; void 6 −201.164*; void 7 −201.996; void 8 −200.900 | void 7 |
| Se-on-Sb antisite | Sb1 −196.948 | Sb1 |
| Se-on-S antisite | S1 −198.370 | S1 |
| Se-on-Cl antisite | Cl1 −199.221; Cl2 −199.081; Cl3 −198.989 | Cl1 |
| S vacancy | S1 −191.149 | S1 |
| S interstitial | void 1 −202.318; void 2 −201.734; void 3 −202.599; void 4 −202.643; void 5 −202.745; void 6 −202.093; void 7 −202.815*; void 8 −201.656 | void 7 |
| S-on-Sb antisite | Sb1 −197.258 | Sb1 |
| S-on-Se antisite | Se1 −200.111; Se2 −200.065; Se3 −200.142; Se4 −199.990 | Se3 |
| S-on-Cl antisite | Cl1 −199.928; Cl2 −199.895; Cl3 −199.697 | Cl1 |
| Cl vacancy | Cl1 −194.157; Cl2 −194.462; Cl3 −194.083 | Cl2 |
| Cl interstitial | void 1 −200.883; void 2 −200.478; void 3 −200.947; void 4 −200.438; void 5 −200.994; void 6 −200.765; void 7 −200.849; void 8 −200.410 | void 5 |
| Cl-on-Se antisite | Se1 −197.970; Se2 −197.764; Se3 −197.333; Se4 −197.616 | Se1 |
| Cl-on-S antisite | S1 −196.372 | S1 |

Together these 83 relaxations took 1 min of wall time on 60 CPU cores.

### How a charged supercell is read

A charged supercell has a neutralising background, and its charge meets its own images. The correction is that of Kumagai and Oba: the energy of a point charge's lattice in the permittivity above is taken away, and so is q times the constant by which the potential at the far atoms differs from that point charge's. The scatter about that constant, to which strain, shifted layers and any carrier held far from the defect also add, goes into the error bar. One thing is added to their method. A host atom whose potential misses the far atoms' median by over 1.5 V, and five times their median miss, has usually changed its charge or its bonds. So it and its nearest neighbours aren't counted among the far atoms.

Each defect's orbitals are measured from the perfect supercell's highest filled level, 1.482 eV, after aligning the two cells' mean potentials. Those well inside its gap, which ends at 2.61 eV on this scale, are listed, with the last filled and first empty ones. That highest level isn't E_v, since the supercell's one k-point misses the true band edges. In the same functional those lie at 0.05 and 1.95 eV on this scale. Atoms are numbered as in each supercell.

An orbital spans 1/Σw² atoms, where w are its shares in the atoms' spheres. The perfect supercell's highest filled and lowest empty orbitals span 20.2 and 14. A carrier counts as gone to a band if its orbital spans over 40% as many atoms as that band's, and lies no more than 0.35 eV into the gap from it. If the orbital closely resembles the band's own, twice that depth is allowed. An orbital that spans at most 12 atoms, and is centred within 3.2 Å of the defect, always counts as the defect's own. So does one that is mostly on a single ion, or whose band's edge is itself a level of single ions.

### The defects, one by one

Each energy's error bar adds these in quadrature, in this order: its change with the second sampling of k, the charge times the scatter of the far atoms' potentials, and the energy that the optimiser still expected to gain, or that of the last three steps where a large force was left. The sum goes up to the next 0.01 eV, unless it's within 0.003 eV of the one below, and is never under 0.01 eV. In VASP's lines F is the free energy and E0 the energy without smearing, which is the one used, and the count of steps starts again whenever the program did. Each defect's first charges were guessed from its ions' nominal charges or valence electrons, and go up to three steps towards neutral or just past it. The cheaper defects at least got a further charge where the last had a half-filled level or lost a carrier to a band, and some a second start where two charges had relaxed to different structures. Where a cation can lose or gain a lone pair, a charge two away from the nominal one was also started that way, though its carriers may have ended elsewhere, as its orbitals show. A transition level's error bar is found in the same way, from the difference of its two states' changes with k and from their other parts, over the change of charge.

The nominal charges, +2 for Zn, +3 for Sb, −2 for Se, −2 for S and −1 for Cl, balance the formula and choose the charges and dopants that are tried. They needn't be the ions' real ones.

#### The Zn vacancy, on site Zn2

##### Charge 0, started with one Sb oxidised by two

VASP printed this energy after each step of the relaxation, in eV, and then these last iterations.

```
   1 F= -.63585299E+03 E0= -.63585299E+03  d E =-.436964E-20
   1 F= -.63766272E+03 E0= -.63766272E+03  d E =-.637663E+03
   2 F= -.63829660E+03 E0= -.63829660E+03  d E =-.638297E+03
   3 F= -.63852595E+03 E0= -.63852594E+03  d E =-.638526E+03
   4 F= -.63875421E+03 E0= -.63875421E+03  d E =-.638754E+03
   5 F= -.63865689E+03 E0= -.63865689E+03  d E =-.638657E+03
   6 F= -.63890377E+03 E0= -.63890377E+03  d E =-.638904E+03
   7 F= -.63898874E+03 E0= -.63898874E+03  d E =-.638989E+03
   8 F= -.63902477E+03 E0= -.63902477E+03  d E =-.639025E+03
   9 F= -.63903822E+03 E0= -.63903822E+03  d E =-.639038E+03
  10 F= -.63904373E+03 E0= -.63904373E+03  d E =-.639044E+03
  11 F= -.63904589E+03 E0= -.63904589E+03  d E =-.639046E+03
  12 F= -.63904688E+03 E0= -.63904688E+03  d E =-.639047E+03
   1 F= -.63904726E+03 E0= -.63904726E+03  d E =-.281471E-06

       N       E                     dE             d eps       ncg     rms          rms(c)
...
DAV:   2    -0.639062090803E+03    0.39239E-01   -0.25009E-01   576   0.254E+00    0.784E-01
DAV:   3    -0.639048114131E+03    0.13977E-01   -0.84402E-02   512   0.670E-01    0.374E-01
DAV:   4    -0.639047486538E+03    0.62759E-03   -0.38414E-02   544   0.553E-01    0.250E-01
DAV:   5    -0.639047346188E+03    0.14035E-03   -0.57893E-03   616   0.358E-01    0.164E-01
DAV:   6    -0.639047368839E+03   -0.22651E-04   -0.14355E-03   520   0.120E-01    0.141E-01
DAV:   7    -0.639047260787E+03    0.10805E-03   -0.21584E-04   280   0.119E-01
   1 F= -.63904726E+03 E0= -.63904726E+03  d E =-.281471E-06

  free  energy   TOTEN  =      -639.04726079 eV
  energy  without entropy=     -639.04726051  energy(sigma->0) =     -639.04726065
```

It started from the atoms of charge −1, with that cation's neighbours drawn in. In 14 steps F fell by 3.19 eV, E0 ended at −639.0473 eV, and the largest force ended at 0.021 eV/Å. Its electrons are even in number, and this run had no unpaired spins. The relaxation and the second sampling of k took 8 min of wall time on 16 CPU cores.

Its atoms are S 1 to 4, Cl 5 to 16, Zn 17 to 35, Se 36 to 51 and Sb 52 to 55. These are the relaxed atoms nearest to the defect, and any others that moved far.

| Atom | From the defect (Å) | Offset x, y, z (Å) | Moved (Å) |
|---|---|---|---|
| Se38 | 2.22 | 0.01 −0.87 −2.05 | 0.26 |
| Cl6 | 2.30 | −0.01 2.30 −0.07 | 0.20 |
| Se48 | 2.52 | −1.96 −0.83 1.35 | 0.19 |
| Se36 | 2.53 | 1.97 −0.82 1.36 | 0.19 |
| Zn19 | 3.70 | 0.01 2.98 −2.19 | 0.26 |
| Zn32 | 3.83 | −3.83 −0.09 −0.02 | 0.12 |
| Zn35 | 3.83 | −1.82 −0.11 −3.37 | 0.20 |
| Zn20 | 3.84 | 1.84 −0.11 −3.37 | 0.19 |
| Zn22 | 3.85 | 3.85 −0.08 −0.01 | 0.10 |
| Sb52 | 3.88 | 0.01 −2.68 2.81 | 0.15 |
| Zn29 | 4.02 | 0.01 −3.22 −2.41 | 0.07 |
| Zn33 | 4.07 | −1.95 0.20 3.57 | 0.07 |
| Zn18 | 4.09 | 1.95 0.20 3.59 | 0.08 |
| Cl12 | 4.16 | −0.01 −4.16 −0.23 | 0.11 |
| Sb55 | 5.34 | −3.81 −2.53 2.74 | 0.31 |
| Sb53 | 5.34 | 3.82 −2.53 2.75 | 0.32 |

VASP's levels round the last filled one were these, in eV.

```
 k-point     1 :       0.2300    0.2700    0.5000
  band No.  band energies     occupation
    221       0.6656      2.00000
    222       0.7164      2.00000
    223       0.7483      2.00000
    224       0.8908      2.00000
    225       1.0056      2.00000
    226       1.3969      2.00000
    227       1.5313      0.00000
    228       4.0528      0.00000
    229       4.1061      0.00000
    230       4.1523      0.00000
    231       4.2239      0.00000
    232       4.2651      0.00000
```

The mean potential at the atoms differs from the perfect cell's so that +0.118 eV is added to each, and the perfect cell's highest filled level, 1.482 eV, is taken away. The shares are from VASP's projections on the atoms.

| Band | Level (eV) | Filling | Atoms spanned | Largest shares |
|---|---|---|---|---|
| 226 | 0.03 | 1.00 | 15.4 | Se39 10%, Se51 10%, Se48 10% |
| 227 | 0.17 | 0.00 | 16.1 | Se51 11%, Se39 10%, Se36 9% |

The orbital that holds the hole, or part of it, spans 16.1 atoms and lies near the valence band's edge, so the hole has gone to the band. From this start the defect doesn't localise that carrier, so this isn't counted as a charge state of its own. The carrier is taken as free, which leaves out any weaker binding.

Another start ended at nearly the same energy, in 22 min of wall time on 16 CPU cores.

```
1 F= -.63904558E+03 E0= -.63904558E+03  d E =-.390742E-06  mag=    -0.0000
```

##### Charge −1

VASP printed this energy after each step of the relaxation, in eV, and then these last iterations.

```
   1 F= -.63675319E+03 E0= -.63675319E+03  d E =-.325511E-09  mag=     1.0000
   1 F= -.63724464E+03 E0= -.63724464E+03  d E =-.637245E+03  mag=     1.0000
   2 F= -.63741912E+03 E0= -.63741912E+03  d E =-.637419E+03  mag=     1.0000
   3 F= -.63748079E+03 E0= -.63748079E+03  d E =-.637481E+03  mag=     1.0000
   4 F= -.63750448E+03 E0= -.63750448E+03  d E =-.637504E+03  mag=     1.0000
   5 F= -.63751094E+03 E0= -.63751094E+03  d E =-.637511E+03  mag=     1.0000
   6 F= -.63751452E+03 E0= -.63751452E+03  d E =-.637515E+03  mag=     1.0000
   7 F= -.63751499E+03 E0= -.63751499E+03  d E =-.637515E+03  mag=     1.0000
   8 F= -.63751542E+03 E0= -.63751542E+03  d E =-.637515E+03  mag=     1.0000
   1 F= -.63751560E+03 E0= -.63751560E+03  d E =-.793499E-11  mag=     1.0000

       N       E                     dE             d eps       ncg     rms          rms(c)
DAV:   1    -0.637538228703E+03   -0.63754E+03   -0.80708E-01  1056   0.222E+00    0.154E+00
DAV:   2    -0.637520451919E+03    0.17777E-01   -0.74866E-02  1064   0.132E+00    0.477E-01
DAV:   3    -0.637515246137E+03    0.52058E-02   -0.28697E-02  1040   0.405E-01    0.178E-01
DAV:   4    -0.637515597701E+03   -0.35156E-03   -0.87206E-03  1096   0.320E-01    0.165E-01
DAV:   5    -0.637515597279E+03    0.42175E-06   -0.10525E-03  1032   0.211E-01
   1 F= -.63751560E+03 E0= -.63751560E+03  d E =-.793499E-11  mag=     1.0000

  free  energy   TOTEN  =      -637.51559728 eV
  energy  without entropy=     -637.51559728  energy(sigma->0) =     -637.51559728
```

It has 1 hole more than the nominal charges would give. It started from the perfect crystal's positions, with the bonds round one or two ions bent to hold the extra charge, slightly shaken. In 10 steps F fell by 0.76 eV, E0 ended at −637.5156 eV, and the largest force ended at 0.018 eV/Å. The cell's moment is 1.00 μB. The relaxation and the second sampling of k took 14 min of wall time on 16 CPU cores.

Its atoms are S 1 to 4, Cl 5 to 16, Zn 17 to 35, Se 36 to 51 and Sb 52 to 55. These are the relaxed atoms nearest to the defect, and any others that moved far or hold much spin, with the moments that VASP found in their spheres.

| Atom | From the defect (Å) | Offset x, y, z (Å) | Moved (Å) | Moment (μB) |
|---|---|---|---|---|
| Se38 | 2.26 | 0.01 −0.84 −2.10 | 0.23 | 0.00 |
| Cl6 | 2.31 | −0.01 2.30 −0.16 | 0.14 | 0.01 |
| Se48 | 2.48 | −1.94 −0.82 1.31 | 0.19 | 0.08 |
| Se36 | 2.48 | 1.95 −0.81 1.31 | 0.18 | 0.09 |
| Zn19 | 3.77 | 0.01 3.02 −2.25 | 0.22 | 0.00 |
| Zn32 | 3.82 | −3.82 −0.08 0.00 | 0.13 | 0.00 |
| Zn22 | 3.83 | 3.83 −0.05 0.01 | 0.10 | 0.00 |
| Zn20 | 3.86 | 1.85 −0.07 −3.39 | 0.18 | 0.00 |
| Zn35 | 3.87 | −1.82 −0.06 −3.41 | 0.17 | 0.00 |
| Sb52 | 3.92 | 0.00 −2.71 2.83 | 0.09 | 0.00 |
| Zn29 | 4.02 | 0.00 −3.20 −2.44 | 0.07 | 0.00 |
| Zn18 | 4.03 | 1.94 0.20 3.53 | 0.04 | 0.00 |
| Zn33 | 4.04 | −1.96 0.20 3.53 | 0.04 | 0.00 |
| Cl12 | 4.13 | −0.01 −4.12 −0.28 | 0.08 | 0.00 |
| Se51 | 5.26 | −1.97 2.52 4.17 | 0.15 | 0.10 |

VASP's levels round the last filled one were these, in eV.

```
 spin component 1
 k-point     1 :       0.2300    0.2700    0.5000
  band No.  band energies     occupation
    222       0.7918      1.00000
    223       0.8335      1.00000
    224       0.9436      1.00000
    225       1.1254      1.00000
    226       1.4305      1.00000
    227       1.5420      1.00000
    228       4.1444      0.00000
    229       4.1579      0.00000
    230       4.2050      0.00000
    231       4.2990      0.00000
    232       4.3518      0.00000
    233       4.3888      0.00000
 spin component 2
 k-point     1 :       0.2300    0.2700    0.5000
  band No.  band energies     occupation
    221       0.7087      1.00000
    222       0.8430      1.00000
    223       0.9120      1.00000
    224       1.0267      1.00000
    225       1.1602      1.00000
    226       1.5574      1.00000
    227       1.7411      0.00000
    228       4.1717      0.00000
    229       4.2011      0.00000
    230       4.2258      0.00000
    231       4.3409      0.00000
    232       4.3741      0.00000
```

The mean potential at the atoms differs from the perfect cell's so that +0.092 eV is added to each, and the perfect cell's highest filled level, 1.482 eV, is taken away. The shares are from VASP's projections on the atoms.

| Spin | Band | Level (eV) | Filling | Atoms spanned | Largest shares |
|---|---|---|---|---|---|
| up | 227 | 0.15 | 1.00 | 16.9 | Se39 10%, Se48 10%, Se51 9% |
| up | 228 | 2.75 | 0.00 | 13.6 | Sb53 16%, Se47 11%, Sb55 10% |
| down | 226 | 0.17 | 1.00 | 14.8 | Se48 11%, Se39 10%, Se36 10% |
| down | 227 | 0.35 | 0.00 | 14 | Se51 12%, Se39 11%, Se36 11% |

VASP's potentials at the atoms were these, in eV.

```
       1 -92.6751       2 -92.7581       3 -92.7526       4 -92.6753       5 -97.3089
       6 -95.9848       7 -97.1591       8 -97.2986       9 -97.2035      10 -97.2346
      11 -97.3201      12 -97.0484      13 -97.2268      14 -97.3034      15 -97.2098
      16 -97.1683      17 -42.9365      18 -42.3307      19 -42.5124      20 -42.5581
      21 -42.9548      22 -42.6327      23 -42.4561      24 -42.8481      25 -42.7853
      26 -42.9482      27 -42.6344      28 -42.4558      29 -42.6307      30 -42.7904
      31 -42.9338      32 -42.6351      33 -42.3261      34 -42.8462      35 -42.5665
      36 -60.0896      37 -60.1232      38 -59.8427      39 -60.5531      40 -60.2642
      41 -60.1993      42 -60.5080      43 -60.6969      44 -60.2556      45 -60.2394
      46 -60.4979      47 -60.6990      48 -60.0654      49 -60.1801      50 -60.5201
      51 -60.5731      52 -96.4282      53 -96.5236      54 -96.4999      55 -96.4779
```

The point-charge model gives +0.178 eV for the images. Beyond 5.04 Å the 33 far atoms' potentials differ from the model's by +0.066 V, with a scatter of 0.117 V. So E_corr = 0.178 − (−1)(0.066) = +0.244 eV.

E_defect − E_perfect = −637.5156 − (−650.7006) = 13.185 eV.

With the second sampling of k the same atoms gave this.

```
   1 F= -.63717597E+03 E0= -.63717597E+03  d E =-.516549E-08  mag=     1.0000
```

There the difference is −637.1760 − (−650.4129) = 13.237 eV. The error bar is √(0.052² + 0.117² + 0.000²), which is rounded to 0.13 eV.

Against the pure elements, with E_F = 0, E_f = 13.185 + (0.244) + (−8.558) + (−1)(1.203) = 3.67 ± 0.13 eV. It becomes 3.67 + (−1.61) = 2.06 eV when Cl-rich and 3.67 + (−1.12) = 2.54 eV when Cl-poor.

##### Charge −2

VASP printed this energy after each step of the relaxation, in eV, and then these last iterations.

```
   1 F= -.63518484E+03 E0= -.63518484E+03  d E =-.163498E-27
   1 F= -.63537187E+03 E0= -.63537187E+03  d E =-.635372E+03
   2 F= -.63569429E+03 E0= -.63569429E+03  d E =-.635694E+03
   3 F= -.63572553E+03 E0= -.63572553E+03  d E =-.635726E+03
   4 F= -.63576706E+03 E0= -.63576706E+03  d E =-.635767E+03
   5 F= -.63576896E+03 E0= -.63576896E+03  d E =-.635769E+03
   6 F= -.63577401E+03 E0= -.63577401E+03  d E =-.635774E+03
   1 F= -.63577444E+03 E0= -.63577444E+03  d E =-.128726E-25

       N       E                     dE             d eps       ncg     rms          rms(c)
...
DAV:   2    -0.635794845242E+03    0.57235E-01   -0.24747E-01   480   0.223E+00    0.985E-01
DAV:   3    -0.635772846340E+03    0.21999E-01   -0.99481E-02   496   0.767E-01    0.306E-01
DAV:   4    -0.635774504536E+03   -0.16582E-02   -0.33486E-02   576   0.548E-01    0.319E-01
DAV:   5    -0.635774583293E+03   -0.78757E-04   -0.23103E-03   576   0.275E-01    0.230E-01
DAV:   6    -0.635774470521E+03    0.11277E-03   -0.32469E-04   336   0.130E-01    0.120E-01
DAV:   7    -0.635774440860E+03    0.29661E-04   -0.80739E-04   440   0.823E-02
   1 F= -.63577444E+03 E0= -.63577444E+03  d E =-.128726E-25

  free  energy   TOTEN  =      -635.77444086 eV
  energy  without entropy=     -635.77444086  energy(sigma->0) =     -635.77444086
```

At this charge every ion could keep its nominal one. It started from the perfect crystal's positions, slightly shaken. In 8 steps F fell by 0.59 eV, E0 ended at −635.7744 eV, and the largest force ended at 0.024 eV/Å. Its electrons are even in number, and this run had no unpaired spins. The relaxation and the second sampling of k took 8 min of wall time on 16 CPU cores.

Its atoms are S 1 to 4, Cl 5 to 16, Zn 17 to 35, Se 36 to 51 and Sb 52 to 55. These are the relaxed atoms nearest to the defect, and any others that moved far.

| Atom | From the defect (Å) | Offset x, y, z (Å) | Moved (Å) |
|---|---|---|---|
| Se38 | 2.28 | 0.00 −0.82 −2.13 | 0.20 |
| Cl6 | 2.32 | −0.01 2.31 −0.22 | 0.08 |
| Se36 | 2.47 | 1.93 −0.81 1.30 | 0.18 |
| Se48 | 2.47 | −1.94 −0.81 1.31 | 0.18 |
| Zn19 | 3.81 | 0.00 3.05 −2.28 | 0.18 |
| Zn22 | 3.82 | 3.82 −0.07 0.05 | 0.14 |
| Zn32 | 3.83 | −3.83 −0.07 0.06 | 0.14 |
| Zn20 | 3.87 | 1.85 −0.05 −3.40 | 0.16 |
| Zn35 | 3.88 | −1.84 −0.04 −3.42 | 0.14 |
| Sb52 | 3.93 | 0.00 −2.73 2.83 | 0.08 |
| Zn29 | 4.01 | 0.00 −3.18 −2.44 | 0.09 |
| Zn18 | 4.03 | 1.96 0.20 3.51 | 0.03 |
| Zn33 | 4.04 | −1.97 0.20 3.53 | 0.04 |
| Cl12 | 4.10 | −0.01 −4.09 −0.31 | 0.05 |

VASP's levels round the last filled one were these, in eV.

```
 k-point     1 :       0.2300    0.2700    0.5000
  band No.  band energies     occupation
    222       0.9445      2.00000
    223       1.0182      2.00000
    224       1.1239      2.00000
    225       1.3197      2.00000
    226       1.6057      2.00000
    227       1.7501      2.00000
    228       4.2203      0.00000
    229       4.2495      0.00000
    230       4.2657      0.00000
    231       4.4161      0.00000
    232       4.4390      0.00000
    233       4.5501      0.00000
```

The mean potential at the atoms differs from the perfect cell's so that +0.071 eV is added to each, and the perfect cell's highest filled level, 1.482 eV, is taken away. The shares are from VASP's projections on the atoms.

| Band | Level (eV) | Filling | Atoms spanned | Largest shares |
|---|---|---|---|---|
| 226 | 0.19 | 1.00 | 14.3 | Se48 12%, Se36 11%, Se51 11% |
| 227 | 0.34 | 1.00 | 14.5 | Se36 11%, Se48 11%, Se51 11% |
| 228 | 2.81 | 0.00 | 39.1 | Sb55 7%, Sb52 5%, Sb53 4% |

VASP's potentials at the atoms were these, in eV.

```
       1 -92.7889       2 -92.8833       3 -92.8854       4 -92.7793       5 -97.4152
       6 -95.9318       7 -97.3375       8 -97.4367       9 -97.1564      10 -97.3968
      11 -97.4945      12 -97.0583      13 -97.3939      14 -97.4459      15 -97.1512
      16 -97.3442      17 -43.0949      18 -42.1293      19 -42.5980      20 -42.7173
      21 -43.1282      22 -42.5155      23 -42.3201      24 -42.9478      25 -42.9442
      26 -43.1283      27 -42.5797      28 -42.3243      29 -42.7526      30 -42.9440
      31 -43.0937      32 -42.5184      33 -42.1308      34 -42.9430      35 -42.7187
      36 -59.7016      37 -59.9966      38 -59.9636      39 -60.1918      40 -60.0037
      41 -60.0140      42 -60.5991      43 -60.5159      44 -60.0138      45 -60.0545
      46 -60.6050      47 -60.5152      48 -59.7043      49 -60.0231      50 -60.6025
      51 -60.1888      52 -96.3284      53 -96.2750      54 -96.1748      55 -96.2746
```

The point-charge model gives +0.711 eV for the images. Beyond 5.04 Å the 33 far atoms' potentials differ from the model's by −0.022 V, with a scatter of 0.225 V. So E_corr = 0.711 − (−2)(−0.022) = +0.667 eV.

E_defect − E_perfect = −635.7744 − (−650.7006) = 14.926 eV.

With the second sampling of k the same atoms gave this.

```
   1 F= -.63553178E+03 E0= -.63553178E+03  d E =-.396201E-21
```

There the difference is −635.5318 − (−650.4129) = 14.881 eV. The error bar is √(0.045² + 0.451² + 0.000²), which is rounded to 0.45 eV.

Against the pure elements, with E_F = 0, E_f = 14.926 + (0.667) + (−8.558) + (−2)(1.203) = 4.63 ± 0.45 eV. It becomes 4.63 + (−1.61) = 3.02 eV when Cl-rich and 4.63 + (−1.12) = 3.50 eV when Cl-poor.

##### Its transition levels

Its lowest states cross where E_F = (4.63 − (3.67))/1 = 0.96 eV, from −1 to −2.

#### The Zn interstitial, from void 1

##### Charge +2

VASP printed this energy after each step of the relaxation, in eV, and then these last iterations.

```
   1 F= -.66361421E+03 E0= -.66361421E+03  d E =-.720353E-23
   1 F= -.66371546E+03 E0= -.66371546E+03  d E =-.663715E+03
   2 F= -.66380030E+03 E0= -.66380030E+03  d E =-.663800E+03
   3 F= -.66381317E+03 E0= -.66381317E+03  d E =-.663813E+03
   4 F= -.66382121E+03 E0= -.66382121E+03  d E =-.663821E+03
   5 F= -.66382319E+03 E0= -.66382319E+03  d E =-.663823E+03
   6 F= -.66382427E+03 E0= -.66382427E+03  d E =-.663824E+03
   7 F= -.66382469E+03 E0= -.66382469E+03  d E =-.663825E+03
   1 F= -.66382510E+03 E0= -.66382510E+03  d E =-.451703E-12

       N       E                     dE             d eps       ncg     rms          rms(c)
DAV:   1    -0.663862370234E+03   -0.66386E+03   -0.18524E+00   516   0.319E+00    0.251E+00
DAV:   2    -0.663836463775E+03    0.25906E-01   -0.12536E-01   508   0.160E+00    0.787E-01
DAV:   3    -0.663824554007E+03    0.11910E-01   -0.44956E-02   520   0.583E-01    0.250E-01
DAV:   4    -0.663825000941E+03   -0.44693E-03   -0.17155E-02   728   0.545E-01    0.229E-01
DAV:   5    -0.663825149763E+03   -0.14882E-03   -0.19045E-03   560   0.167E-01    0.177E-01
DAV:   6    -0.663825099989E+03    0.49774E-04   -0.12198E-04   280   0.919E-02
   1 F= -.66382510E+03 E0= -.66382510E+03  d E =-.451703E-12

  free  energy   TOTEN  =      -663.82509999 eV
  energy  without entropy=     -663.82509999  energy(sigma->0) =     -663.82509999
```

At this charge every ion could keep its nominal one. It started from PET-MAD's structure, slightly shaken. In 9 steps F fell by 0.21 eV, E0 ended at −663.8251 eV, and the largest force ended at 0.013 eV/Å. Its electrons are even in number, and this run had no unpaired spins. The relaxation and the second sampling of k took 11 min of wall time on 16 CPU cores.

Its atoms are S 1 to 4, Cl 5 to 16, Zn 17 to 37, Se 38 to 53 and Sb 54 to 57. These are the relaxed atoms nearest to the defect, and any others that moved far.

| Atom | From the defect (Å) | Offset x, y, z (Å) | Moved (Å) |
|---|---|---|---|
| Zn37 (the defect's) | 0.00 | 0.00 0.00 0.00 |  |
| Cl6 | 2.40 | −2.14 −0.40 −1.02 | 0.33 |
| Cl9 | 2.41 | 2.15 −0.39 −1.02 | 0.33 |
| Se46 | 2.52 | 0.01 2.48 0.41 | 0.30 |
| Se38 | 2.55 | 0.01 −2.46 0.66 | 1.19 |
| Sb56 | 3.23 | −1.93 0.47 2.54 | 0.31 |
| Sb57 | 3.24 | 1.95 0.47 2.55 | 0.32 |
| Zn18 | 3.58 | −2.02 −2.89 −0.65 | 0.12 |
| Zn23 | 3.58 | 2.04 −2.87 −0.64 | 0.12 |
| Zn20 | 3.84 | −1.96 0.24 −3.29 | 0.25 |
| Zn25 | 3.86 | 2.00 0.27 −3.29 | 0.26 |
| Zn28 | 3.97 | −1.99 3.35 −0.76 | 0.14 |
| Zn33 | 4.00 | 2.01 3.38 −0.75 | 0.12 |
| Se41 | 4.12 | 0.01 −0.53 4.08 | 0.39 |

VASP's levels round the last filled one were these, in eV.

```
 k-point     1 :       0.2300    0.2700    0.5000
  band No.  band energies     occupation
    232       0.7039      2.00000
    233       0.7943      2.00000
    234       0.8380      2.00000
    235       1.0697      2.00000
    236       1.1219      2.00000
    237       1.2291      2.00000
    238       3.4526      0.00000
    239       3.6583      0.00000
    240       3.8645      0.00000
    241       4.0489      0.00000
    242       4.2483      0.00000
    243       4.3828      0.00000
```

The mean potential at the atoms differs from the perfect cell's so that −0.086 eV is added to each, and the perfect cell's highest filled level, 1.482 eV, is taken away. The shares are from VASP's projections on the atoms.

| Band | Level (eV) | Filling | Atoms spanned | Largest shares |
|---|---|---|---|---|
| 237 | −0.34 | 1.00 | 18.7 | Se49 8%, Se39 7%, Se53 7% |
| 238 | 1.89 | 0.00 | 9.9 | Se53 16%, Sb55 15%, Se45 15% |
| 239 | 2.09 | 0.00 | 11.9 | Se45 15%, Se53 14%, Sb57 11% |
| 240 | 2.30 | 0.00 | 9.2 | Se41 18%, Sb57 18%, Sb56 17% |
| 241 | 2.48 | 0.00 | 10.9 | Se41 18%, Sb56 13%, Sb57 11% |

VASP's potentials at the atoms were these, in eV.

```
       1 -92.4102       2 -92.3265       3 -92.2551       4 -92.3231       5 -96.7892
       6 -97.5275       7 -96.7069       8 -96.7926       9 -97.5139      10 -96.7102
      11 -96.7696      12 -96.8135      13 -96.6918      14 -96.7629      15 -96.8343
      16 -96.6990      17 -42.4285      18 -42.5086      19 -42.3949      20 -42.4987
      21 -42.3001      22 -42.3457      23 -42.5090      24 -42.2942      25 -42.5012
      26 -42.2846      27 -42.2966      28 -42.3497      29 -42.4815      30 -42.3739
      31 -42.2549      32 -42.3466      33 -42.3544      34 -42.2954      35 -42.3777
      36 -42.2849      37 -43.0904      38 -60.3888      39 -60.1805      40 -60.2234
      41 -60.7782      42 -59.9242      43 -60.1769      44 -60.2162      45 -60.9582
      46 -60.4978      47 -60.2526      48 -60.1320      49 -60.6579      50 -59.9199
      51 -60.2596      52 -60.1436      53 -60.9634      54 -96.4383      55 -96.4365
      56 -96.4643      57 -96.4624
```

The point-charge model gives +0.711 eV for the images. Beyond 5.04 Å the 36 far atoms' potentials differ from the model's by −0.011 V, with a scatter of 0.192 V. So E_corr = 0.711 − (+2)(−0.011) = +0.733 eV.

E_defect − E_perfect = −663.8251 − (−650.7006) = −13.124 eV.

With the second sampling of k the same atoms gave this.

```
   1 F= -.66354919E+03 E0= -.66354919E+03  d E =-.117668E-25
```

There the difference is −663.5492 − (−650.4129) = −13.136 eV. The error bar is √(0.012² + 0.385² + 0.000²), which is rounded to 0.39 eV.

Against the pure elements, with E_F = 0, E_f = −13.124 + (0.733) − (−8.558) + (+2)(1.203) = −1.43 ± 0.39 eV. It becomes −1.43 − (−1.61) = 0.18 eV when Cl-rich and −1.43 − (−1.12) = −0.30 eV when Cl-poor.

##### Charge +1

VASP printed this energy after each step of the relaxation, in eV, and then these last iterations.

```
   1 F= -.66039752E+03 E0= -.66039752E+03  d E =-.720319E-18  mag=     1.0000
   1 F= -.66051358E+03 E0= -.66051358E+03  d E =-.660514E+03  mag=     1.0000
   2 F= -.66065993E+03 E0= -.66065993E+03  d E =-.660660E+03  mag=     1.0000
   3 F= -.66068521E+03 E0= -.66068521E+03  d E =-.660685E+03  mag=     1.0000
   4 F= -.66073804E+03 E0= -.66073804E+03  d E =-.660738E+03  mag=     1.0000
   5 F= -.66076149E+03 E0= -.66076149E+03  d E =-.660761E+03  mag=     1.0000
   6 F= -.66077725E+03 E0= -.66077725E+03  d E =-.660777E+03  mag=     1.0000
   7 F= -.66079143E+03 E0= -.66079143E+03  d E =-.660791E+03  mag=     1.0000
   8 F= -.66079784E+03 E0= -.66079784E+03  d E =-.660798E+03  mag=     1.0000
   9 F= -.66080856E+03 E0= -.66080856E+03  d E =-.660809E+03  mag=     1.0000
  10 F= -.66081354E+03 E0= -.66081354E+03  d E =-.660814E+03  mag=     1.0000
  11 F= -.66081739E+03 E0= -.66081739E+03  d E =-.660817E+03  mag=     1.0000
  12 F= -.66082034E+03 E0= -.66082034E+03  d E =-.660820E+03  mag=     1.0000
  13 F= -.66082473E+03 E0= -.66082473E+03  d E =-.660825E+03  mag=     1.0000
  14 F= -.66083530E+03 E0= -.66083530E+03  d E =-.660835E+03  mag=     1.0000
  15 F= -.66084244E+03 E0= -.66084244E+03  d E =-.660842E+03  mag=     1.0000
  16 F= -.66086381E+03 E0= -.66086381E+03  d E =-.660864E+03  mag=     1.0000
  17 F= -.66088773E+03 E0= -.66088773E+03  d E =-.660888E+03  mag=     1.0000
  18 F= -.66091189E+03 E0= -.66091189E+03  d E =-.660912E+03  mag=     1.0000
  19 F= -.66092697E+03 E0= -.66092697E+03  d E =-.660927E+03  mag=     1.0000
  20 F= -.66093890E+03 E0= -.66093890E+03  d E =-.660939E+03  mag=     1.0000
  21 F= -.66094609E+03 E0= -.66094609E+03  d E =-.660946E+03  mag=     1.0000
  22 F= -.66094876E+03 E0= -.66094876E+03  d E =-.660949E+03  mag=     1.0000
   1 F= -.66095101E+03 E0= -.66095101E+03  d E =-.153777E-18  mag=     1.0000
   1 F= -.66094297E+03 E0= -.66094297E+03  d E =-.385349E-13  mag=     1.0000
   1 F= -.66095231E+03 E0= -.66095231E+03  d E =-.121952E-12  mag=     1.0000
   1 F= -.66090637E+03 E0= -.66090637E+03  d E =-.866339E-25  mag=     1.0000
   1 F= -.66095332E+03 E0= -.66095332E+03  d E =-.184626E-16  mag=     1.0000

       N       E                     dE             d eps       ncg     rms          rms(c)
...
DAV:   8    -0.660955047475E+03   -0.33472E-02   -0.46396E-02  1064   0.736E-01    0.744E-01
DAV:   9    -0.660953570228E+03    0.14772E-02   -0.63205E-03  1272   0.324E-01    0.419E-01
DAV:  10    -0.660953284834E+03    0.28539E-03   -0.32713E-03  1328   0.339E-01    0.153E-01
DAV:  11    -0.660953335899E+03   -0.51064E-04   -0.18343E-03  1184   0.196E-01    0.154E-01
DAV:  12    -0.660953351069E+03   -0.15171E-04   -0.11693E-03  1040   0.167E-01    0.115E-01
DAV:  13    -0.660953321232E+03    0.29837E-04   -0.26961E-04   664   0.842E-02
   1 F= -.66095332E+03 E0= -.66095332E+03  d E =-.184626E-16  mag=     1.0000

  free  energy   TOTEN  =      -660.95332123 eV
  energy  without entropy=     -660.95332123  energy(sigma->0) =     -660.95332123
```

It has 1 electron more than the nominal charges would give. It started from PET-MAD's structure, with the bonds round one or two ions bent to hold the extra charge, slightly shaken. In 28 steps F fell by 0.56 eV, E0 ended at −660.9533 eV, and the largest force ended at 0.046 eV/Å. The cell's moment is 1.00 μB. The relaxation and the second sampling of k took 38 min of wall time on 16 CPU cores.

Its atoms are S 1 to 4, Cl 5 to 16, Zn 17 to 37, Se 38 to 53 and Sb 54 to 57. These are the relaxed atoms nearest to the defect, and any others that moved far or hold much spin, with the moments that VASP found in their spheres.

| Atom | From the defect (Å) | Offset x, y, z (Å) | Moved (Å) | Moment (μB) |
|---|---|---|---|---|
| Zn37 (the defect's) | 0.00 | 0.00 0.00 0.00 |  | 0.09 |
| Se46 | 2.43 | 0.00 2.43 0.07 | 0.35 | 0.05 |
| Cl9 | 2.43 | 1.80 −1.08 −1.23 | 0.19 | 0.01 |
| Cl6 | 2.43 | −1.80 −1.07 −1.23 | 0.21 | 0.01 |
| Sb57 | 2.87 | 1.80 −0.38 2.21 | 0.52 | 0.07 |
| Sb56 | 2.88 | −1.82 −0.38 2.21 | 0.51 | 0.06 |
| Zn29 | 3.73 | 0.00 2.75 2.52 | 0.27 | 0.00 |
| Zn28 | 3.80 | −2.08 3.00 −1.05 | 0.23 | 0.00 |
| Zn33 | 3.80 | 2.09 3.00 −1.04 | 0.24 | 0.00 |
| Zn25 | 3.97 | 1.95 −0.27 −3.45 | 0.20 | 0.00 |
| Zn20 | 3.98 | −1.95 −0.27 −3.46 | 0.20 | 0.00 |
| Se41 | 4.03 | −0.01 −1.46 3.76 | 0.51 | −0.01 |
| Se38 | 4.18 | 0.00 −4.16 0.37 | 0.08 | 0.00 |
| Zn23 | 4.21 | 1.96 −3.63 −0.87 | 0.11 | 0.00 |
| Se51 | 4.46 | 1.89 1.71 3.66 | 0.30 | 0.00 |
| Zn19 | 4.62 | −0.01 −3.70 2.77 | 0.37 | 0.00 |
| Se45 | 5.52 | 3.99 −1.42 3.54 | 0.37 | 0.15 |
| Se53 | 5.52 | −4.01 −1.43 3.53 | 0.37 | 0.15 |

These pairs are much closer than any of their kind in the perfect crystal: Sb–Zn at 2.87 Å and Sb–Zn at 2.88 Å.

VASP's levels round the last filled one were these, in eV.

```
 spin component 1
 k-point     1 :       0.2300    0.2700    0.5000
  band No.  band energies     occupation
    233       0.8784      1.00000
    234       0.9024      1.00000
    235       0.9419      1.00000
    236       1.1936      1.00000
    237       1.3530      1.00000
    238       2.3969      1.00000
    239       3.9129      0.00000
    240       4.0645      0.00000
    241       4.1412      0.00000
    242       4.3163      0.00000
    243       4.3809      0.00000
    244       4.4682      0.00000
 spin component 2
 k-point     1 :       0.2300    0.2700    0.5000
  band No.  band energies     occupation
    232       0.8141      1.00000
    233       0.8986      1.00000
    234       0.9101      1.00000
    235       0.9826      1.00000
    236       1.2175      1.00000
    237       1.3820      1.00000
    238       2.9618      0.00000
    239       3.9815      0.00000
    240       4.1368      0.00000
    241       4.1967      0.00000
    242       4.3648      0.00000
    243       4.5040      0.00000
```

The mean potential at the atoms differs from the perfect cell's so that −0.085 eV is added to each, and the perfect cell's highest filled level, 1.482 eV, is taken away. The shares are from VASP's projections on the atoms.

| Spin | Band | Level (eV) | Filling | Atoms spanned | Largest shares |
|---|---|---|---|---|---|
| up | 238 | 0.83 | 1.00 | 8 | Se45 19%, Se53 19%, Zn37 14% |
| up | 239 | 2.35 | 0.00 | 12.1 | Sb57 16%, Sb56 15%, Se41 10% |
| up | 240 | 2.50 | 0.00 | 10.9 | Se41 17%, Sb56 16%, Sb57 13% |
| down | 237 | −0.18 | 1.00 | 17.7 | Se43 9%, Se39 8%, Se45 8% |
| down | 238 | 1.40 | 0.00 | 7.7 | Se45 19%, Se53 19%, Zn37 15% |
| down | 239 | 2.42 | 0.00 | 12.3 | Sb57 13%, Sb56 12%, Se41 12% |

VASP's potentials at the atoms were these, in eV.

```
       1 -92.4721       2 -92.4557       3 -92.4343       4 -92.4600       5 -96.9235
       6 -97.4783       7 -96.8679       8 -96.9183       9 -97.4821      10 -96.8774
      11 -96.8954      12 -96.8832      13 -96.8753      14 -96.9069      15 -96.8906
      16 -96.8916      17 -42.5712      18 -42.3716      19 -42.2488      20 -42.6345
      21 -42.4351      22 -42.5291      23 -42.3710      24 -42.1583      25 -42.6345
      26 -42.4398      27 -42.4898      28 -42.3430      29 -42.3401      30 -42.4834
      31 -42.4432      32 -42.5279      33 -42.3452      34 -42.1644      35 -42.4850
      36 -42.4422      37 -42.8721      38 -59.8458      39 -60.0498      40 -60.2736
      41 -60.8246      42 -59.7897      43 -60.0418      44 -60.2727      45 -60.4749
      46 -60.3138      47 -60.1625      48 -60.2776      49 -60.6392      50 -59.7882
      51 -60.1721      52 -60.2807      53 -60.4834      54 -96.2625      55 -96.2625
      56 -96.2704      57 -96.2604
```

The point-charge model gives +0.178 eV for the images. Beyond 5.04 Å the 34 far atoms' potentials differ from the model's by −0.069 V, with a scatter of 0.049 V. So E_corr = 0.178 − (+1)(−0.069) = +0.247 eV.

E_defect − E_perfect = −660.9533 − (−650.7006) = −10.253 eV.

With the second sampling of k the same atoms gave this.

```
   1 F= -.66070079E+03 E0= -.66070079E+03  d E =-.112866E-17  mag=     1.0000
```

There the difference is −660.7008 − (−650.4129) = −10.288 eV. The error bar is √(0.035² + 0.049² + 0.002²), which is rounded to 0.06 eV.

Against the pure elements, with E_F = 0, E_f = −10.253 + (0.247) − (−8.558) + (+1)(1.203) = −0.24 ± 0.06 eV. It becomes −0.24 − (−1.61) = 1.36 eV when Cl-rich and −0.24 − (−1.12) = 0.88 eV when Cl-poor.

##### Charge 0

VASP printed this energy after each step of the relaxation, in eV, and then these last iterations.

```
   1 F= -.65660860E+03 E0= -.65660860E+03  d E =-.172214E-16
   1 F= -.65699160E+03 E0= -.65699160E+03  d E =-.656992E+03
   2 F= -.65755769E+03 E0= -.65755769E+03  d E =-.657558E+03
   3 F= -.65759964E+03 E0= -.65759964E+03  d E =-.657600E+03
   4 F= -.65778588E+03 E0= -.65778588E+03  d E =-.657786E+03
   5 F= -.65782737E+03 E0= -.65782737E+03  d E =-.657827E+03
   6 F= -.65790733E+03 E0= -.65790733E+03  d E =-.657907E+03
   7 F= -.65799608E+03 E0= -.65799608E+03  d E =-.657996E+03
   8 F= -.65805766E+03 E0= -.65805766E+03  d E =-.658058E+03
   9 F= -.65811116E+03 E0= -.65811116E+03  d E =-.658111E+03
  10 F= -.65815970E+03 E0= -.65815970E+03  d E =-.658160E+03
  11 F= -.65820642E+03 E0= -.65820642E+03  d E =-.658206E+03
  12 F= -.65825065E+03 E0= -.65825065E+03  d E =-.658251E+03
  13 F= -.65827848E+03 E0= -.65827848E+03  d E =-.658278E+03
  14 F= -.65829613E+03 E0= -.65829613E+03  d E =-.658296E+03
  15 F= -.65830893E+03 E0= -.65830893E+03  d E =-.658309E+03
  16 F= -.65831041E+03 E0= -.65831041E+03  d E =-.658310E+03
  17 F= -.65831362E+03 E0= -.65831362E+03  d E =-.658314E+03
  18 F= -.65831483E+03 E0= -.65831483E+03  d E =-.658315E+03
   1 F= -.65831615E+03 E0= -.65831615E+03  d E =-.183818E-19

       N       E                     dE             d eps       ncg     rms          rms(c)
...
DAV:   2    -0.658337803634E+03    0.57870E-01   -0.30265E-01   516   0.247E+00    0.100E+00
DAV:   3    -0.658315200780E+03    0.22603E-01   -0.10043E-01   552   0.757E-01    0.395E-01
DAV:   4    -0.658316045574E+03   -0.84479E-03   -0.38396E-02   792   0.763E-01    0.315E-01
DAV:   5    -0.658316388502E+03   -0.34293E-03   -0.54131E-03   568   0.273E-01    0.259E-01
DAV:   6    -0.658316226514E+03    0.16199E-03   -0.30578E-04   312   0.128E-01    0.160E-01
DAV:   7    -0.658316148377E+03    0.78138E-04   -0.10202E-03   432   0.962E-02
   1 F= -.65831615E+03 E0= -.65831615E+03  d E =-.183818E-19

  free  energy   TOTEN  =      -658.31614838 eV
  energy  without entropy=     -658.31614838  energy(sigma->0) =     -658.31614838
```

It has 2 electrons more than the nominal charges would give. It started from PET-MAD's structure, slightly shaken. In 20 steps F fell by 1.71 eV, E0 ended at −658.3161 eV, and the largest force ended at 0.029 eV/Å. Its electrons are even in number, and this run had no unpaired spins. The relaxation and the second sampling of k took 33 min of wall time on 16 CPU cores.

Its atoms are S 1 to 4, Cl 5 to 16, Zn 17 to 37, Se 38 to 53 and Sb 54 to 57. These are the relaxed atoms nearest to the defect, and any others that moved far.

| Atom | From the defect (Å) | Offset x, y, z (Å) | Moved (Å) |
|---|---|---|---|
| Zn37 (the defect's) | 0.00 | 0.00 0.00 0.00 |  |
| Se46 | 2.44 | 0.00 2.44 −0.07 | 0.44 |
| Cl6 | 2.49 | −1.77 −1.08 −1.39 | 0.27 |
| Cl9 | 2.55 | 1.83 −1.09 −1.40 | 0.26 |
| Sb57 | 2.73 | 1.75 −0.77 1.95 | 0.82 |
| Sb56 | 2.80 | −1.78 −0.74 2.02 | 0.77 |
| Zn29 | 3.45 | 0.02 2.47 2.41 | 0.49 |
| Zn33 | 3.84 | 2.11 3.00 −1.14 | 0.28 |
| Zn28 | 3.84 | −2.09 3.01 −1.15 | 0.31 |
| Se41 | 4.00 | 0.00 −1.82 3.56 | 0.71 |
| Zn20 | 4.06 | −1.92 −0.25 −3.56 | 0.28 |
| Zn25 | 4.09 | 1.98 −0.26 −3.58 | 0.28 |
| Se51 | 4.14 | 1.91 1.33 3.42 | 0.64 |
| Se47 | 4.17 | −1.88 1.37 3.46 | 0.59 |
| Zn19 | 4.77 | 0.01 −4.05 2.53 | 0.61 |
| Zn24 | 5.19 | −3.84 2.48 2.45 | 0.47 |
| Zn34 | 5.20 | 3.89 2.44 2.45 | 0.51 |
| Se53 | 5.65 | −4.01 −1.79 3.55 | 0.70 |
| Se45 | 5.73 | 4.09 −1.79 3.59 | 0.71 |
| Se49 | 5.81 | 0.04 4.71 3.40 | 0.53 |
| Sb55 | 6.15 | −5.76 −0.61 2.06 | 0.64 |
| Sb54 | 6.20 | 5.80 −0.63 2.08 | 0.67 |
| Se39 | 6.44 | −1.98 −4.96 3.61 | 0.51 |
| Se43 | 6.44 | 2.02 −4.94 3.60 | 0.50 |

These pairs are much closer than any of their kind in the perfect crystal: Sb–Zn at 2.73 Å and Sb–Zn at 2.80 Å.

VASP's levels round the last filled one were these, in eV.

```
 k-point     1 :       0.2300    0.2700    0.5000
  band No.  band energies     occupation
    233       0.9515      2.00000
    234       0.9988      2.00000
    235       1.0407      2.00000
    236       1.2489      2.00000
    237       1.4650      2.00000
    238       2.3431      2.00000
    239       3.8839      0.00000
    240       4.1438      0.00000
    241       4.2693      0.00000
    242       4.4223      0.00000
    243       4.4695      0.00000
    244       4.6462      0.00000
```

The mean potential at the atoms differs from the perfect cell's so that −0.092 eV is added to each, and the perfect cell's highest filled level, 1.482 eV, is taken away. The shares are from VASP's projections on the atoms.

| Band | Level (eV) | Filling | Atoms spanned | Largest shares |
|---|---|---|---|---|
| 238 | 0.77 | 1.00 | 6.9 | Se45 25%, Se53 20%, Sb57 12% |
| 239 | 2.31 | 0.00 | 8.9 | Sb56 21%, Sb57 19%, Zn37 8% |

E_defect − E_perfect = −658.3161 − (−650.7006) = −7.616 eV.

With the second sampling of k the same atoms gave this.

```
   1 F= -.65814639E+03 E0= -.65814639E+03  d E =-.136194E-15
```

There the difference is −658.1464 − (−650.4129) = −7.734 eV. The error bar is √(0.118² + 0.001²), which is rounded to 0.12 eV.

Against the pure elements, with E_F = 0, E_f = −7.616 − (−8.558) = 0.94 ± 0.12 eV. It becomes 0.94 − (−1.61) = 2.55 eV when Cl-rich and 0.94 − (−1.12) = 2.07 eV when Cl-poor.

##### Its transition levels

Its lowest states cross where E_F = (−0.24 − (−1.43))/1 = 1.18 eV, from +2 to +1 and E_F = (0.94 − (−0.24))/1 = 1.19 eV, from +1 to 0.

#### The Zn-on-Sb antisite, on site Sb1

##### Charge +1, started with one Sb oxidised by two

VASP printed this energy after each step of the relaxation, in eV, and then these last iterations.

```
   1 F= -.63016194E+03 E0= -.63016194E+03  d E =-.536856E-11
   1 F= -.63250211E+03 E0= -.63250211E+03  d E =-.632502E+03
   2 F= -.63354749E+03 E0= -.63354749E+03  d E =-.633547E+03
   3 F= -.63403019E+03 E0= -.63403019E+03  d E =-.634030E+03
   4 F= -.63427918E+03 E0= -.63427918E+03  d E =-.634279E+03
   5 F= -.63442834E+03 E0= -.63442834E+03  d E =-.634428E+03
   6 F= -.63442607E+03 E0= -.63442607E+03  d E =-.634426E+03
   7 F= -.63457423E+03 E0= -.63457423E+03  d E =-.634574E+03
   8 F= -.63458546E+03 E0= -.63458546E+03  d E =-.634585E+03
   9 F= -.63460999E+03 E0= -.63460999E+03  d E =-.634610E+03
  10 F= -.63461450E+03 E0= -.63461450E+03  d E =-.634614E+03
  11 F= -.63462044E+03 E0= -.63462044E+03  d E =-.634620E+03
  12 F= -.63462272E+03 E0= -.63462272E+03  d E =-.634623E+03
  13 F= -.63462445E+03 E0= -.63462445E+03  d E =-.634624E+03
   1 F= -.63462442E+03 E0= -.63462442E+03  d E =-.279403E-13

       N       E                     dE             d eps       ncg     rms          rms(c)
...
DAV:   3    -0.634621808619E+03    0.43465E-01   -0.19444E-01   528   0.126E+00    0.615E-01
DAV:   4    -0.634623760913E+03   -0.19523E-02   -0.83391E-02   608   0.114E+00    0.414E-01
DAV:   5    -0.634624640767E+03   -0.87985E-03   -0.11844E-02   568   0.437E-01    0.351E-01
DAV:   6    -0.634624420848E+03    0.21992E-03   -0.98658E-04   616   0.292E-01    0.192E-01
DAV:   7    -0.634624381203E+03    0.39645E-04   -0.12708E-03   552   0.153E-01    0.655E-02
DAV:   8    -0.634624418304E+03   -0.37101E-04   -0.62648E-04   392   0.134E-01
   1 F= -.63462442E+03 E0= -.63462442E+03  d E =-.279403E-13

  free  energy   TOTEN  =      -634.62441830 eV
  energy  without entropy=     -634.62441830  energy(sigma->0) =     -634.62441830
```

It started from the atoms of charge −1, with that cation's neighbours drawn in. In 15 steps F fell by 4.46 eV, E0 ended at −634.6244 eV, and the largest force ended at 0.048 eV/Å. Its electrons are even in number, and this run had no unpaired spins. The relaxation and the second sampling of k took 8 min of wall time on 16 CPU cores.

Its atoms are S 1 to 4, Cl 5 to 16, Zn 17 to 37, Se 38 to 53 and Sb 54 to 56. These are the relaxed atoms nearest to the defect, and any others that moved far.

| Atom | From the defect (Å) | Offset x, y, z (Å) | Moved (Å) |
|---|---|---|---|
| Zn22 (the defect's) | 0.00 | 0.00 0.00 0.00 | 1.01 |
| Se39 | 2.32 | −0.02 2.14 0.90 | 0.31 |
| Se49 | 2.37 | 2.02 −1.22 0.23 | 0.20 |
| Se45 | 2.39 | −2.05 −1.20 0.25 | 0.17 |
| Zn35 | 3.47 | −1.89 2.88 −0.39 | 0.08 |
| Zn19 | 3.47 | 1.88 2.90 −0.36 | 0.08 |
| Cl11 | 3.77 | −0.02 −1.93 3.24 | 0.07 |
| Se38 | 3.80 | 1.91 1.97 −2.63 | 0.13 |
| Se50 | 3.82 | −1.94 1.94 −2.65 | 0.15 |
| Sb54 | 3.96 | 3.79 0.10 −1.15 | 0.21 |
| Sb56 | 3.99 | −3.82 0.09 −1.15 | 0.21 |
| Zn30 | 4.02 | 1.94 −3.49 −0.48 | 0.06 |
| Zn25 | 4.03 | −1.98 −3.49 −0.43 | 0.02 |
| Cl12 | 4.27 | 0.00 −1.28 −4.07 | 0.14 |

VASP's levels round the last filled one were these, in eV.

```
 k-point     1 :       0.2300    0.2700    0.5000
  band No.  band energies     occupation
    230       0.5101      2.00000
    231       0.5521      2.00000
    232       0.6346      2.00000
    233       0.7599      2.00000
    234       0.9166      2.00000
    235       1.0122      2.00000
    236       1.2602      0.00000
    237       3.9430      0.00000
    238       4.0121      0.00000
    239       4.1068      0.00000
    240       4.2052      0.00000
    241       4.2756      0.00000
```

The mean potential at the atoms differs from the perfect cell's so that +0.228 eV is added to each, and the perfect cell's highest filled level, 1.482 eV, is taken away. The shares are from VASP's projections on the atoms.

| Band | Level (eV) | Filling | Atoms spanned | Largest shares |
|---|---|---|---|---|
| 235 | −0.24 | 1.00 | 16 | Se39 16%, Se53 7%, Se43 7% |
| 236 | 0.01 | 0.00 | 17.8 | Se41 10%, Se53 10%, Se42 7% |

The orbital that holds the hole, or part of it, spans 17.8 atoms and lies near the valence band's edge, so the hole has gone to the band. From this start the defect doesn't localise that carrier, so this isn't counted as a charge state of its own. The carrier is taken as free, which leaves out any weaker binding.

##### Charge 0

VASP printed this energy after each step of the relaxation, in eV, and then these last iterations.

```
   1 F= -.63314674E+03 E0= -.63314674E+03  d E =-.241218E-08  mag=     1.0000
   1 F= -.63320178E+03 E0= -.63320178E+03  d E =-.633202E+03  mag=     1.0000
   2 F= -.63332674E+03 E0= -.63332674E+03  d E =-.633327E+03  mag=     1.0000
   3 F= -.63334728E+03 E0= -.63334728E+03  d E =-.633347E+03  mag=     1.0000
   4 F= -.63337290E+03 E0= -.63337290E+03  d E =-.633373E+03  mag=     1.0000
   5 F= -.63337367E+03 E0= -.63337367E+03  d E =-.633374E+03  mag=     1.0000
   6 F= -.63337620E+03 E0= -.63337620E+03  d E =-.633376E+03  mag=     1.0000
   7 F= -.63337658E+03 E0= -.63337658E+03  d E =-.633377E+03  mag=     1.0000
   8 F= -.63337733E+03 E0= -.63337733E+03  d E =-.633377E+03  mag=     1.0000
   9 F= -.63337700E+03 E0= -.63337700E+03  d E =-.633377E+03  mag=     1.0000
  10 F= -.63337771E+03 E0= -.63337771E+03  d E =-.633378E+03  mag=     1.0000
   1 F= -.63337786E+03 E0= -.63337786E+03  d E =-.866224E-10  mag=     1.0000

       N       E                     dE             d eps       ncg     rms          rms(c)
DAV:   1    -0.633387825700E+03   -0.63339E+03   -0.45206E-01  1120   0.173E+00    0.122E+00
DAV:   2    -0.633381065987E+03    0.67597E-02   -0.38335E-02  1072   0.104E+00    0.372E-01
DAV:   3    -0.633377817872E+03    0.32481E-02   -0.12684E-02  1064   0.328E-01    0.145E-01
DAV:   4    -0.633377817251E+03    0.62068E-06   -0.53713E-03  1232   0.330E-01    0.111E-01
DAV:   5    -0.633377862444E+03   -0.45193E-04   -0.91878E-04  1032   0.108E-01
   1 F= -.63337786E+03 E0= -.63337786E+03  d E =-.866224E-10  mag=     1.0000

  free  energy   TOTEN  =      -633.37786244 eV
  energy  without entropy=     -633.37786244  energy(sigma->0) =     -633.37786244
```

It started from PET-MAD's structure, with the bonds round one or two ions bent to hold the extra charge, slightly shaken. In 12 steps F fell by 0.23 eV, E0 ended at −633.3779 eV, and the largest force ended at 0.012 eV/Å. The cell's moment is 1.00 μB. The relaxation and the second sampling of k took 18 min of wall time on 16 CPU cores.

Its atoms are S 1 to 4, Cl 5 to 16, Zn 17 to 37, Se 38 to 53 and Sb 54 to 56. These are the relaxed atoms nearest to the defect, and any others that moved far or hold much spin, with the moments that VASP found in their spheres.

| Atom | From the defect (Å) | Offset x, y, z (Å) | Moved (Å) | Moment (μB) |
|---|---|---|---|---|
| Zn22 (the defect's) | 0.00 | 0.00 0.00 0.00 | 1.04 | 0.00 |
| Se39 | 2.32 | 0.00 2.16 0.84 | 0.26 | 0.01 |
| Se49 | 2.37 | 2.03 −1.21 0.26 | 0.16 | 0.04 |
| Se45 | 2.38 | −2.03 −1.20 0.28 | 0.15 | 0.04 |
| Zn35 | 3.49 | −1.89 2.91 −0.44 | 0.09 | 0.00 |
| Zn19 | 3.50 | 1.90 2.91 −0.43 | 0.09 | 0.00 |
| Cl11 | 3.73 | 0.00 −1.88 3.22 | 0.05 | 0.00 |
| Se38 | 3.90 | 1.93 2.03 −2.71 | 0.11 | 0.04 |
| Se50 | 3.90 | −1.93 2.03 −2.72 | 0.11 | 0.04 |
| Sb56 | 3.98 | −3.82 0.07 −1.14 | 0.14 | 0.02 |
| Sb54 | 3.99 | 3.82 0.07 −1.14 | 0.14 | 0.02 |
| Zn25 | 4.01 | −1.96 −3.47 −0.49 | 0.07 | 0.00 |
| Zn30 | 4.02 | 1.95 −3.47 −0.51 | 0.09 | 0.00 |
| Cl12 | 4.30 | −0.01 −1.21 −4.12 | 0.11 | 0.01 |

VASP's levels round the last filled one were these, in eV.

```
 spin component 1
 k-point     1 :       0.2300    0.2700    0.5000
  band No.  band energies     occupation
    231       0.6240      1.00000
    232       0.7130      1.00000
    233       0.8121      1.00000
    234       1.0021      1.00000
    235       1.0859      1.00000
    236       1.2518      1.00000
    237       3.9941      0.00000
    238       4.0916      0.00000
    239       4.1467      0.00000
    240       4.2827      0.00000
    241       4.3518      0.00000
    242       4.4716      0.00000
 spin component 2
 k-point     1 :       0.2300    0.2700    0.5000
  band No.  band energies     occupation
    230       0.6229      1.00000
    231       0.6713      1.00000
    232       0.7807      1.00000
    233       0.8572      1.00000
    234       1.0485      1.00000
    235       1.1577      1.00000
    236       1.4247      0.00000
    237       4.0529      0.00000
    238       4.1472      0.00000
    239       4.1729      0.00000
    240       4.3177      0.00000
    241       4.3714      0.00000
```

The mean potential at the atoms differs from the perfect cell's so that +0.202 eV is added to each, and the perfect cell's highest filled level, 1.482 eV, is taken away. The shares are from VASP's projections on the atoms.

| Spin | Band | Level (eV) | Filling | Atoms spanned | Largest shares |
|---|---|---|---|---|---|
| up | 236 | −0.03 | 1.00 | 19.4 | Se41 9%, Se53 9%, Se42 7% |
| up | 237 | 2.71 | 0.00 | 8.7 | Sb55 27%, Se41 9%, Se53 9% |
| down | 235 | −0.12 | 1.00 | 16.1 | Se39 12%, Se43 9%, Se53 8% |
| down | 236 | 0.15 | 0.00 | 17.8 | Se41 10%, Se53 10%, Se42 7% |

The orbital that holds the hole, or part of it, spans 17.8 atoms and lies near the valence band's edge, so the hole has gone to the band. From this start the defect doesn't localise that carrier, so this isn't counted as a charge state of its own. The carrier is taken as free, which leaves out any weaker binding.

##### Charge −1

VASP printed this energy after each step of the relaxation, in eV, and then these last iterations.

```
   1 F= -.63093495E+03 E0= -.63093495E+03  d E =-.172634E-24
   1 F= -.63156238E+03 E0= -.63156238E+03  d E =-.631562E+03
   2 F= -.63162535E+03 E0= -.63162535E+03  d E =-.631625E+03
   3 F= -.63181235E+03 E0= -.63181235E+03  d E =-.631812E+03
   4 F= -.63186897E+03 E0= -.63186897E+03  d E =-.631869E+03
   5 F= -.63193350E+03 E0= -.63193350E+03  d E =-.631933E+03
   6 F= -.63195281E+03 E0= -.63195281E+03  d E =-.631953E+03
   7 F= -.63196362E+03 E0= -.63196362E+03  d E =-.631964E+03
   8 F= -.63196658E+03 E0= -.63196658E+03  d E =-.631967E+03
   9 F= -.63196892E+03 E0= -.63196892E+03  d E =-.631969E+03
  10 F= -.63196994E+03 E0= -.63196994E+03  d E =-.631970E+03
  11 F= -.63197042E+03 E0= -.63197042E+03  d E =-.631970E+03
  12 F= -.63197111E+03 E0= -.63197111E+03  d E =-.631971E+03
   1 F= -.63197129E+03 E0= -.63197129E+03  d E =-.798498E-17

       N       E                     dE             d eps       ncg     rms          rms(c)
...
DAV:   2    -0.631981830123E+03    0.29665E-01   -0.20960E-01   568   0.271E+00    0.663E-01
DAV:   3    -0.631971399322E+03    0.10431E-01   -0.58305E-02   520   0.599E-01    0.291E-01
DAV:   4    -0.631971243914E+03    0.15541E-03   -0.19965E-02   624   0.451E-01    0.178E-01
DAV:   5    -0.631971504253E+03   -0.26034E-03   -0.44002E-03   536   0.222E-01    0.169E-01
DAV:   6    -0.631971362830E+03    0.14142E-03   -0.27235E-04   320   0.198E-01    0.866E-02
DAV:   7    -0.631971289444E+03    0.73386E-04   -0.61874E-04   440   0.120E-01
   1 F= -.63197129E+03 E0= -.63197129E+03  d E =-.798498E-17

  free  energy   TOTEN  =      -631.97128944 eV
  energy  without entropy=     -631.97128944  energy(sigma->0) =     -631.97128944
```

At this charge every ion could keep its nominal one. It started from the perfect crystal's positions, slightly shaken. In 14 steps F fell by 1.04 eV, E0 ended at −631.9713 eV, and the largest force ended at 0.026 eV/Å. Its electrons are even in number, and this run had no unpaired spins. The relaxation and the second sampling of k took 13 min of wall time on 16 CPU cores.

Its atoms are S 1 to 4, Cl 5 to 16, Zn 17 to 37, Se 38 to 53 and Sb 54 to 56. These are the relaxed atoms nearest to the defect, and any others that moved far.

| Atom | From the defect (Å) | Offset x, y, z (Å) | Moved (Å) |
|---|---|---|---|
| Zn22 (the defect's) | 0.00 | 0.00 0.00 0.00 | 1.04 |
| Se39 | 2.31 | −0.01 2.17 0.80 | 0.20 |
| Se49 | 2.37 | 2.01 −1.22 0.31 | 0.17 |
| Se45 | 2.38 | −2.01 −1.22 0.31 | 0.18 |
| Zn35 | 3.51 | −1.91 2.91 −0.49 | 0.13 |
| Zn19 | 3.51 | 1.90 2.91 −0.47 | 0.13 |
| Cl11 | 3.74 | 0.01 −1.86 3.25 | 0.01 |
| Se38 | 3.96 | 1.94 2.09 −2.76 | 0.10 |
| Se50 | 3.96 | −1.93 2.08 −2.77 | 0.11 |
| Sb54 | 3.99 | 3.84 0.02 −1.07 | 0.11 |
| Sb56 | 3.99 | −3.84 0.01 −1.07 | 0.10 |
| Zn25 | 4.02 | −1.95 −3.48 −0.52 | 0.13 |
| Zn30 | 4.02 | 1.96 −3.48 −0.51 | 0.13 |
| Cl12 | 4.30 | 0.00 −1.14 −4.14 | 0.10 |

VASP's levels round the last filled one were these, in eV.

```
 k-point     1 :       0.2300    0.2700    0.5000
  band No.  band energies     occupation
    231       0.7639      2.00000
    232       0.8543      2.00000
    233       0.9162      2.00000
    234       1.1050      2.00000
    235       1.2214      2.00000
    236       1.4101      2.00000
    237       4.0833      0.00000
    238       4.1734      0.00000
    239       4.2146      0.00000
    240       4.3265      0.00000
    241       4.4957      0.00000
    242       4.5484      0.00000
```

The mean potential at the atoms differs from the perfect cell's so that +0.176 eV is added to each, and the perfect cell's highest filled level, 1.482 eV, is taken away. The shares are from VASP's projections on the atoms.

| Band | Level (eV) | Filling | Atoms spanned | Largest shares |
|---|---|---|---|---|
| 236 | 0.10 | 1.00 | 19 | Se53 9%, Se41 9%, Se51 7% |
| 237 | 2.78 | 0.00 | 9.4 | Sb55 26%, Se41 10%, Sb56 9% |

VASP's potentials at the atoms were these, in eV.

```
       1 -92.9485       2 -92.9590       3 -92.9550       4 -92.9527       5 -97.4098
       6 -97.2033       7 -97.3998       8 -97.4264       9 -97.2069      10 -97.4080
      11 -97.5009      12 -97.1886      13 -97.4190      14 -97.4270      15 -97.1971
      16 -97.4021      17 -43.0979      18 -42.5295      19 -42.1991      20 -43.0089
      21 -42.9721      22 -42.5453      23 -43.1283      24 -42.5340      25 -42.2987
      26 -43.0023      27 -42.9643      28 -43.1262      29 -42.5583      30 -42.3036
      31 -43.0031      32 -42.9658      33 -43.0948      34 -42.5286      35 -42.1978
      36 -43.0027      37 -42.9724      38 -59.9303      39 -59.5739      40 -60.6824
      41 -60.6126      42 -59.9921      43 -60.0851      44 -60.6794      45 -60.3303
      46 -59.9991      47 -60.1912      48 -60.6998      49 -60.3351      50 -59.9275
      51 -60.0974      52 -60.6813      53 -60.6092      54 -96.3375      55 -96.4139
      56 -96.3378
```

The point-charge model gives +0.178 eV for the images. Beyond 5.04 Å the 34 far atoms' potentials differ from the model's by +0.151 V, with a scatter of 0.063 V. So E_corr = 0.178 − (−1)(0.151) = +0.329 eV.

E_defect − E_perfect = −631.9713 − (−650.7006) = 18.729 eV.

With the second sampling of k the same atoms gave this.

```
   1 F= -.63160818E+03 E0= -.63160818E+03  d E =-.984277E-15
```

There the difference is −631.6082 − (−650.4129) = 18.805 eV. The error bar is √(0.075² + 0.063² + 0.001²), which is rounded to 0.10 eV.

Against the pure elements, with E_F = 0, E_f = 18.729 + (0.329) − (−8.558) + (−25.542) + (−1)(1.203) = 0.87 ± 0.10 eV. It becomes 0.87 − (−1.61) + (−0.69) = 1.79 eV when Cl-rich and 0.87 − (−1.12) + (0.04) = 2.03 eV when Cl-poor.

##### Its transition levels

Only charge −1 counts as a state of its own, so no level is found.

#### The Sb vacancy, on site Sb1

##### Charge +1, started with one Sb oxidised by two

VASP printed this energy after each step of the relaxation, in eV, and then these last iterations.

```
   1 F= -.61868396E+03 E0= -.61868396E+03  d E =-.251530E-28
   1 F= -.62117118E+03 E0= -.62117118E+03  d E =-.621171E+03
   2 F= -.62226632E+03 E0= -.62226632E+03  d E =-.622266E+03
   3 F= -.62274871E+03 E0= -.62274871E+03  d E =-.622749E+03
   4 F= -.62323105E+03 E0= -.62323105E+03  d E =-.623231E+03
   5 F= -.62364987E+03 E0= -.62364987E+03  d E =-.623650E+03
   6 F= -.62395024E+03 E0= -.62395024E+03  d E =-.623950E+03
   7 F= -.62408343E+03 E0= -.62408343E+03  d E =-.624083E+03
   8 F= -.62433067E+03 E0= -.62433067E+03  d E =-.624331E+03
   9 F= -.62440385E+03 E0= -.62440385E+03  d E =-.624404E+03
  10 F= -.62456538E+03 E0= -.62456538E+03  d E =-.624565E+03
  11 F= -.62461211E+03 E0= -.62461211E+03  d E =-.624612E+03
  12 F= -.62463366E+03 E0= -.62463366E+03  d E =-.624634E+03
  13 F= -.62464143E+03 E0= -.62464143E+03  d E =-.624641E+03
  14 F= -.62466130E+03 E0= -.62466130E+03  d E =-.624661E+03
  15 F= -.62466402E+03 E0= -.62466402E+03  d E =-.624664E+03
  16 F= -.62466767E+03 E0= -.62466767E+03  d E =-.624668E+03
  17 F= -.62466845E+03 E0= -.62466845E+03  d E =-.624668E+03
  18 F= -.62466945E+03 E0= -.62466945E+03  d E =-.624669E+03
   1 F= -.62466955E+03 E0= -.62466955E+03  d E =-.154259E-18

       N       E                     dE             d eps       ncg     rms          rms(c)
...
DAV:   2    -0.624698448465E+03    0.66897E-01   -0.31239E-01   492   0.256E+00    0.136E+00
DAV:   3    -0.624667493781E+03    0.30955E-01   -0.11972E-01   504   0.105E+00    0.418E-01
DAV:   4    -0.624669415323E+03   -0.19215E-02   -0.45792E-02   624   0.795E-01    0.413E-01
DAV:   5    -0.624669751649E+03   -0.33633E-03   -0.41440E-03   576   0.295E-01    0.301E-01
DAV:   6    -0.624669600184E+03    0.15147E-03   -0.48320E-04   416   0.131E-01    0.172E-01
DAV:   7    -0.624669549127E+03    0.51057E-04   -0.10415E-03   432   0.975E-02
   1 F= -.62466955E+03 E0= -.62466955E+03  d E =-.154259E-18

  free  energy   TOTEN  =      -624.66954913 eV
  energy  without entropy=     -624.66954913  energy(sigma->0) =     -624.66954913
```

It has 4 holes more than the nominal charges would give. It started from the atoms of charge −1, with that cation's neighbours drawn in. In 20 steps F fell by 5.99 eV, E0 ended at −624.6695 eV, and the largest force ended at 0.028 eV/Å. Its electrons are even in number, and this run had no unpaired spins. The relaxation and the second sampling of k took 20 min of wall time on 16 CPU cores.

Its atoms are S 1 to 4, Cl 5 to 16, Zn 17 to 36, Se 37 to 52 and Sb 53 to 55. These are the relaxed atoms nearest to the defect, and any others that moved far.

| Atom | From the defect (Å) | Offset x, y, z (Å) | Moved (Å) |
|---|---|---|---|
| Se48 | 0.62 | 0.03 −0.24 0.57 | 2.33 |
| Se38 | 2.55 | 0.02 1.77 1.83 | 0.10 |
| Se44 | 2.75 | −1.92 −1.15 1.60 | 0.16 |
| Se37 | 3.13 | 1.89 1.89 −1.62 | 0.13 |
| Se49 | 3.22 | −1.96 1.95 −1.65 | 0.08 |
| Cl12 | 3.33 | −0.23 −1.43 −3.00 | 0.24 |
| Zn34 | 3.44 | −1.82 2.87 0.57 | 0.19 |
| Zn19 | 3.46 | 1.95 2.80 0.62 | 0.09 |
| Sb55 | 3.77 | −3.77 0.02 0.03 | 0.20 |
| Zn18 | 3.91 | −0.03 2.65 −2.87 | 0.05 |
| Zn24 | 4.09 | −1.93 −3.50 0.88 | 0.21 |
| Sb53 | 4.15 | 4.15 0.12 −0.15 | 0.41 |
| Zn29 | 4.22 | 1.98 −3.66 0.68 | 0.15 |
| Se42 | 4.63 | 3.88 1.77 1.80 | 0.08 |

These pairs are much closer than any of their kind in the perfect crystal: Se–Se at 2.38 Å and Se–Se at 2.38 Å.

Se48 has moved to within 0.62 Å of the emptied site, so the defect has ended as Se on the Sb site. Its own old place is the empty one.

VASP's levels round the last filled one were these, in eV.

```
 k-point     1 :       0.2300    0.2700    0.5000
  band No.  band energies     occupation
    224       0.4370      2.00000
    225       0.4802      2.00000
    226       0.6006      2.00000
    227       0.7516      2.00000
    228       0.8553      2.00000
    229       1.2203      2.00000
    230       2.6640      0.00000
    231       3.4657      0.00000
    232       3.6388      0.00000
    233       3.7758      0.00000
    234       3.9445      0.00000
    235       4.0149      0.00000
```

The mean potential at the atoms differs from the perfect cell's so that +0.296 eV is added to each, and the perfect cell's highest filled level, 1.482 eV, is taken away. The shares are from VASP's projections on the atoms.

| Band | Level (eV) | Filling | Atoms spanned | Largest shares |
|---|---|---|---|---|
| 229 | 0.03 | 1.00 | 7.9 | Se48 28%, Se49 14%, Se38 9% |
| 230 | 1.48 | 0.00 | 6 | Sb53 33%, Se41 21%, Se48 6% |
| 231 | 2.28 | 0.00 | 7.9 | Se48 27%, Se38 14%, Se44 12% |
| 232 | 2.45 | 0.00 | 7.1 | Se48 27%, Se44 21%, Sb55 10% |

VASP's potentials at the atoms were these, in eV.

```
       1 -92.7542       2 -92.7463       3 -92.7882       4 -92.7609       5 -97.2491
       6 -97.1702       7 -97.1094       8 -97.2504       9 -97.2713      10 -97.1492
      11 -97.2760      12 -97.2030      13 -97.1587      14 -97.2066      15 -97.2660
      16 -97.1545      17 -42.8580      18 -42.5592      19 -42.6142      20 -42.8153
      21 -42.7009      22 -42.8525      23 -42.7255      24 -42.9089      25 -42.8167
      26 -42.7385      27 -42.8302      28 -42.9327      29 -43.0212      30 -42.8165
      31 -42.7415      32 -42.8468      33 -42.6275      34 -42.5722      35 -42.8205
      36 -42.7090      37 -60.1268      38 -60.9377      39 -60.5258      40 -60.9512
      41 -61.0432      42 -60.5594      43 -60.5680      44 -61.6388      45 -60.4728
      46 -60.7053      47 -60.6278      48 -61.6424      49 -60.0995      50 -60.5975
      51 -60.5336      52 -60.9790      53 -97.0241      54 -96.7552      55 -96.7763
```

The point-charge model gives +0.178 eV for the images. Beyond 5.04 Å the 36 far atoms' potentials differ from the model's by +0.286 V, with a scatter of 0.138 V. So E_corr = 0.178 − (+1)(0.286) = −0.109 eV.

E_defect − E_perfect = −624.6695 − (−650.7006) = 26.031 eV.

With the second sampling of k the same atoms gave this.

```
   1 F= -.62436167E+03 E0= -.62436167E+03  d E =-.766470E-12
```

There the difference is −624.3617 − (−650.4129) = 26.051 eV. The error bar is √(0.020² + 0.138² + 0.000²), which is rounded to 0.14 eV.

Against the pure elements, with E_F = 0, E_f = 26.031 + (−0.109) + (−25.542) + (+1)(1.203) = 1.58 ± 0.14 eV. It becomes 1.58 + (−0.69) = 0.89 eV when Cl-rich and 1.58 + (0.04) = 1.62 eV when Cl-poor.

##### Charge +1, another start

VASP printed this energy after each step of the relaxation, in eV, and then these last iterations.

```
   1 F= -.62191919E+03 E0= -.62191919E+03  d E =-.491654E-07  mag=     4.0000
   1 F= -.62273843E+03 E0= -.62273807E+03  d E =-.622738E+03  mag=     1.9936
   2 F= -.62290703E+03 E0= -.62290703E+03  d E =-.622907E+03  mag=     2.0012
   3 F= -.62292979E+03 E0= -.62292978E+03  d E =-.622930E+03  mag=     1.9992
   4 F= -.62309710E+03 E0= -.62309709E+03  d E =-.623097E+03  mag=     1.9961
   5 F= -.62312940E+03 E0= -.62312940E+03  d E =-.623129E+03  mag=     1.9989
   6 F= -.62315564E+03 E0= -.62315564E+03  d E =-.623156E+03  mag=     2.0000
   7 F= -.62315941E+03 E0= -.62315941E+03  d E =-.623159E+03  mag=     1.9975
   8 F= -.62316840E+03 E0= -.62316840E+03  d E =-.623168E+03  mag=     2.0004
   9 F= -.62317011E+03 E0= -.62317011E+03  d E =-.623170E+03  mag=     2.0006
  10 F= -.62317259E+03 E0= -.62317259E+03  d E =-.623173E+03  mag=     2.0001
  11 F= -.62318191E+03 E0= -.62318191E+03  d E =-.623182E+03  mag=     2.0002
  12 F= -.62319559E+03 E0= -.62319559E+03  d E =-.623196E+03  mag=     1.9993
  13 F= -.62319815E+03 E0= -.62319815E+03  d E =-.623198E+03  mag=     2.0019
  14 F= -.62316968E+03 E0= -.62316968E+03  d E =-.623170E+03  mag=     2.0017
  15 F= -.62321421E+03 E0= -.62321421E+03  d E =-.623214E+03  mag=     2.0004
  16 F= -.62321402E+03 E0= -.62321402E+03  d E =-.623214E+03  mag=     2.0000
  17 F= -.62321597E+03 E0= -.62321597E+03  d E =-.623216E+03  mag=     1.9996
  18 F= -.62321622E+03 E0= -.62321622E+03  d E =-.623216E+03  mag=     1.9999
   1 F= -.62321692E+03 E0= -.62321692E+03  d E =-.255528E-11  mag=     2.0000

       N       E                     dE             d eps       ncg     rms          rms(c)
DAV:   1    -0.623260585533E+03   -0.62326E+03   -0.14337E+00  1088   0.292E+00    0.232E+00
DAV:   2    -0.623229016430E+03    0.31569E-01   -0.13566E-01   976   0.171E+00    0.731E-01
DAV:   3    -0.623216653404E+03    0.12363E-01   -0.48412E-02  1000   0.535E-01    0.245E-01
DAV:   4    -0.623216906285E+03   -0.25288E-03   -0.17139E-02  1328   0.497E-01    0.220E-01
DAV:   5    -0.623216985652E+03   -0.79366E-04   -0.19860E-03  1136   0.166E-01    0.170E-01
DAV:   6    -0.623216920210E+03    0.65442E-04   -0.12640E-04   552   0.901E-02
   1 F= -.62321692E+03 E0= -.62321692E+03  d E =-.255528E-11  mag=     2.0000

  free  energy   TOTEN  =      -623.21692021 eV
  energy  without entropy=     -623.21692021  energy(sigma->0) =     -623.21692021
```

It has 4 holes more than the nominal charges would give. It started from the perfect crystal's positions, with the bonds round one or two ions bent to hold the extra charge, slightly shaken. In 20 steps F fell by 1.30 eV, E0 ended at −623.2169 eV, and the largest force ended at 0.016 eV/Å. The cell's moment is 2.00 μB. The relaxation and the second sampling of k took 23 min of wall time on 16 CPU cores.

Its atoms are S 1 to 4, Cl 5 to 16, Zn 17 to 36, Se 37 to 52 and Sb 53 to 55. These are the relaxed atoms nearest to the defect, and any others that moved far or hold much spin, with the moments that VASP found in their spheres.

| Atom | From the defect (Å) | Offset x, y, z (Å) | Moved (Å) | Moment (μB) |
|---|---|---|---|---|
| Se44 | 1.85 | −1.51 −0.96 0.45 | 1.09 | 0.04 |
| Se48 | 2.30 | 1.74 −0.99 1.14 | 0.40 | 0.20 |
| Se38 | 2.69 | 0.00 1.97 1.84 | 0.14 | 0.51 |
| Se37 | 3.23 | 1.96 1.98 −1.64 | 0.11 | 0.04 |
| Se49 | 3.32 | −2.03 2.04 −1.65 | 0.09 | 0.03 |
| Cl12 | 3.36 | 0.02 −1.30 −3.09 | 0.10 | 0.00 |
| Zn34 | 3.50 | −1.84 2.91 0.62 | 0.11 | 0.00 |
| Zn19 | 3.51 | 1.85 2.92 0.61 | 0.10 | 0.00 |
| Sb55 | 3.73 | −3.73 0.17 −0.08 | 0.28 | 0.03 |
| Sb53 | 3.75 | 3.75 0.14 0.00 | 0.23 | 0.08 |
| Zn24 | 3.89 | −1.96 −3.31 0.62 | 0.17 | 0.01 |
| Zn18 | 3.90 | −0.01 2.56 −2.94 | 0.20 | 0.01 |
| Zn29 | 3.92 | 1.96 −3.33 0.67 | 0.16 | 0.01 |
| Zn28 | 4.63 | −0.02 −3.60 −2.91 | 0.03 | 0.01 |
| Se52 | 5.76 | −1.96 5.29 1.17 | 0.26 | 0.11 |
| Se40 | 5.77 | 1.98 5.30 1.12 | 0.32 | 0.03 |

VASP's levels round the last filled one were these, in eV.

```
 spin component 1
 k-point     1 :       0.2300    0.2700    0.5000
  band No.  band energies     occupation
    225       0.4172      1.00000
    226       0.4955      1.00000
    227       0.5795      1.00000
    228       0.7143      1.00000
    229       0.8156      1.00000
    230       0.9220      1.00000
    231       1.3217      0.00000
    232       3.6877      0.00000
    233       3.8961      0.00000
    234       4.0182      0.00000
    235       4.1832      0.00000
    236       4.2915      0.00000
 spin component 2
 k-point     1 :       0.2300    0.2700    0.5000
  band No.  band energies     occupation
    223       0.3335      1.00000
    224       0.4142      1.00000
    225       0.5448      1.00000
    226       0.6114      1.00000
    227       0.7500      1.00000
    228       0.8693      1.00000
    229       1.1890      0.00000
    230       1.4171      0.00000
    231       1.9158      0.00000
    232       3.7346      0.00000
    233       3.9701      0.00000
    234       4.0516      0.00000
```

The mean potential at the atoms differs from the perfect cell's so that +0.342 eV is added to each, and the perfect cell's highest filled level, 1.482 eV, is taken away. The shares are from VASP's projections on the atoms.

| Spin | Band | Level (eV) | Filling | Atoms spanned | Largest shares |
|---|---|---|---|---|---|
| up | 230 | −0.22 | 1.00 | 17.2 | Se41 9%, Se44 9%, Se52 8% |
| up | 231 | 0.18 | 0.00 | 13.4 | Se44 14%, Se40 11%, Sb55 11% |
| down | 228 | −0.27 | 1.00 | 5.6 | Se44 39%, Se41 9%, Se48 8% |
| down | 229 | 0.05 | 0.00 | 11 | Se48 21%, Sb53 12%, Se52 11% |
| down | 230 | 0.28 | 0.00 | 14.6 | Se44 12%, Se40 10%, Sb55 10% |
| down | 231 | 0.78 | 0.00 | 2.1 | Se38 68%, Se44 5%, Se48 4% |

VASP's potentials at the atoms were these, in eV.

```
       1 -92.8596       2 -92.8300       3 -92.8188       4 -92.8487       5 -97.3202
       6 -97.3262       7 -97.1763       8 -97.2544       9 -97.4243      10 -97.1945
      11 -97.2662      12 -97.2289      13 -97.1901      14 -97.2784      15 -97.4367
      16 -97.1712      17 -42.9001      18 -42.9213      19 -42.7049      20 -42.9209
      21 -42.7995      22 -42.8738      23 -42.8365      24 -42.6245      25 -42.9360
      26 -42.7881      27 -42.8799      28 -42.8322      29 -42.7176      30 -42.8462
      31 -42.7830      32 -42.8992      33 -42.8658      34 -42.7242      35 -42.9202
      36 -42.7936      37 -60.5307      38 -60.6374      39 -60.6498      40 -61.2543
      41 -60.6357      42 -60.6246      43 -60.6403      44 -60.6467      45 -60.7647
      46 -60.5681      47 -60.6406      48 -60.8580      49 -60.6100      50 -60.7081
      51 -60.6578      52 -61.2682      53 -97.0330      54 -97.0230      55 -97.1866
```

The point-charge model gives +0.178 eV for the images. Beyond 5.04 Å the 36 far atoms' potentials differ from the model's by +0.370 V, with a scatter of 0.112 V. So E_corr = 0.178 − (+1)(0.370) = −0.193 eV.

E_defect − E_perfect = −623.2169 − (−650.7006) = 27.484 eV.

With the second sampling of k the same atoms gave this.

```
   1 F= -.62256093E+03 E0= -.62256093E+03  d E =-.471324E-13  mag=     2.0000
```

There the difference is −622.5609 − (−650.4129) = 27.852 eV. The error bar is √(0.368² + 0.112² + 0.000²), which is rounded to 0.39 eV.

Against the pure elements, with E_F = 0, E_f = 27.484 + (−0.193) + (−25.542) + (+1)(1.203) = 2.95 ± 0.39 eV. It becomes 2.95 + (−0.69) = 2.26 eV when Cl-rich and 2.95 + (0.04) = 2.99 eV when Cl-poor. The first start shown for this charge has a formation energy lower by 1.369 eV, and that one counts.

##### Charge 0

VASP printed this energy after each step of the relaxation, in eV, and then these last iterations.

```
   1 F= -.62155419E+03 E0= -.62155419E+03  d E =-.427234E-10  mag=     0.9997
   1 F= -.62172306E+03 E0= -.62172306E+03  d E =-.621723E+03  mag=     1.0000
   2 F= -.62183901E+03 E0= -.62183901E+03  d E =-.621839E+03  mag=     1.0000
   3 F= -.62187685E+03 E0= -.62187685E+03  d E =-.621877E+03  mag=     1.0000
   4 F= -.62189533E+03 E0= -.62189533E+03  d E =-.621895E+03  mag=     1.0000
   5 F= -.62190088E+03 E0= -.62190088E+03  d E =-.621901E+03  mag=     1.0000
   6 F= -.62190447E+03 E0= -.62190447E+03  d E =-.621904E+03  mag=     1.0000
   7 F= -.62191015E+03 E0= -.62191015E+03  d E =-.621910E+03  mag=     1.0000
   8 F= -.62193106E+03 E0= -.62193106E+03  d E =-.621931E+03  mag=     1.0000
   9 F= -.62196304E+03 E0= -.62196304E+03  d E =-.621963E+03  mag=     1.0000
  10 F= -.62191631E+03 E0= -.62191631E+03  d E =-.621916E+03  mag=     1.0000
  11 F= -.62201510E+03 E0= -.62201510E+03  d E =-.622015E+03  mag=     1.0000
  12 F= -.62208066E+03 E0= -.62208066E+03  d E =-.622081E+03  mag=     1.0000
  13 F= -.62214158E+03 E0= -.62214158E+03  d E =-.622142E+03  mag=     1.0000
  14 F= -.62220211E+03 E0= -.62220211E+03  d E =-.622202E+03  mag=     1.0000
  15 F= -.62232351E+03 E0= -.62232351E+03  d E =-.622324E+03  mag=     1.0000
  16 F= -.62231173E+03 E0= -.62231173E+03  d E =-.622312E+03  mag=     1.0000
  17 F= -.62241257E+03 E0= -.62241257E+03  d E =-.622413E+03  mag=     1.0000
  18 F= -.62242184E+03 E0= -.62242184E+03  d E =-.622422E+03  mag=     1.0000
  19 F= -.62244521E+03 E0= -.62244521E+03  d E =-.622445E+03  mag=     1.0000
  20 F= -.62244833E+03 E0= -.62244833E+03  d E =-.622448E+03  mag=     1.0000
  21 F= -.62245148E+03 E0= -.62245148E+03  d E =-.622451E+03  mag=     1.0000
   1 F= -.62245231E+03 E0= -.62245231E+03  d E =-.575555E-16  mag=     1.0000

       N       E                     dE             d eps       ncg     rms          rms(c)
...
DAV:   4    -0.622453323321E+03   -0.50971E-03   -0.74787E-02  1456   0.109E+00    0.479E-01
DAV:   5    -0.622453505438E+03   -0.18212E-03   -0.10038E-02  1168   0.406E-01    0.366E-01
DAV:   6    -0.622452874826E+03    0.63061E-03   -0.10365E-03  1216   0.283E-01    0.195E-01
DAV:   7    -0.622452279513E+03    0.59531E-03   -0.17499E-03  1224   0.353E-01    0.867E-02
DAV:   8    -0.622452315337E+03   -0.35824E-04   -0.16339E-03  1032   0.150E-01    0.110E-01
DAV:   9    -0.622452313221E+03    0.21159E-05   -0.52610E-04   816   0.916E-02
   1 F= -.62245231E+03 E0= -.62245231E+03  d E =-.575555E-16  mag=     1.0000

  free  energy   TOTEN  =      -622.45231322 eV
  energy  without entropy=     -622.45231322  energy(sigma->0) =     -622.45231322
```

It has 3 holes more than the nominal charges would give. It started from PET-MAD's structure, with the bonds round one or two ions bent to hold the extra charge, slightly shaken. In 23 steps F fell by 0.90 eV, E0 ended at −622.4523 eV, and the largest force ended at 0.025 eV/Å. The cell's moment is 1.00 μB. The relaxation and the second sampling of k took 52 min of wall time on 16 CPU cores.

Its atoms are S 1 to 4, Cl 5 to 16, Zn 17 to 36, Se 37 to 52 and Sb 53 to 55. These are the relaxed atoms nearest to the defect, and any others that moved far or hold much spin, with the moments that VASP found in their spheres.

| Atom | From the defect (Å) | Offset x, y, z (Å) | Moved (Å) | Moment (μB) |
|---|---|---|---|---|
| Se48 | 0.97 | 0.61 −0.36 0.67 | 1.76 | 0.07 |
| Se38 | 2.46 | 0.12 1.71 1.76 | 0.23 | 0.00 |
| Se44 | 2.74 | −2.00 −1.24 1.40 | 0.11 | 0.23 |
| Se49 | 3.14 | −1.85 1.84 −1.75 | 0.26 | 0.01 |
| Sb53 | 3.25 | 3.25 0.08 −0.16 | 0.72 | 0.11 |
| Zn34 | 3.32 | −1.76 2.77 0.48 | 0.24 | 0.00 |
| Cl12 | 3.36 | 0.03 −1.20 −3.13 | 0.11 | 0.00 |
| Se37 | 3.45 | 2.10 2.18 −1.66 | 0.16 | 0.02 |
| Zn19 | 3.62 | 1.92 2.98 0.70 | 0.15 | 0.00 |
| Sb55 | 3.84 | −3.84 −0.04 −0.01 | 0.04 | −0.01 |
| Zn18 | 3.94 | 0.05 2.59 −2.96 | 0.18 | 0.00 |
| Zn24 | 4.05 | −2.01 −3.48 0.51 | 0.12 | 0.00 |
| Zn29 | 4.27 | 1.96 −3.75 0.60 | 0.29 | 0.00 |
| Se42 | 4.56 | 3.86 1.79 1.63 | 0.16 | 0.02 |
| Se52 | 5.60 | −2.02 5.10 1.12 | 0.32 | 0.09 |

These pairs are much closer than any of their kind in the perfect crystal: Se–Se at 2.39 Å and Se–Se at 2.85 Å.

VASP's levels round the last filled one were these, in eV.

```
 spin component 1
 k-point     1 :       0.2300    0.2700    0.5000
  band No.  band energies     occupation
    225       0.4930      1.00000
    226       0.6521      1.00000
    227       0.8085      1.00000
    228       0.9316      1.00000
    229       1.0983      1.00000
    230       1.2581      1.00000
    231       3.0175      0.00000
    232       3.5840      0.00000
    233       3.8527      0.00000
    234       4.0485      0.00000
    235       4.1652      0.00000
    236       4.2821      0.00000
 spin component 2
 k-point     1 :       0.2300    0.2700    0.5000
  band No.  band energies     occupation
    224       0.5088      1.00000
    225       0.5841      1.00000
    226       0.6970      1.00000
    227       0.8591      1.00000
    228       0.9981      1.00000
    229       1.1907      1.00000
    230       1.7209      0.00000
    231       3.1267      0.00000
    232       3.6322      0.00000
    233       3.8953      0.00000
    234       4.0822      0.00000
    235       4.1914      0.00000
```

The mean potential at the atoms differs from the perfect cell's so that +0.294 eV is added to each, and the perfect cell's highest filled level, 1.482 eV, is taken away. The shares are from VASP's projections on the atoms.

| Spin | Band | Level (eV) | Filling | Atoms spanned | Largest shares |
|---|---|---|---|---|---|
| up | 230 | 0.07 | 1.00 | 11.6 | Se52 17%, Se44 13%, Se48 12% |
| up | 231 | 1.83 | 0.00 | 7.8 | Sb53 24%, Se48 18%, Se38 15% |
| up | 232 | 2.40 | 0.00 | 9 | Sb53 19%, Se48 19%, Se38 18% |
| down | 229 | 0.00 | 1.00 | 10.6 | Se48 23%, Se44 10%, Se38 9% |
| down | 230 | 0.53 | 0.00 | 6.4 | Se44 30%, Sb53 17%, Se48 13% |
| down | 231 | 1.94 | 0.00 | 8.3 | Sb53 20%, Se48 18%, Se38 17% |
| down | 232 | 2.44 | 0.00 | 10.1 | Sb53 20%, Se48 15%, Se38 14% |

E_defect − E_perfect = −622.4523 − (−650.7006) = 28.248 eV.

With the second sampling of k the same atoms gave this.

```
   1 F= -.62205386E+03 E0= -.62205386E+03  d E =-.208730E-15  mag=     1.0000
```

There the difference is −622.0539 − (−650.4129) = 28.359 eV. The error bar is √(0.111² + 0.001²), which is rounded to 0.11 eV.

Against the pure elements, with E_F = 0, E_f = 28.248 + (−25.542) = 2.71 ± 0.11 eV. It becomes 2.71 + (−0.69) = 2.02 eV when Cl-rich and 2.71 + (0.04) = 2.74 eV when Cl-poor.

##### Charge −1, started with one Sb oxidised by two

VASP printed this energy after each step of the relaxation, in eV, and then these last iterations.

```
   1 F= -.61258299E+03 E0= -.61258262E+03  d E =-.747803E-03
   1 F= -.61592652E+03 E0= -.61592650E+03  d E =-.615927E+03
   2 F= -.61774871E+03 E0= -.61774868E+03  d E =-.617749E+03
   3 F= -.61885001E+03 E0= -.61884694E+03  d E =-.618850E+03
   4 F= -.61957284E+03 E0= -.61956409E+03  d E =-.619573E+03
   5 F= -.61987248E+03 E0= -.61986809E+03  d E =-.619872E+03
   6 F= -.62018290E+03 E0= -.62018290E+03  d E =-.620183E+03
   7 F= -.62042722E+03 E0= -.62042722E+03  d E =-.620427E+03
   8 F= -.62048196E+03 E0= -.62048196E+03  d E =-.620482E+03
   9 F= -.62062300E+03 E0= -.62062300E+03  d E =-.620623E+03
  10 F= -.62063527E+03 E0= -.62063527E+03  d E =-.620635E+03
  11 F= -.62038816E+03 E0= -.62038816E+03  d E =-.620388E+03
  12 F= -.62081451E+03 E0= -.62081451E+03  d E =-.620815E+03
  13 F= -.62084560E+03 E0= -.62084560E+03  d E =-.620846E+03
  14 F= -.62087075E+03 E0= -.62087075E+03  d E =-.620871E+03
  15 F= -.62087897E+03 E0= -.62087897E+03  d E =-.620879E+03
  16 F= -.62088909E+03 E0= -.62088909E+03  d E =-.620889E+03
  17 F= -.62089469E+03 E0= -.62089469E+03  d E =-.620895E+03
  18 F= -.62090460E+03 E0= -.62090460E+03  d E =-.620905E+03
  19 F= -.62091237E+03 E0= -.62091237E+03  d E =-.620912E+03
  20 F= -.62091915E+03 E0= -.62091915E+03  d E =-.620919E+03
  21 F= -.62092865E+03 E0= -.62092865E+03  d E =-.620929E+03
  22 F= -.62093457E+03 E0= -.62093457E+03  d E =-.620935E+03
  23 F= -.62093847E+03 E0= -.62093847E+03  d E =-.620938E+03
  24 F= -.62094170E+03 E0= -.62094170E+03  d E =-.620942E+03
  25 F= -.62094611E+03 E0= -.62094611E+03  d E =-.620946E+03
  26 F= -.62094871E+03 E0= -.62094871E+03  d E =-.620949E+03
   1 F= -.62095085E+03 E0= -.62095085E+03  d E =-.170539E-17

       N       E                     dE             d eps       ncg     rms          rms(c)
...
DAV:   3    -0.620949271044E+03    0.39142E-01   -0.14251E-01   560   0.106E+00    0.579E-01
DAV:   4    -0.620950908600E+03   -0.16376E-02   -0.95947E-02   592   0.790E-01    0.317E-01
DAV:   5    -0.620951183147E+03   -0.27455E-03   -0.13205E-02   552   0.571E-01    0.350E-01
DAV:   6    -0.620950904345E+03    0.27880E-03   -0.18985E-03   560   0.238E-01    0.190E-01
DAV:   7    -0.620950789292E+03    0.11505E-03   -0.11496E-03   544   0.162E-01    0.748E-02
DAV:   8    -0.620950854585E+03   -0.65293E-04   -0.65093E-04   408   0.114E-01
   1 F= -.62095085E+03 E0= -.62095085E+03  d E =-.170539E-17

  free  energy   TOTEN  =      -620.95085458 eV
  energy  without entropy=     -620.95085458  energy(sigma->0) =     -620.95085458
```

It has 2 holes more than the nominal charges would give. It started from the atoms of charge −2, with that cation's neighbours drawn in. In 28 steps F fell by 8.37 eV, E0 ended at −620.9508 eV, and the largest force ended at 0.045 eV/Å. Its electrons are even in number, and this run had no unpaired spins. The relaxation and the second sampling of k took 21 min of wall time on 16 CPU cores.

Its atoms are S 1 to 4, Cl 5 to 16, Zn 17 to 36, Se 37 to 52 and Sb 53 to 55. These are the relaxed atoms nearest to the defect, and any others that moved far.

| Atom | From the defect (Å) | Offset x, y, z (Å) | Moved (Å) |
|---|---|---|---|
| Se48 | 1.24 | 0.91 −0.58 0.62 | 1.49 |
| Se38 | 2.26 | 0.15 1.42 1.75 | 0.50 |
| Se44 | 2.90 | −2.11 −1.34 1.48 | 0.24 |
| Se49 | 3.11 | −1.90 1.76 −1.73 | 0.33 |
| Zn34 | 3.17 | −1.77 2.57 0.55 | 0.39 |
| Sb53 | 3.31 | 3.30 0.05 −0.24 | 0.70 |
| Cl12 | 3.33 | 0.04 −1.16 −3.12 | 0.14 |
| Se37 | 3.44 | 2.08 2.25 −1.57 | 0.21 |
| Zn19 | 3.55 | 1.91 2.85 0.90 | 0.27 |
| Zn18 | 3.85 | 0.01 2.59 −2.85 | 0.17 |
| Sb55 | 3.96 | −3.95 −0.24 0.20 | 0.28 |
| Zn24 | 4.14 | −2.04 −3.55 0.59 | 0.15 |
| Zn29 | 4.26 | 1.92 −3.73 0.74 | 0.28 |
| Zn28 | 4.47 | 0.01 −3.47 −2.81 | 0.17 |
| Se52 | 5.43 | −2.01 4.89 1.25 | 0.39 |

These pairs are much closer than any of their kind in the perfect crystal: Se–Se at 2.42 Å.

VASP's levels round the last filled one were these, in eV.

```
 k-point     1 :       0.2300    0.2700    0.5000
  band No.  band energies     occupation
    225       0.6713      2.00000
    226       0.8059      2.00000
    227       0.9942      2.00000
    228       1.1320      2.00000
    229       1.2646      2.00000
    230       1.4727      2.00000
    231       3.1065      0.00000
    232       3.7955      0.00000
    233       4.1292      0.00000
    234       4.1853      0.00000
    235       4.2709      0.00000
    236       4.4487      0.00000
```

The mean potential at the atoms differs from the perfect cell's so that +0.283 eV is added to each, and the perfect cell's highest filled level, 1.482 eV, is taken away. The shares are from VASP's projections on the atoms.

| Band | Level (eV) | Filling | Atoms spanned | Largest shares |
|---|---|---|---|---|
| 230 | 0.27 | 1.00 | 5.4 | Se44 38%, Se52 12%, Sb53 9% |
| 231 | 1.91 | 0.00 | 6.6 | Se38 26%, Se48 22%, Sb53 14% |

VASP's potentials at the atoms were these, in eV.

```
       1 -92.9889       2 -93.0236       3 -93.0690       4 -93.0160       5 -97.5239
       6 -97.2341       7 -97.4867       8 -97.4703       9 -97.3004      10 -97.5181
      11 -97.5274      12 -97.2128      13 -97.5051      14 -97.5303      15 -97.2964
      16 -97.4834      17 -43.1738      18 -42.7598      19 -42.5847      20 -43.0881
      21 -43.0489      22 -43.1917      23 -42.7266      24 -42.2451      25 -43.0691
      26 -43.0631      27 -43.1908      28 -42.6076      29 -42.7622      30 -43.0506
      31 -43.0487      32 -43.1920      33 -42.6122      34 -42.3631      35 -43.1003
      36 -43.0568      37 -60.5217      38 -60.7319      39 -60.7885      40 -60.7089
      41 -60.0405      42 -60.2673      43 -60.8134      44 -59.7484      45 -60.0659
      46 -60.3489      47 -60.7743      48 -60.8613      49 -59.9741      50 -60.3051
      51 -60.7378      52 -60.0883      53 -96.4348      54 -96.3368      55 -96.2015
```

The point-charge model gives +0.178 eV for the images. Beyond 5.04 Å the 36 far atoms' potentials differ from the model's by +0.232 V, with a scatter of 0.134 V. So E_corr = 0.178 − (−1)(0.232) = +0.410 eV.

E_defect − E_perfect = −620.9508 − (−650.7006) = 29.750 eV.

With the second sampling of k the same atoms gave this.

```
   1 F= -.62059080E+03 E0= -.62059080E+03  d E =-.153955E-17
```

There the difference is −620.5908 − (−650.4129) = 29.822 eV. The error bar is √(0.072² + 0.134² + 0.003²), which is rounded to 0.15 eV.

Against the pure elements, with E_F = 0, E_f = 29.750 + (0.410) + (−25.542) + (−1)(1.203) = 3.41 ± 0.15 eV. It becomes 3.41 + (−0.69) = 2.72 eV when Cl-rich and 3.41 + (0.04) = 3.45 eV when Cl-poor.

##### Charge −1, another start

VASP printed this energy after each step of the relaxation, in eV, and then these last iterations.

```
   1 F= -.61982883E+03 E0= -.61982883E+03  d E =-.437560E-16  mag=     2.0000
   1 F= -.62051861E+03 E0= -.62051861E+03  d E =-.620519E+03  mag=    -0.0001
   2 F= -.62056348E+03 E0= -.62056348E+03  d E =-.620563E+03  mag=     0.0001
   3 F= -.62061091E+03 E0= -.62061091E+03  d E =-.620611E+03  mag=    -0.0000
   4 F= -.62060697E+03 E0= -.62060697E+03  d E =-.620607E+03  mag=    -0.0000
   5 F= -.62062784E+03 E0= -.62062784E+03  d E =-.620628E+03  mag=    -0.0000
   6 F= -.62063002E+03 E0= -.62063002E+03  d E =-.620630E+03  mag=    -0.0001
   7 F= -.62063238E+03 E0= -.62063238E+03  d E =-.620632E+03  mag=    -0.0001
   8 F= -.62063371E+03 E0= -.62063371E+03  d E =-.620634E+03  mag=    -0.0001
   9 F= -.62063498E+03 E0= -.62063498E+03  d E =-.620635E+03  mag=     0.0002
   1 F= -.62063608E+03 E0= -.62063608E+03  d E =-.477429E-08  mag=     0.0000
   1 F= -.62060552E+03 E0= -.62060552E+03  d E =-.339028E-11  mag=    -0.0000
   1 F= -.62063697E+03 E0= -.62063697E+03  d E =-.105955E-08  mag=     0.0000

       N       E                     dE             d eps       ncg     rms          rms(c)
...
DAV:   8    -0.620639336198E+03    0.23923E-03   -0.57893E-02  1048   0.999E-01    0.440E-01
DAV:   9    -0.620638478937E+03    0.85726E-03   -0.12261E-02  1216   0.579E-01    0.301E-01
DAV:  10    -0.620637427555E+03    0.10514E-02   -0.32492E-03  1408   0.623E-01    0.138E-01
DAV:  11    -0.620636872255E+03    0.55530E-03   -0.30996E-03  1360   0.356E-01    0.855E-02
DAV:  12    -0.620637005495E+03   -0.13324E-03   -0.33669E-03  1200   0.265E-01    0.113E-01
DAV:  13    -0.620636969451E+03    0.36043E-04   -0.42731E-04   824   0.812E-02
   1 F= -.62063697E+03 E0= -.62063697E+03  d E =-.105955E-08  mag=     0.0000

  free  energy   TOTEN  =      -620.63696945 eV
  energy  without entropy=     -620.63696945  energy(sigma->0) =     -620.63696945
```

It started from the perfect crystal's positions, with the bonds round one or two ions bent to hold the extra charge, slightly shaken. In 13 steps F fell by 0.81 eV, E0 ended at −620.6370 eV, and the largest force ended at 0.042 eV/Å. The cell's moment is 0.00 μB. The relaxation and the second sampling of k took 25 min of wall time on 16 CPU cores.

Its atoms are S 1 to 4, Cl 5 to 16, Zn 17 to 36, Se 37 to 52 and Sb 53 to 55. These are the relaxed atoms nearest to the defect, and any others that moved far or hold much spin, with the moments that VASP found in their spheres.

| Atom | From the defect (Å) | Offset x, y, z (Å) | Moved (Å) | Moment (μB) |
|---|---|---|---|---|
| Se44 | 2.27 | −1.73 −1.06 1.02 | 0.46 | −0.07 |
| Se48 | 2.43 | 1.79 −1.08 1.24 | 0.25 | 0.01 |
| Se38 | 2.57 | 0.00 1.83 1.81 | 0.14 | 0.44 |
| Se37 | 3.26 | 1.94 2.01 −1.69 | 0.10 | −0.02 |
| Se49 | 3.29 | −1.97 2.01 −1.71 | 0.10 | −0.03 |
| Cl12 | 3.34 | 0.00 −1.21 −3.11 | 0.10 | −0.01 |
| Zn34 | 3.40 | −1.85 2.79 0.61 | 0.19 | 0.00 |
| Zn19 | 3.41 | 1.86 2.80 0.61 | 0.18 | 0.00 |
| Sb53 | 3.77 | 3.77 −0.08 0.02 | 0.17 | −0.01 |
| Sb55 | 3.79 | −3.79 −0.04 0.00 | 0.12 | −0.05 |
| Zn29 | 3.93 | 1.95 −3.37 0.57 | 0.08 | 0.00 |
| Zn18 | 3.95 | −0.01 2.69 −2.90 | 0.10 | −0.01 |
| Zn24 | 3.98 | −1.96 −3.42 0.58 | 0.03 | 0.00 |
| Zn28 | 4.54 | 0.00 −3.52 −2.86 | 0.10 | 0.00 |

VASP's levels round the last filled one were these, in eV.

```
 spin component 1
 k-point     1 :       0.2300    0.2700    0.5000
  band No.  band energies     occupation
    225       0.6771      1.00000
    226       0.7443      1.00000
    227       0.8499      1.00000
    228       1.1754      1.00000
    229       1.2740      1.00000
    230       1.2779      1.00000
    231       1.5070      0.00000
    232       4.0567      0.00000
    233       4.1071      0.00000
    234       4.1845      0.00000
    235       4.2968      0.00000
    236       4.5081      0.00000
 spin component 2
 k-point     1 :       0.2300    0.2700    0.5000
  band No.  band energies     occupation
    225       0.6937      1.00000
    226       0.7506      1.00000
    227       0.9674      1.00000
    228       1.1353      1.00000
    229       1.2525      1.00000
    230       1.3461      1.00000
    231       2.1492      0.00000
    232       4.0265      0.00000
    233       4.0940      0.00000
    234       4.1513      0.00000
    235       4.2672      0.00000
    236       4.4878      0.00000
```

The mean potential at the atoms differs from the perfect cell's so that +0.300 eV is added to each, and the perfect cell's highest filled level, 1.482 eV, is taken away. The shares are from VASP's projections on the atoms.

| Spin | Band | Level (eV) | Filling | Atoms spanned | Largest shares |
|---|---|---|---|---|---|
| up | 230 | 0.10 | 1.00 | 5.8 | Se48 37%, Se44 11%, Se52 10% |
| up | 231 | 0.33 | 0.00 | 15.1 | Se44 14%, Se40 9%, Sb55 9% |
| down | 230 | 0.16 | 1.00 | 15.8 | Se48 15%, Se44 9%, Se45 7% |
| down | 231 | 0.97 | 0.00 | 2.4 | Se38 63%, Se48 7%, Se44 5% |

The orbital that holds the hole, or part of it, spans 15.1 atoms and lies near the valence band's edge, so the hole has gone to the band. Another start for this charge left no carrier in a band, and that one counts as the defect's own state. Its cell's energy is 0.31 eV lower than this.

##### Charge −1, another start, from the atoms of charge −2

VASP printed this energy after each step of the relaxation, in eV, and then these last iterations.

```
   1 F= -.62044355E+03 E0= -.62044354E+03  d E =-.210034E-05
   1 F= -.62049627E+03 E0= -.62049627E+03  d E =-.620496E+03
   2 F= -.62057609E+03 E0= -.62057609E+03  d E =-.620576E+03
   3 F= -.62058710E+03 E0= -.62058710E+03  d E =-.620587E+03
   4 F= -.62059415E+03 E0= -.62059415E+03  d E =-.620594E+03
   5 F= -.62059559E+03 E0= -.62059559E+03  d E =-.620596E+03
   1 F= -.62059706E+03 E0= -.62059706E+03  d E =-.160560E-11

       N       E                     dE             d eps       ncg     rms          rms(c)
...
DAV:   2    -0.620638422107E+03    0.99681E-01   -0.50873E-01   492   0.366E+00    0.154E+00
DAV:   3    -0.620594606262E+03    0.43816E-01   -0.18008E-01   512   0.119E+00    0.479E-01
DAV:   4    -0.620596796763E+03   -0.21905E-02   -0.64033E-02   592   0.950E-01    0.436E-01
DAV:   5    -0.620597247228E+03   -0.45046E-03   -0.73043E-03   552   0.428E-01    0.327E-01
DAV:   6    -0.620597134131E+03    0.11310E-03   -0.11659E-03   528   0.219E-01    0.187E-01
DAV:   7    -0.620597058562E+03    0.75569E-04   -0.10982E-03   504   0.113E-01
   1 F= -.62059706E+03 E0= -.62059706E+03  d E =-.160560E-11

  free  energy   TOTEN  =      -620.59705856 eV
  energy  without entropy=     -620.59705856  energy(sigma->0) =     -620.59705856
```

It has 2 holes more than the nominal charges would give. It started from an earlier relaxed structure of charge −2, whose atoms had ended in other places. In 7 steps F fell by 0.15 eV, E0 ended at −620.5971 eV, and the largest force ended at 0.029 eV/Å. Its electrons are even in number, and this run had no unpaired spins. The relaxation and the second sampling of k took 8 min of wall time on 16 CPU cores.

Its atoms are S 1 to 4, Cl 5 to 16, Zn 17 to 36, Se 37 to 52 and Sb 53 to 55. These are the relaxed atoms nearest to the defect, and any others that moved far.

| Atom | From the defect (Å) | Offset x, y, z (Å) | Moved (Å) |
|---|---|---|---|
| Se38 | 2.32 | 0.02 1.56 1.71 | 0.38 |
| Se48 | 2.51 | 1.84 −1.05 1.34 | 0.17 |
| Se44 | 2.53 | −1.87 −1.06 1.33 | 0.15 |
| Se37 | 3.29 | 1.96 2.02 −1.72 | 0.10 |
| Se49 | 3.30 | −1.97 2.01 −1.73 | 0.11 |
| Zn34 | 3.31 | −1.84 2.68 0.60 | 0.29 |
| Cl12 | 3.33 | −0.01 −1.16 −3.12 | 0.11 |
| Zn19 | 3.35 | 1.86 2.72 0.60 | 0.26 |
| Sb53 | 3.85 | 3.84 −0.11 0.03 | 0.15 |
| Sb55 | 3.87 | −3.86 −0.12 0.02 | 0.14 |
| Zn29 | 3.88 | 1.87 −3.36 0.51 | 0.15 |
| Zn24 | 3.90 | −1.90 −3.36 0.51 | 0.12 |
| Zn18 | 3.97 | 0.00 2.72 −2.89 | 0.08 |
| Zn28 | 4.54 | −0.01 −3.48 −2.91 | 0.11 |

VASP's levels round the last filled one were these, in eV.

```
 k-point     1 :       0.2300    0.2700    0.5000
  band No.  band energies     occupation
    225       0.6587      2.00000
    226       0.7030      2.00000
    227       0.8031      2.00000
    228       1.0173      2.00000
    229       1.1003      2.00000
    230       1.2466      2.00000
    231       1.5220      0.00000
    232       3.9716      0.00000
    233       4.0431      0.00000
    234       4.1012      0.00000
    235       4.1181      0.00000
    236       4.3613      0.00000
```

The mean potential at the atoms differs from the perfect cell's so that +0.292 eV is added to each, and the perfect cell's highest filled level, 1.482 eV, is taken away. The shares are from VASP's projections on the atoms.

| Band | Level (eV) | Filling | Atoms spanned | Largest shares |
|---|---|---|---|---|
| 230 | 0.06 | 1.00 | 16.7 | Se44 13%, Se48 9%, Se38 8% |
| 231 | 0.33 | 0.00 | 5.6 | Se38 36%, Se48 15%, Se44 12% |

VASP's potentials at the atoms were these, in eV.

```
       1 -93.0092       2 -93.0037       3 -93.0087       4 -93.0210       5 -97.5461
       6 -97.2504       7 -97.4675       8 -97.4993       9 -97.2546      10 -97.4875
      11 -97.5175      12 -97.2081      13 -97.4721      14 -97.5157      15 -97.2618
      16 -97.4640      17 -43.1821      18 -42.5933      19 -42.5050      20 -43.0784
      21 -43.0260      22 -43.1704      23 -42.5914      24 -42.4869      25 -43.0534
      26 -43.0297      27 -43.1764      28 -42.5864      29 -42.5405      30 -43.0364
      31 -43.0258      32 -43.1918      33 -42.5918      34 -42.5127      35 -43.0593
      36 -43.0270      37 -60.0044      38 -60.6130      39 -60.7350      40 -60.8758
      41 -60.0619      42 -60.3723      43 -60.7392      44 -60.3072      45 -60.0685
      46 -60.4232      47 -60.7539      48 -60.4778      49 -59.9807      50 -60.4197
      51 -60.7349      52 -60.8811      53 -96.4400      54 -96.6153      55 -96.3955
```

The point-charge model gives +0.178 eV for the images. Beyond 5.04 Å the 35 far atoms' potentials differ from the model's by +0.249 V, with a scatter of 0.033 V. So E_corr = 0.178 − (−1)(0.249) = +0.427 eV.

E_defect − E_perfect = −620.5971 − (−650.7006) = 30.104 eV.

With the second sampling of k the same atoms gave this.

```
   1 F= -.62002758E+03 E0= -.62002753E+03  d E =-.114673E-03
```

There the difference is −620.0275 − (−650.4129) = 30.385 eV. The error bar is √(0.282² + 0.033² + 0.003²), which is rounded to 0.29 eV.

Against the pure elements, with E_F = 0, E_f = 30.104 + (0.427) + (−25.542) + (−1)(1.203) = 3.79 ± 0.29 eV. It becomes 3.79 + (−0.69) = 3.10 eV when Cl-rich and 3.79 + (0.04) = 3.82 eV when Cl-poor. The first start shown for this charge has a formation energy lower by 0.371 eV, and that one counts.

##### Charge −2, from the atoms of charge −1

VASP printed this energy after each step of the relaxation, in eV, and then these last iterations.

```
   1 F= -.61770775E+03 E0= -.61770775E+03  d E =-.278492E-11  mag=     1.0000
   1 F= -.61829437E+03 E0= -.61829437E+03  d E =-.618294E+03  mag=     1.0000
   2 F= -.61863846E+03 E0= -.61863846E+03  d E =-.618638E+03  mag=     1.0000
   3 F= -.61886227E+03 E0= -.61886227E+03  d E =-.618862E+03  mag=     1.0000
   4 F= -.61902556E+03 E0= -.61902556E+03  d E =-.619026E+03  mag=     1.0000
   5 F= -.61909696E+03 E0= -.61909696E+03  d E =-.619097E+03  mag=     1.0000
   6 F= -.61907694E+03 E0= -.61907694E+03  d E =-.619077E+03  mag=     1.0000
   7 F= -.61916166E+03 E0= -.61916166E+03  d E =-.619162E+03  mag=     1.0000
   8 F= -.61916729E+03 E0= -.61916729E+03  d E =-.619167E+03  mag=     1.0000
   9 F= -.61917991E+03 E0= -.61917991E+03  d E =-.619180E+03  mag=     1.0000
  10 F= -.61918253E+03 E0= -.61918253E+03  d E =-.619183E+03  mag=     1.0000
  11 F= -.61918612E+03 E0= -.61918612E+03  d E =-.619186E+03  mag=     1.0000
  12 F= -.61918730E+03 E0= -.61918730E+03  d E =-.619187E+03  mag=     1.0000
  13 F= -.61918801E+03 E0= -.61918801E+03  d E =-.619188E+03  mag=     1.0000
  14 F= -.61918833E+03 E0= -.61918833E+03  d E =-.619188E+03  mag=     1.0000
   1 F= -.61918853E+03 E0= -.61918853E+03  d E =-.275608E-25  mag=     1.0000

       N       E                     dE             d eps       ncg     rms          rms(c)
DAV:   1    -0.619207957070E+03   -0.61921E+03   -0.78027E-01   984   0.197E+00    0.128E+00
DAV:   2    -0.619193980863E+03    0.13976E-01   -0.61811E-02   976   0.111E+00    0.421E-01
DAV:   3    -0.619188350188E+03    0.56307E-02   -0.22477E-02  1032   0.339E-01    0.164E-01
DAV:   4    -0.619188481626E+03   -0.13144E-03   -0.79131E-03  1168   0.290E-01    0.115E-01
DAV:   5    -0.619188528688E+03   -0.47062E-04   -0.88980E-04  1000   0.112E-01
   1 F= -.61918853E+03 E0= -.61918853E+03  d E =-.275608E-25  mag=     1.0000

  free  energy   TOTEN  =      -619.18852869 eV
  energy  without entropy=     -619.18852869  energy(sigma->0) =     -619.18852869
```

It has 1 hole more than the nominal charges would give. It started from an earlier relaxed structure of charge −1, whose atoms had ended in other places. In 16 steps F fell by 1.48 eV, E0 ended at −619.1885 eV, and the largest force ended at 0.024 eV/Å. The cell's moment is 1.00 μB. The relaxation and the second sampling of k took 24 min of wall time on 16 CPU cores.

Its atoms are S 1 to 4, Cl 5 to 16, Zn 17 to 36, Se 37 to 52 and Sb 53 to 55. These are the relaxed atoms nearest to the defect, and any others that moved far or hold much spin, with the moments that VASP found in their spheres.

| Atom | From the defect (Å) | Offset x, y, z (Å) | Moved (Å) | Moment (μB) |
|---|---|---|---|---|
| Se38 | 2.52 | −0.02 1.72 1.85 | 0.23 | 0.43 |
| Se48 | 2.53 | 1.80 −1.21 1.30 | 0.22 | 0.05 |
| Se44 | 2.57 | −1.84 −1.21 1.33 | 0.18 | 0.04 |
| Se37 | 3.27 | 1.94 2.01 −1.68 | 0.09 | 0.00 |
| Se49 | 3.28 | −1.97 2.00 −1.70 | 0.11 | 0.00 |
| Zn19 | 3.31 | 1.84 2.66 0.67 | 0.29 | 0.00 |
| Zn34 | 3.32 | −1.89 2.65 0.65 | 0.29 | 0.00 |
| Cl12 | 3.32 | 0.00 −1.17 −3.11 | 0.12 | 0.00 |
| Sb53 | 3.81 | 3.80 −0.24 0.12 | 0.27 | 0.00 |
| Sb55 | 3.84 | −3.83 −0.25 0.12 | 0.27 | 0.00 |
| Zn18 | 3.92 | −0.01 2.72 −2.83 | 0.08 | 0.00 |
| Zn29 | 4.02 | 1.93 −3.48 0.55 | 0.09 | 0.01 |
| Zn24 | 4.05 | −1.97 −3.49 0.60 | 0.05 | 0.01 |
| Zn28 | 4.49 | −0.01 −3.50 −2.82 | 0.13 | 0.00 |

VASP's levels round the last filled one were these, in eV.

```
 spin component 1
 k-point     1 :       0.2300    0.2700    0.5000
  band No.  band energies     occupation
    226       0.8006      1.00000
    227       0.9099      1.00000
    228       1.2247      1.00000
    229       1.3318      1.00000
    230       1.3529      1.00000
    231       1.4580      1.00000
    232       4.0577      0.00000
    233       4.1429      0.00000
    234       4.2320      0.00000
    235       4.3029      0.00000
    236       4.5545      0.00000
    237       4.5905      0.00000
 spin component 2
 k-point     1 :       0.2300    0.2700    0.5000
  band No.  band energies     occupation
    225       0.8249      1.00000
    226       0.8535      1.00000
    227       1.0905      1.00000
    228       1.2509      1.00000
    229       1.3873      1.00000
    230       1.4480      1.00000
    231       2.2819      0.00000
    232       4.0671      0.00000
    233       4.1578      0.00000
    234       4.2410      0.00000
    235       4.3162      0.00000
    236       4.5686      0.00000
```

The mean potential at the atoms differs from the perfect cell's so that +0.279 eV is added to each, and the perfect cell's highest filled level, 1.482 eV, is taken away. The shares are from VASP's projections on the atoms.

| Spin | Band | Level (eV) | Filling | Atoms spanned | Largest shares |
|---|---|---|---|---|---|
| up | 229 | 0.13 | 1.00 | 7 | Se44 31%, Se48 14%, Se40 10% |
| up | 230 | 0.15 | 1.00 | 8.2 | Se48 27%, Se44 13%, Se38 11% |
| up | 231 | 0.26 | 1.00 | 14.5 | Se38 12%, Se44 11%, Se48 11% |
| up | 232 | 2.86 | 0.00 | 40.3 | Sb54 5%, Zn22 4%, Zn27 4% |
| down | 229 | 0.18 | 1.00 | 7.2 | Se48 28%, Se44 20%, Se52 8% |
| down | 230 | 0.25 | 1.00 | 12.2 | Se44 20%, Se48 11%, Se38 9% |
| down | 231 | 1.08 | 0.00 | 2.7 | Se38 60%, Se48 7%, Se44 6% |

VASP's potentials at the atoms were these, in eV.

```
       1 -93.1747       2 -93.1725       3 -93.1767       4 -93.1729       5 -97.6895
       6 -97.2950       7 -97.6617       8 -97.6671       9 -97.3042      10 -97.6709
      11 -97.6721      12 -97.2876      13 -97.6721      14 -97.6831      15 -97.3195
      16 -97.6653      17 -43.3788      18 -42.6115      19 -42.2810      20 -43.2322
      21 -43.2125      22 -43.3661      23 -42.5988      24 -42.1676      25 -43.2159
      26 -43.2085      27 -43.3663      28 -42.5686      29 -42.1732      30 -43.2058
      31 -43.2099      32 -43.3789      33 -42.5971      34 -42.2801      35 -43.2142
      36 -43.2146      37 -59.9215      38 -60.0591      39 -60.8710      40 -60.6276
      41 -59.9079      42 -60.0715      43 -60.8696      44 -59.7585      45 -59.9144
      46 -60.1558      47 -60.8683      48 -59.7857      49 -59.9092      50 -60.0534
      51 -60.8665      52 -60.6309      53 -96.1145      54 -96.4151      55 -96.0982
```

The point-charge model gives +0.711 eV for the images. Beyond 5.04 Å the 36 far atoms' potentials differ from the model's by +0.252 V, with a scatter of 0.076 V. So E_corr = 0.711 − (−2)(0.252) = +1.215 eV.

E_defect − E_perfect = −619.1885 − (−650.7006) = 31.512 eV.

With the second sampling of k the same atoms gave this.

```
   1 F= -.61873953E+03 E0= -.61873953E+03  d E =-.273563E-12  mag=     1.0000
```

There the difference is −618.7395 − (−650.4129) = 31.673 eV. The error bar is √(0.161² + 0.152² + 0.000²), which is rounded to 0.22 eV.

Against the pure elements, with E_F = 0, E_f = 31.512 + (1.215) + (−25.542) + (−2)(1.203) = 4.78 ± 0.22 eV. It becomes 4.78 + (−0.69) = 4.09 eV when Cl-rich and 4.78 + (0.04) = 4.82 eV when Cl-poor.

Another start ended at nearly the same energy, in 18 min of wall time on 16 CPU cores.

```
1 F= -.61918968E+03 E0= -.61918968E+03  d E =-.120484E-23  mag=     1.0000
```

##### Charge −3

VASP printed this energy after each step of the relaxation, in eV, and then these last iterations.

```
   1 F= -.61569440E+03 E0= -.61569440E+03  d E =-.117093E-25
   1 F= -.61648893E+03 E0= -.61648893E+03  d E =-.616489E+03
   2 F= -.61648626E+03 E0= -.61648626E+03  d E =-.616486E+03
   3 F= -.61673281E+03 E0= -.61673281E+03  d E =-.616733E+03
   4 F= -.61675231E+03 E0= -.61675231E+03  d E =-.616752E+03
   5 F= -.61679620E+03 E0= -.61679620E+03  d E =-.616796E+03
   6 F= -.61680644E+03 E0= -.61680644E+03  d E =-.616806E+03
   7 F= -.61682225E+03 E0= -.61682225E+03  d E =-.616822E+03
   8 F= -.61682940E+03 E0= -.61682940E+03  d E =-.616829E+03
   9 F= -.61683372E+03 E0= -.61683372E+03  d E =-.616834E+03
  10 F= -.61683701E+03 E0= -.61683701E+03  d E =-.616837E+03
  11 F= -.61684041E+03 E0= -.61684041E+03  d E =-.616840E+03
  12 F= -.61684395E+03 E0= -.61684395E+03  d E =-.616844E+03
  13 F= -.61684394E+03 E0= -.61684394E+03  d E =-.616844E+03
  14 F= -.61684573E+03 E0= -.61684573E+03  d E =-.616846E+03
   1 F= -.61684551E+03 E0= -.61684551E+03  d E =-.136339E-19

       N       E                     dE             d eps       ncg     rms          rms(c)
DAV:   1    -0.616936391922E+03   -0.61694E+03   -0.44293E+00   496   0.462E+00    0.387E+00
DAV:   2    -0.616870621125E+03    0.65771E-01   -0.27243E-01   496   0.228E+00    0.123E+00
DAV:   3    -0.616843609599E+03    0.27012E-01   -0.11536E-01   500   0.836E-01    0.349E-01
DAV:   4    -0.616845415794E+03   -0.18062E-02   -0.34595E-02   632   0.578E-01    0.385E-01
DAV:   5    -0.616845614713E+03   -0.19892E-03   -0.25088E-03   576   0.245E-01    0.265E-01
DAV:   6    -0.616845510250E+03    0.10446E-03   -0.34055E-04   336   0.124E-01
   1 F= -.61684551E+03 E0= -.61684551E+03  d E =-.136339E-19

  free  energy   TOTEN  =      -616.84551025 eV
  energy  without entropy=     -616.84551025  energy(sigma->0) =     -616.84551025
```

At this charge every ion could keep its nominal one. It started from the perfect crystal's positions, slightly shaken. In 16 steps F fell by 1.15 eV, E0 ended at −616.8455 eV, and the largest force ended at 0.027 eV/Å. Its electrons are even in number, and this run had no unpaired spins. The relaxation and the second sampling of k took 22 min of wall time on 16 CPU cores.

Its atoms are S 1 to 4, Cl 5 to 16, Zn 17 to 36, Se 37 to 52 and Sb 53 to 55. These are the relaxed atoms nearest to the defect, and any others that moved far.

| Atom | From the defect (Å) | Offset x, y, z (Å) | Moved (Å) |
|---|---|---|---|
| Se44 | 2.50 | −1.80 −1.27 1.18 | 0.32 |
| Se48 | 2.51 | 1.81 −1.27 1.18 | 0.32 |
| Se38 | 2.64 | 0.00 1.76 1.97 | 0.34 |
| Zn19 | 3.24 | 1.77 2.61 0.73 | 0.45 |
| Zn34 | 3.25 | −1.78 2.61 0.74 | 0.44 |
| Se37 | 3.32 | 1.94 2.09 −1.70 | 0.06 |
| Se49 | 3.33 | −1.95 2.11 −1.70 | 0.04 |
| Cl12 | 3.35 | 0.00 −1.15 −3.15 | 0.10 |
| Sb55 | 3.82 | −3.81 −0.27 0.07 | 0.34 |
| Sb53 | 3.84 | 3.82 −0.28 0.08 | 0.35 |
| Zn18 | 3.99 | 0.00 2.81 −2.83 | 0.10 |
| Zn29 | 4.10 | 1.99 −3.55 0.53 | 0.16 |
| Zn24 | 4.11 | −2.00 −3.55 0.52 | 0.17 |
| Zn28 | 4.48 | −0.01 −3.48 −2.83 | 0.13 |
| Sb54 | 6.13 | 0.00 6.12 0.14 | 0.35 |

VASP's levels round the last filled one were these, in eV.

```
 k-point     1 :       0.2300    0.2700    0.5000
  band No.  band energies     occupation
    226       1.1315      2.00000
    227       1.3494      2.00000
    228       1.4004      2.00000
    229       1.5550      2.00000
    230       1.6838      2.00000
    231       2.4962      2.00000
    232       3.9619      0.00000
    233       4.2457      0.00000
    234       4.3853      0.00000
    235       4.4630      0.00000
    236       4.6007      0.00000
    237       4.6798      0.00000
```

The mean potential at the atoms differs from the perfect cell's so that +0.280 eV is added to each, and the perfect cell's highest filled level, 1.482 eV, is taken away. The shares are from VASP's projections on the atoms.

| Band | Level (eV) | Filling | Atoms spanned | Largest shares |
|---|---|---|---|---|
| 227 | 0.15 | 1.00 | 12.8 | Se38 18%, Se44 11%, Se42 9% |
| 228 | 0.20 | 1.00 | 15 | Se38 14%, Se50 10%, Se44 9% |
| 229 | 0.35 | 1.00 | 7.6 | Se48 25%, Se44 21%, Se52 8% |
| 230 | 0.48 | 1.00 | 9.6 | Se38 23%, Se44 14%, Se48 13% |
| 231 | 1.29 | 1.00 | 2.4 | Se38 64%, Se48 5%, Se44 4% |
| 232 | 2.76 | 0.00 | 37.6 | Zn27 4%, Zn22 4%, Zn20 4% |

VASP's potentials at the atoms were these, in eV.

```
       1 -93.3537       2 -93.3417       3 -93.3476       4 -93.3467       5 -97.7475
       6 -97.3951       7 -97.8144       8 -97.8251       9 -97.4115      10 -97.8507
      11 -97.8241      12 -97.4246      13 -97.8474      14 -97.8329      15 -97.4181
      16 -97.8080      17 -43.5453      18 -42.6223      19 -41.8135      20 -43.4093
      21 -43.3953      22 -43.5410      23 -42.6488      24 -42.0187      25 -43.3987
      26 -43.4042      27 -43.5466      28 -42.6614      29 -42.0160      30 -43.4051
      31 -43.4045      32 -43.5446      33 -42.6502      34 -41.8146      35 -43.3969
      36 -43.3929      37 -59.8111      38 -58.3613      39 -61.0214      40 -60.3985
      41 -59.9065      42 -59.8687      43 -61.0169      44 -59.4939      45 -59.9057
      46 -60.0189      47 -61.0224      48 -59.4821      49 -59.8138      50 -59.8666
      51 -61.0177      52 -60.4124      53 -95.8953      54 -96.2803      55 -95.8951
```

The point-charge model gives +1.599 eV for the images. Beyond 5.04 Å the 37 far atoms' potentials differ from the model's by +0.262 V, with a scatter of 0.122 V. So E_corr = 1.599 − (−3)(0.262) = +2.385 eV.

E_defect − E_perfect = −616.8455 − (−650.7006) = 33.855 eV.

With the second sampling of k the same atoms gave this.

```
   1 F= -.61645781E+03 E0= -.61645781E+03  d E =-.771799E-18
```

There the difference is −616.4578 − (−650.4129) = 33.955 eV. The error bar is √(0.100² + 0.366² + 0.001²), which is rounded to 0.38 eV.

Against the pure elements, with E_F = 0, E_f = 33.855 + (2.385) + (−25.542) + (−3)(1.203) = 7.09 ± 0.38 eV. It becomes 7.09 + (−0.69) = 6.40 eV when Cl-rich and 7.09 + (0.04) = 7.13 eV when Cl-poor.

##### Its transition levels

Its lowest states cross where E_F = (3.41 − (1.58))/2 = 0.92 eV, from +1 to −1, E_F = (4.78 − (3.41))/1 = 1.36 eV, from −1 to −2 and E_F = (7.09 − (4.78))/1 = 2.31 eV, from −2 to −3.

#### The Sb interstitial, from void 3

##### Charge +3

VASP printed this energy after each step of the relaxation, in eV, and then these last iterations.

```
   1 F= -.68044837E+03 E0= -.68044837E+03  d E =-.417676E-26
   1 F= -.68097289E+03 E0= -.68097289E+03  d E =-.680973E+03
   2 F= -.68118217E+03 E0= -.68118217E+03  d E =-.681182E+03
   3 F= -.68132039E+03 E0= -.68132039E+03  d E =-.681320E+03
   4 F= -.68138595E+03 E0= -.68138595E+03  d E =-.681386E+03
   5 F= -.68143416E+03 E0= -.68143416E+03  d E =-.681434E+03
   6 F= -.68149291E+03 E0= -.68149291E+03  d E =-.681493E+03
   7 F= -.68154347E+03 E0= -.68154347E+03  d E =-.681543E+03
   8 F= -.68160831E+03 E0= -.68160831E+03  d E =-.681608E+03
   9 F= -.68163916E+03 E0= -.68163916E+03  d E =-.681639E+03
  10 F= -.68165489E+03 E0= -.68165489E+03  d E =-.681655E+03
  11 F= -.68169929E+03 E0= -.68169929E+03  d E =-.681699E+03
  12 F= -.68171512E+03 E0= -.68171512E+03  d E =-.681715E+03
  13 F= -.68173969E+03 E0= -.68173969E+03  d E =-.681740E+03
  14 F= -.68173876E+03 E0= -.68173876E+03  d E =-.681739E+03
  15 F= -.68174547E+03 E0= -.68174547E+03  d E =-.681745E+03
  16 F= -.68174933E+03 E0= -.68174933E+03  d E =-.681749E+03
  17 F= -.68175493E+03 E0= -.68175493E+03  d E =-.681755E+03
  18 F= -.68175637E+03 E0= -.68175637E+03  d E =-.681756E+03
   1 F= -.68175751E+03 E0= -.68175751E+03  d E =-.307613E-19

       N       E                     dE             d eps       ncg     rms          rms(c)
...
DAV:   3    -0.681755935703E+03    0.20399E-01   -0.94550E-02   536   0.700E-01    0.342E-01
DAV:   4    -0.681757312580E+03   -0.13769E-02   -0.32864E-02   648   0.586E-01    0.341E-01
DAV:   5    -0.681757607956E+03   -0.29538E-03   -0.40294E-03   544   0.235E-01    0.253E-01
DAV:   6    -0.681757483259E+03    0.12470E-03   -0.18461E-04   272   0.225E-01    0.144E-01
DAV:   7    -0.681757499738E+03   -0.16479E-04   -0.11959E-03   480   0.162E-01    0.563E-02
DAV:   8    -0.681757513449E+03   -0.13711E-04   -0.33837E-04   360   0.846E-02
   1 F= -.68175751E+03 E0= -.68175751E+03  d E =-.307613E-19

  free  energy   TOTEN  =      -681.75751345 eV
  energy  without entropy=     -681.75751345  energy(sigma->0) =     -681.75751345
```

At this charge every ion could keep its nominal one. It started from PET-MAD's structure, slightly shaken. In 20 steps F fell by 1.31 eV, E0 ended at −681.7575 eV, and the largest force ended at 0.021 eV/Å. Its electrons are even in number, and this run had no unpaired spins. The relaxation and the second sampling of k took 24 min of wall time on 16 CPU cores.

Its atoms are S 1 to 4, Cl 5 to 16, Zn 17 to 36, Se 37 to 52 and Sb 53 to 57. These are the relaxed atoms nearest to the defect, and any others that moved far.

| Atom | From the defect (Å) | Offset x, y, z (Å) | Moved (Å) |
|---|---|---|---|
| Sb57 (the defect's) | 0.00 | 0.00 0.00 0.00 |  |
| Cl15 | 2.72 | 2.42 −0.62 −1.08 | 0.49 |
| Cl12 | 2.72 | −2.42 −0.61 −1.08 | 0.46 |
| Se37 | 2.84 | 0.00 2.82 0.36 | 0.15 |
| Se45 | 2.90 | 0.00 −2.86 0.50 | 0.85 |
| Sb53 | 3.13 | −1.85 0.46 2.49 | 0.40 |
| Sb54 | 3.13 | 1.85 0.46 2.48 | 0.39 |
| Zn28 | 3.82 | −2.08 −3.11 −0.81 | 0.15 |
| Zn33 | 3.83 | 2.08 −3.11 −0.81 | 0.16 |
| Zn35 | 3.91 | 2.02 0.16 −3.34 | 0.16 |
| Zn30 | 3.93 | −2.04 0.17 −3.35 | 0.18 |
| Zn18 | 4.08 | −2.03 3.42 −0.90 | 0.14 |
| Se48 | 4.08 | 0.00 −0.63 4.03 | 0.49 |
| Zn23 | 4.09 | 2.02 3.44 −0.90 | 0.15 |

These pairs are much closer than any of their kind in the perfect crystal: Sb–Sb at 3.13 Å and Sb–Sb at 3.13 Å.

VASP's levels round the last filled one were these, in eV.

```
 k-point     1 :       0.2300    0.2700    0.5000
  band No.  band energies     occupation
    228       0.9291      2.00000
    229       0.9673      2.00000
    230       0.9927      2.00000
    231       1.0641      2.00000
    232       1.1865      2.00000
    233       1.2772      2.00000
    234       2.3890      0.00000
    235       3.3814      0.00000
    236       3.4271      0.00000
    237       3.8248      0.00000
    238       4.1378      0.00000
    239       4.1994      0.00000
```

The mean potential at the atoms differs from the perfect cell's so that −0.250 eV is added to each, and the perfect cell's highest filled level, 1.482 eV, is taken away. The shares are from VASP's projections on the atoms.

| Band | Level (eV) | Filling | Atoms spanned | Largest shares |
|---|---|---|---|---|
| 233 | −0.45 | 1.00 | 20.3 | Se40 10%, Se46 8%, Se50 8% |
| 234 | 0.66 | 0.00 | 7.8 | Sb57 29%, Se44 10%, Se52 10% |
| 235 | 1.65 | 0.00 | 11.2 | Sb57 20%, Se44 11%, Se52 10% |
| 236 | 1.70 | 0.00 | 10.2 | Sb57 24%, Se52 9%, Sb55 8% |
| 237 | 2.09 | 0.00 | 10.9 | Sb54 16%, Sb53 16%, Se48 11% |
| 238 | 2.41 | 0.00 | 11.5 | Se48 18%, Sb53 14%, Sb54 13% |
| 239 | 2.47 | 0.00 | 15.2 | Sb54 12%, Se48 12%, Sb53 12% |

VASP's potentials at the atoms were these, in eV.

```
       1 -91.9718       2 -92.0342       3 -92.1978       4 -92.0232       5 -96.5241
       6 -96.5917       7 -96.4015       8 -96.5241       9 -96.6116      10 -96.3881
      11 -96.4940      12 -97.3796      13 -96.3829      14 -96.5057      15 -97.3780
      16 -96.3880      17 -42.0175      18 -42.1609      19 -42.3652      20 -42.0467
      21 -41.9523      22 -42.0274      23 -42.1635      24 -42.2403      25 -42.0481
      26 -41.9661      27 -42.1240      28 -42.3224      29 -42.3508      30 -42.2741
      31 -41.9824      32 -42.0244      33 -42.3275      34 -42.2442      35 -42.2840
      36 -41.9646      37 -60.2771      38 -60.4052      39 -59.8938      40 -60.5703
      41 -59.8516      42 -60.4026      43 -59.9092      44 -61.1132      45 -60.3592
      46 -60.0797      47 -59.9228      48 -60.9294      49 -59.8558      50 -60.0880
      51 -59.9206      52 -61.1078      53 -96.7817      54 -96.7875      55 -96.3702
      56 -96.3738      57 -97.1312
```

The point-charge model gives +1.599 eV for the images. Beyond 5.04 Å the 36 far atoms' potentials differ from the model's by −0.125 V, with a scatter of 0.313 V. So E_corr = 1.599 − (+3)(−0.125) = +1.976 eV.

E_defect − E_perfect = −681.7575 − (−650.7006) = −31.057 eV.

With the second sampling of k the same atoms gave this.

```
   1 F= -.68146101E+03 E0= -.68146101E+03  d E =-.211484E-15
```

There the difference is −681.4610 − (−650.4129) = −31.048 eV. The error bar is √(0.009² + 0.939² + 0.001²), which is rounded to 0.94 eV.

Against the pure elements, with E_F = 0, E_f = −31.057 + (1.976) − (−25.542) + (+3)(1.203) = 0.07 ± 0.94 eV. It becomes 0.07 − (−0.69) = 0.76 eV when Cl-rich and 0.07 − (0.04) = 0.03 eV when Cl-poor.

##### Charge +2

VASP printed this energy after each step of the relaxation, in eV, and then these last iterations.

```
   1 F= -.67865894E+03 E0= -.67865894E+03  d E =-.187811E-13  mag=     1.0000
   1 F= -.67908098E+03 E0= -.67908098E+03  d E =-.679081E+03  mag=     1.0000
   2 F= -.67920024E+03 E0= -.67920024E+03  d E =-.679200E+03  mag=     1.0000
   3 F= -.67926298E+03 E0= -.67926298E+03  d E =-.679263E+03  mag=     1.0000
   4 F= -.67930073E+03 E0= -.67930073E+03  d E =-.679301E+03  mag=     1.0000
   5 F= -.67934594E+03 E0= -.67934594E+03  d E =-.679346E+03  mag=     1.0000
   6 F= -.67940211E+03 E0= -.67940211E+03  d E =-.679402E+03  mag=     1.0000
   7 F= -.67943406E+03 E0= -.67943406E+03  d E =-.679434E+03  mag=     1.0000
   8 F= -.67945391E+03 E0= -.67945391E+03  d E =-.679454E+03  mag=     1.0000
   9 F= -.67946622E+03 E0= -.67946622E+03  d E =-.679466E+03  mag=     1.0000
  10 F= -.67947572E+03 E0= -.67947572E+03  d E =-.679476E+03  mag=     1.0000
  11 F= -.67948758E+03 E0= -.67948758E+03  d E =-.679488E+03  mag=     1.0000
  12 F= -.67950060E+03 E0= -.67950060E+03  d E =-.679501E+03  mag=     1.0000
  13 F= -.67950241E+03 E0= -.67950241E+03  d E =-.679502E+03  mag=     1.0000
  14 F= -.67950798E+03 E0= -.67950798E+03  d E =-.679508E+03  mag=     1.0000
  15 F= -.67951169E+03 E0= -.67951169E+03  d E =-.679512E+03  mag=     1.0000
  16 F= -.67951466E+03 E0= -.67951466E+03  d E =-.679515E+03  mag=     1.0000
   1 F= -.67951554E+03 E0= -.67951554E+03  d E =-.999048E-20  mag=     1.0000

       N       E                     dE             d eps       ncg     rms          rms(c)
DAV:   1    -0.679595153233E+03   -0.67960E+03   -0.36880E+00  1024   0.456E+00    0.356E+00
DAV:   2    -0.679538349468E+03    0.56804E-01   -0.28181E-01   992   0.235E+00    0.112E+00
DAV:   3    -0.679514061955E+03    0.24288E-01   -0.99815E-02  1040   0.806E-01    0.346E-01
DAV:   4    -0.679515410838E+03   -0.13489E-02   -0.34860E-02  1416   0.741E-01    0.342E-01
DAV:   5    -0.679515648077E+03   -0.23724E-03   -0.38543E-03  1120   0.249E-01    0.272E-01
DAV:   6    -0.679515536746E+03    0.11133E-03   -0.25933E-04   616   0.143E-01
   1 F= -.67951554E+03 E0= -.67951554E+03  d E =-.999048E-20  mag=     1.0000

  free  energy   TOTEN  =      -679.51553675 eV
  energy  without entropy=     -679.51553675  energy(sigma->0) =     -679.51553675
```

It has 1 electron more than the nominal charges would give. It started from PET-MAD's structure, with the bonds round one or two ions bent to hold the extra charge, slightly shaken. In 18 steps F fell by 0.86 eV, E0 ended at −679.5155 eV, and the largest force ended at 0.029 eV/Å. The cell's moment is 1.00 μB. The relaxation and the second sampling of k took 39 min of wall time on 16 CPU cores.

Its atoms are S 1 to 4, Cl 5 to 16, Zn 17 to 36, Se 37 to 52 and Sb 53 to 57. These are the relaxed atoms nearest to the defect, and any others that moved far or hold much spin, with the moments that VASP found in their spheres.

| Atom | From the defect (Å) | Offset x, y, z (Å) | Moved (Å) | Moment (μB) |
|---|---|---|---|---|
| Sb57 (the defect's) | 0.00 | 0.00 0.00 0.00 |  | 0.24 |
| Cl15 | 2.77 | 2.53 −0.68 −0.92 | 0.60 | 0.02 |
| Cl12 | 2.78 | −2.53 −0.67 −0.92 | 0.57 | 0.02 |
| Se37 | 2.84 | 0.00 2.79 0.53 | 0.17 | 0.00 |
| Se45 | 2.97 | 0.00 −2.92 0.57 | 0.84 | 0.01 |
| Sb53 | 3.20 | −1.90 0.39 2.55 | 0.29 | 0.03 |
| Sb54 | 3.20 | 1.90 0.39 2.55 | 0.29 | 0.03 |
| Zn35 | 3.72 | 2.01 0.11 −3.12 | 0.13 | 0.00 |
| Zn30 | 3.74 | −2.04 0.11 −3.13 | 0.15 | 0.00 |
| Zn28 | 3.82 | −2.08 −3.13 −0.67 | 0.14 | 0.00 |
| Zn33 | 3.82 | 2.09 −3.14 −0.65 | 0.15 | 0.00 |
| S3 | 4.02 | −0.01 −0.70 −3.96 | 0.13 | 0.01 |
| Zn18 | 4.02 | −2.02 3.40 −0.71 | 0.14 | 0.00 |
| Zn23 | 4.02 | 2.02 3.41 −0.70 | 0.14 | 0.00 |
| Se48 | 4.11 | 0.00 −0.68 4.05 | 0.34 | −0.01 |

These pairs are much closer than any of their kind in the perfect crystal: Sb–Sb at 3.20 Å and Sb–Sb at 3.20 Å.

VASP's levels round the last filled one were these, in eV.

```
 spin component 1
 k-point     1 :       0.2300    0.2700    0.5000
  band No.  band energies     occupation
    229       1.0106      1.00000
    230       1.0308      1.00000
    231       1.0548      1.00000
    232       1.2303      1.00000
    233       1.3619      1.00000
    234       2.1713      1.00000
    235       3.4298      0.00000
    236       3.6050      0.00000
    237       3.9835      0.00000
    238       4.2240      0.00000
    239       4.2929      0.00000
    240       4.5332      0.00000
 spin component 2
 k-point     1 :       0.2300    0.2700    0.5000
  band No.  band energies     occupation
    228       0.9275      1.00000
    229       1.0232      1.00000
    230       1.0730      1.00000
    231       1.1368      1.00000
    232       1.2400      1.00000
    233       1.3860      1.00000
    234       2.8408      0.00000
    235       3.5962      0.00000
    236       3.6647      0.00000
    237       4.0554      0.00000
    238       4.2533      0.00000
    239       4.3464      0.00000
```

The mean potential at the atoms differs from the perfect cell's so that −0.258 eV is added to each, and the perfect cell's highest filled level, 1.482 eV, is taken away. The shares are from VASP's projections on the atoms.

| Spin | Band | Level (eV) | Filling | Atoms spanned | Largest shares |
|---|---|---|---|---|---|
| up | 234 | 0.43 | 1.00 | 8.3 | Sb57 28%, Se52 10%, Se44 9% |
| up | 235 | 1.69 | 0.00 | 6.2 | Sb57 35%, Cl12 9%, Cl15 9% |
| up | 236 | 1.86 | 0.00 | 9.8 | Sb55 15%, Se52 14%, Se44 14% |
| up | 237 | 2.24 | 0.00 | 10.2 | Sb54 19%, Sb53 17%, Se48 10% |
| up | 238 | 2.48 | 0.00 | 11.8 | Se48 16%, Sb53 12%, Sb54 11% |
| down | 233 | −0.35 | 1.00 | 17.7 | Se50 9%, Se46 9%, Se38 8% |
| down | 234 | 1.10 | 0.00 | 6.9 | Sb57 32%, Se52 11%, Se44 11% |
| down | 235 | 1.86 | 0.00 | 7 | Sb57 32%, Sb53 8%, Sb54 8% |
| down | 236 | 1.92 | 0.00 | 9.5 | Sb55 16%, Sb56 15%, Se52 14% |
| down | 237 | 2.31 | 0.00 | 10.9 | Sb54 18%, Sb53 16%, Se48 11% |

VASP's potentials at the atoms were these, in eV.

```
       1 -92.0859       2 -92.1371       3 -92.2961       4 -92.1353       5 -96.6141
       6 -96.6514       7 -96.5296       8 -96.6058       9 -96.6531      10 -96.5451
      11 -96.5990      12 -97.2195      13 -96.5134      14 -96.6379      15 -97.2265
      16 -96.5446      17 -42.1601      18 -42.1820      19 -42.2563      20 -42.1742
      21 -42.0867      22 -42.1781      23 -42.1832      24 -42.1259      25 -42.1723
      26 -42.1168      27 -42.2471      28 -42.2891      29 -42.2421      30 -42.3635
      31 -42.1239      32 -42.1851      33 -42.2839      34 -42.1230      35 -42.3698
      36 -42.1064      37 -60.2084      38 -60.1192      39 -60.0033      40 -60.5092
      41 -59.7552      42 -60.1236      43 -60.0090      44 -60.7712      45 -60.1685
      46 -60.0099      47 -60.0169      48 -60.6678      49 -59.7618      50 -60.0138
      51 -60.0128      52 -60.7721      53 -96.3959      54 -96.3969      55 -96.2659
      56 -96.2635      57 -96.4267
```

The point-charge model gives +0.711 eV for the images. Beyond 5.04 Å the 36 far atoms' potentials differ from the model's by −0.182 V, with a scatter of 0.199 V. So E_corr = 0.711 − (+2)(−0.182) = +1.074 eV.

E_defect − E_perfect = −679.5155 − (−650.7006) = −28.815 eV.

With the second sampling of k the same atoms gave this.

```
   1 F= -.67928269E+03 E0= -.67928269E+03  d E =-.560423E-18  mag=     1.0000
```

There the difference is −679.2827 − (−650.4129) = −28.870 eV. The error bar is √(0.055² + 0.398² + 0.001²), which is rounded to 0.40 eV.

Against the pure elements, with E_F = 0, E_f = −28.815 + (1.074) − (−25.542) + (+2)(1.203) = 0.21 ± 0.40 eV. It becomes 0.21 − (−0.69) = 0.90 eV when Cl-rich and 0.21 − (0.04) = 0.17 eV when Cl-poor.

##### Charge +1

VASP printed this energy after each step of the relaxation, in eV, and then these last iterations.

```
   1 F= -.67638530E+03 E0= -.67638518E+03  d E =-.243621E-03
   1 F= -.67668028E+03 E0= -.67668028E+03  d E =-.676680E+03
   2 F= -.67678426E+03 E0= -.67678426E+03  d E =-.676784E+03
   3 F= -.67683413E+03 E0= -.67683413E+03  d E =-.676834E+03
   4 F= -.67684682E+03 E0= -.67684682E+03  d E =-.676847E+03
   5 F= -.67685918E+03 E0= -.67685918E+03  d E =-.676859E+03
   6 F= -.67687128E+03 E0= -.67687128E+03  d E =-.676871E+03
   7 F= -.67688119E+03 E0= -.67688119E+03  d E =-.676881E+03
   8 F= -.67688987E+03 E0= -.67688987E+03  d E =-.676890E+03
   9 F= -.67689493E+03 E0= -.67689493E+03  d E =-.676895E+03
  10 F= -.67689871E+03 E0= -.67689871E+03  d E =-.676899E+03
  11 F= -.67690078E+03 E0= -.67690078E+03  d E =-.676901E+03
  12 F= -.67690322E+03 E0= -.67690322E+03  d E =-.676903E+03
  13 F= -.67690410E+03 E0= -.67690410E+03  d E =-.676904E+03
  14 F= -.67690496E+03 E0= -.67690496E+03  d E =-.676905E+03
   1 F= -.67690522E+03 E0= -.67690522E+03  d E =-.692947E-26

       N       E                     dE             d eps       ncg     rms          rms(c)
DAV:   1    -0.676951843217E+03   -0.67695E+03   -0.16044E+00   528   0.295E+00    0.278E+00
DAV:   2    -0.676918123819E+03    0.33719E-01   -0.15031E-01   520   0.166E+00    0.892E-01
DAV:   3    -0.676904236480E+03    0.13887E-01   -0.57206E-02   520   0.522E-01    0.275E-01
DAV:   4    -0.676905153825E+03   -0.91735E-03   -0.22275E-02   688   0.454E-01    0.293E-01
DAV:   5    -0.676905305060E+03   -0.15123E-03   -0.19861E-03   544   0.148E-01    0.221E-01
DAV:   6    -0.676905217452E+03    0.87607E-04   -0.10294E-04   280   0.857E-02
   1 F= -.67690522E+03 E0= -.67690522E+03  d E =-.692947E-26

  free  energy   TOTEN  =      -676.90521745 eV
  energy  without entropy=     -676.90521745  energy(sigma->0) =     -676.90521745
```

It has 2 electrons more than the nominal charges would give. It started from PET-MAD's structure, slightly shaken. In 16 steps F fell by 0.52 eV, E0 ended at −676.9052 eV, and the largest force ended at 0.021 eV/Å. Its electrons are even in number, and this run had no unpaired spins. The relaxation and the second sampling of k took 15 min of wall time on 16 CPU cores.

Its atoms are S 1 to 4, Cl 5 to 16, Zn 17 to 36, Se 37 to 52 and Sb 53 to 57. These are the relaxed atoms nearest to the defect, and any others that moved far.

| Atom | From the defect (Å) | Offset x, y, z (Å) | Moved (Å) |
|---|---|---|---|
| Sb57 (the defect's) | 0.00 | 0.00 0.00 0.00 |  |
| Se37 | 2.62 | 0.01 2.56 0.57 | 0.60 |
| Cl15 | 2.92 | 2.36 −1.45 −0.92 | 0.42 |
| Cl12 | 2.92 | −2.36 −1.46 −0.92 | 0.41 |
| Sb53 | 3.12 | −1.90 −0.39 2.44 | 0.29 |
| Sb54 | 3.12 | 1.91 −0.40 2.44 | 0.29 |
| Zn23 | 3.65 | 2.12 2.88 −0.72 | 0.31 |
| Zn18 | 3.65 | −2.11 2.89 −0.71 | 0.32 |
| Zn30 | 3.70 | −1.99 −0.56 −3.06 | 0.10 |
| Zn35 | 3.71 | 2.02 −0.57 −3.06 | 0.10 |
| Se39 | 4.00 | −1.95 1.88 −2.94 | 0.09 |
| Se43 | 4.02 | 1.98 1.88 −2.95 | 0.09 |
| Zn19 | 4.09 | 0.01 2.71 3.06 | 0.18 |
| Se48 | 4.15 | 0.00 −1.50 3.87 | 0.25 |

These pairs are much closer than any of their kind in the perfect crystal: Sb–Sb at 3.12 Å and Sb–Sb at 3.12 Å.

VASP's levels round the last filled one were these, in eV.

```
 k-point     1 :       0.2300    0.2700    0.5000
  band No.  band energies     occupation
    229       0.9916      2.00000
    230       1.0796      2.00000
    231       1.1460      2.00000
    232       1.3543      2.00000
    233       1.5459      2.00000
    234       2.3573      2.00000
    235       2.9515      0.00000
    236       3.9846      0.00000
    237       4.2725      0.00000
    238       4.3926      0.00000
    239       4.4811      0.00000
    240       4.6377      0.00000
```

The mean potential at the atoms differs from the perfect cell's so that −0.261 eV is added to each, and the perfect cell's highest filled level, 1.482 eV, is taken away. The shares are from VASP's projections on the atoms.

| Band | Level (eV) | Filling | Atoms spanned | Largest shares |
|---|---|---|---|---|
| 234 | 0.61 | 1.00 | 7.7 | Sb57 25%, Se52 16%, Se44 15% |
| 235 | 1.21 | 0.00 | 5.8 | Sb57 37%, Se44 9%, Se52 8% |
| 236 | 2.24 | 0.00 | 12.3 | Sb57 14%, Sb53 13%, Sb54 12% |

VASP's potentials at the atoms were these, in eV.

```
       1 -92.2334       2 -92.2412       3 -92.3576       4 -92.2295       5 -96.7376
       6 -96.7458       7 -96.6987       8 -96.7350       9 -96.7401      10 -96.6948
      11 -96.7640      12 -97.0654      13 -96.6667      14 -96.7460      15 -97.0954
      16 -96.6925      17 -42.3257      18 -42.3222      19 -42.1997      20 -42.2869
      21 -42.2656      22 -42.3440      23 -42.3216      24 -41.9997      25 -42.2876
      26 -42.2550      27 -42.3693      28 -42.1459      29 -42.0336      30 -42.4449
      31 -42.2412      32 -42.3396      33 -42.1476      34 -41.9979      35 -42.4452
      36 -42.2466      37 -60.4954      38 -59.9911      39 -60.1460      40 -60.4790
      41 -59.6659      42 -59.9998      43 -60.1459      44 -60.2724      45 -59.6304
      46 -59.8727      47 -60.0494      48 -60.5888      49 -59.6744      50 -59.8791
      51 -60.0409      52 -60.2529      53 -96.1194      54 -96.1101      55 -96.0761
      56 -96.0855      57 -95.8876
```

The point-charge model gives +0.178 eV for the images. Beyond 5.04 Å the 33 far atoms' potentials differ from the model's by −0.255 V, with a scatter of 0.062 V. So E_corr = 0.178 − (+1)(−0.255) = +0.432 eV.

E_defect − E_perfect = −676.9052 − (−650.7006) = −26.205 eV.

With the second sampling of k the same atoms gave this.

```
   1 F= -.67674240E+03 E0= -.67674240E+03  d E =-.702007E-15
```

There the difference is −676.7424 − (−650.4129) = −26.330 eV. The error bar is √(0.125² + 0.062² + 0.000²), which is rounded to 0.14 eV.

Against the pure elements, with E_F = 0, E_f = −26.205 + (0.432) − (−25.542) + (+1)(1.203) = 0.97 ± 0.14 eV. It becomes 0.97 − (−0.69) = 1.66 eV when Cl-rich and 0.97 − (0.04) = 0.94 eV when Cl-poor.

##### Its transition levels

Its lowest states cross where E_F = (0.21 − (0.07))/1 = 0.14 eV, from +3 to +2 and E_F = (0.97 − (0.21))/1 = 0.77 eV, from +2 to +1.

#### The Sb-on-Zn antisite, on site Zn3

##### Charge +1

VASP printed this energy after each step of the relaxation, in eV, and then these last iterations.

```
   1 F= -.66533137E+03 E0= -.66533137E+03  d E =-.337840E-13
   1 F= -.66747508E+03 E0= -.66747508E+03  d E =-.667475E+03
   2 F= -.66814006E+03 E0= -.66814006E+03  d E =-.668140E+03
   3 F= -.66836161E+03 E0= -.66836161E+03  d E =-.668362E+03
   4 F= -.66844454E+03 E0= -.66844454E+03  d E =-.668445E+03
   5 F= -.66848501E+03 E0= -.66848501E+03  d E =-.668485E+03
   6 F= -.66853649E+03 E0= -.66853649E+03  d E =-.668536E+03
   7 F= -.66856772E+03 E0= -.66856772E+03  d E =-.668568E+03
   8 F= -.66858398E+03 E0= -.66858398E+03  d E =-.668584E+03
   9 F= -.66859303E+03 E0= -.66859303E+03  d E =-.668593E+03
  10 F= -.66859674E+03 E0= -.66859674E+03  d E =-.668597E+03
  11 F= -.66859847E+03 E0= -.66859847E+03  d E =-.668598E+03
   1 F= -.66859907E+03 E0= -.66859907E+03  d E =-.150160E-13

       N       E                     dE             d eps       ncg     rms          rms(c)
...
DAV:   2    -0.668616979437E+03    0.40922E-01   -0.23360E-01   488   0.213E+00    0.895E-01
DAV:   3    -0.668598821994E+03    0.18157E-01   -0.72339E-02   512   0.653E-01    0.368E-01
DAV:   4    -0.668598998493E+03   -0.17650E-03   -0.33250E-02   784   0.787E-01    0.251E-01
DAV:   5    -0.668599310169E+03   -0.31168E-03   -0.55877E-03   528   0.240E-01    0.239E-01
DAV:   6    -0.668599163582E+03    0.14659E-03   -0.33761E-04   328   0.128E-01    0.138E-01
DAV:   7    -0.668599074422E+03    0.89161E-04   -0.59059E-04   392   0.113E-01
   1 F= -.66859907E+03 E0= -.66859907E+03  d E =-.150160E-13

  free  energy   TOTEN  =      -668.59907442 eV
  energy  without entropy=     -668.59907442  energy(sigma->0) =     -668.59907442
```

At this charge every ion could keep its nominal one. It started from the perfect crystal's positions, slightly shaken. In 13 steps F fell by 3.27 eV, E0 ended at −668.5991 eV, and the largest force ended at 0.017 eV/Å. Its electrons are even in number, and this run had no unpaired spins. The relaxation and the second sampling of k took 14 min of wall time on 16 CPU cores.

Its atoms are S 1 to 4, Cl 5 to 16, Zn 17 to 35, Se 36 to 51 and Sb 52 to 56. These are the relaxed atoms nearest to the defect, and any others that moved far.

| Atom | From the defect (Å) | Offset x, y, z (Å) | Moved (Å) |
|---|---|---|---|
| Sb52 (the defect's) | 0.00 | 0.00 0.00 0.00 | 0.77 |
| Se41 | 2.64 | 1.84 −1.18 1.48 | 0.40 |
| Se37 | 2.64 | −1.83 −1.19 1.49 | 0.38 |
| Se36 | 2.74 | 0.01 −1.82 −2.05 | 0.65 |
| Se39 | 2.91 | 0.01 2.22 1.88 | 0.58 |
| Sb55 | 3.68 | −1.87 3.17 0.20 | 0.25 |
| Zn18 | 3.69 | −1.98 −0.70 −3.04 | 0.17 |
| Sb56 | 3.69 | 1.90 3.16 0.21 | 0.25 |
| Zn22 | 3.70 | 2.00 −0.69 −3.03 | 0.16 |
| Sb53 | 3.84 | −1.96 −3.30 −0.10 | 0.16 |
| Sb54 | 3.85 | 1.99 −3.29 −0.11 | 0.17 |
| Cl6 | 3.96 | −1.84 1.63 −3.10 | 0.15 |
| Cl9 | 3.97 | 1.87 1.64 −3.10 | 0.14 |
| Zn33 | 3.98 | −3.94 −0.20 0.53 | 0.28 |

VASP's levels round the last filled one were these, in eV.

```
 k-point     1 :       0.2300    0.2700    0.5000
  band No.  band energies     occupation
    223       0.8799      2.00000
    224       0.9228      2.00000
    225       1.1531      2.00000
    226       1.3745      2.00000
    227       1.4121      2.00000
    228       1.5230      2.00000
    229       3.6336      0.00000
    230       3.8606      0.00000
    231       4.1190      0.00000
    232       4.1717      0.00000
    233       4.2522      0.00000
    234       4.3820      0.00000
```

The mean potential at the atoms differs from the perfect cell's so that −0.181 eV is added to each, and the perfect cell's highest filled level, 1.482 eV, is taken away. The shares are from VASP's projections on the atoms.

| Band | Level (eV) | Filling | Atoms spanned | Largest shares |
|---|---|---|---|---|
| 228 | −0.14 | 1.00 | 19.4 | Se39 10%, Se44 9%, Se47 8% |
| 229 | 1.97 | 0.00 | 7.7 | Sb52 28%, Se37 13%, Se41 13% |
| 230 | 2.20 | 0.00 | 12.9 | Sb52 19%, Se39 8%, Se41 8% |
| 231 | 2.46 | 0.00 | 10.7 | Sb53 19%, Sb54 17%, Se37 10% |
| 232 | 2.51 | 0.00 | 14.4 | Sb54 14%, Se41 11%, Sb53 10% |

VASP's potentials at the atoms were these, in eV.

```
       1 -92.2735       2 -92.2749       3 -92.3066       4 -92.2930       5 -96.8030
       6 -96.8002       7 -96.7000       8 -96.7862       9 -96.8068      10 -96.7241
      11 -96.7490      12 -96.7576      13 -96.7138      14 -96.7683      15 -96.7579
      16 -96.7386      17 -42.4033      18 -42.3289      19 -42.3625      20 -42.2739
      21 -42.3820      22 -42.3274      23 -42.3203      24 -42.3565      25 -42.2714
      26 -42.3778      27 -42.1920      28 -42.1835      29 -42.3431      30 -42.2626
      31 -42.3858      32 -42.1910      33 -42.3222      34 -42.3466      35 -42.2778
      36 -60.1344      37 -60.7432      38 -60.1118      39 -60.4301      40 -59.8994
      41 -60.7542      42 -60.1138      43 -60.5964      44 -59.7812      45 -60.0833
      46 -60.1072      47 -60.5002      48 -59.9036      49 -60.0854      50 -60.0955
      51 -60.5938      52 -96.3860      53 -96.4394      54 -96.4440      55 -96.2360
      56 -96.2452
```

The point-charge model gives +0.178 eV for the images. Beyond 5.04 Å the 34 far atoms' potentials differ from the model's by −0.183 V, with a scatter of 0.052 V. So E_corr = 0.178 − (+1)(−0.183) = +0.361 eV.

E_defect − E_perfect = −668.5991 − (−650.7006) = −17.898 eV.

With the second sampling of k the same atoms gave this.

```
   1 F= -.66833057E+03 E0= -.66833057E+03  d E =-.172826E-11
```

There the difference is −668.3306 − (−650.4129) = −17.918 eV. The error bar is √(0.019² + 0.052² + 0.001²), which is rounded to 0.06 eV.

Against the pure elements, with E_F = 0, E_f = −17.898 + (0.361) + (−8.558) − (−25.542) + (+1)(1.203) = 0.65 ± 0.06 eV. It becomes 0.65 + (−1.61) − (−0.69) = −0.27 eV when Cl-rich and 0.65 + (−1.12) − (0.04) = −0.51 eV when Cl-poor.

##### Charge 0

VASP printed this energy after each step of the relaxation, in eV, and then these last iterations.

```
   1 F= -.66488792E+03 E0= -.66488792E+03  d E =-.255456E-12  mag=     1.0000
   1 F= -.66519259E+03 E0= -.66519259E+03  d E =-.665193E+03  mag=     1.0000
   2 F= -.66525236E+03 E0= -.66525236E+03  d E =-.665252E+03  mag=     1.0000
   3 F= -.66528666E+03 E0= -.66528666E+03  d E =-.665287E+03  mag=     1.0000
   4 F= -.66529314E+03 E0= -.66529314E+03  d E =-.665293E+03  mag=     1.0000
   5 F= -.66530044E+03 E0= -.66530044E+03  d E =-.665300E+03  mag=     1.0000
   6 F= -.66530211E+03 E0= -.66530211E+03  d E =-.665302E+03  mag=     1.0000
   7 F= -.66530386E+03 E0= -.66530386E+03  d E =-.665304E+03  mag=     1.0000
   8 F= -.66530465E+03 E0= -.66530465E+03  d E =-.665305E+03  mag=     1.0000
   1 F= -.66530568E+03 E0= -.66530568E+03  d E =-.613204E-19  mag=     1.0000
   1 F= -.66507827E+03 E0= -.66507827E+03  d E =-.143032E-26  mag=     1.0000
   1 F= -.66530708E+03 E0= -.66530708E+03  d E =-.262006E-21  mag=     1.0000
   1 F= -.66530995E+03 E0= -.66530995E+03  d E =-.132243E-12  mag=     1.0000
   1 F= -.66526601E+03 E0= -.66526601E+03  d E =-.121815E-18  mag=     1.0000
   1 F= -.66531473E+03 E0= -.66531473E+03  d E =-.219299E-17  mag=     1.0000
   1 F= -.66527640E+03 E0= -.66527640E+03  d E =-.507417E-13  mag=     1.0000
   1 F= -.66532145E+03 E0= -.66532145E+03  d E =-.357194E-18  mag=     1.0000
   1 F= -.66532056E+03 E0= -.66532056E+03  d E =-.434626E-25  mag=     1.0000
   1 F= -.66532489E+03 E0= -.66532489E+03  d E =-.998885E-26  mag=     1.0000

       N       E                     dE             d eps       ncg     rms          rms(c)
...
DAV:   4    -0.665325345970E+03    0.30294E-03   -0.81757E-02  1368   0.856E-01    0.433E-01
DAV:   5    -0.665325865973E+03   -0.52000E-03   -0.12500E-02  1072   0.314E-01    0.381E-01
DAV:   6    -0.665325415345E+03    0.45063E-03   -0.97324E-04  1104   0.274E-01    0.201E-01
DAV:   7    -0.665324954989E+03    0.46036E-03   -0.15634E-03  1056   0.297E-01    0.823E-02
DAV:   8    -0.665324919524E+03    0.35465E-04   -0.11908E-03  1056   0.113E-01    0.106E-01
DAV:   9    -0.665324893945E+03    0.25579E-04   -0.73447E-04  1000   0.129E-01
   1 F= -.66532489E+03 E0= -.66532489E+03  d E =-.998885E-26  mag=     1.0000

  free  energy   TOTEN  =      -665.32489395 eV
  energy  without entropy=     -665.32489395  energy(sigma->0) =     -665.32489395
```

It has 1 electron more than the nominal charges would give. It started from PET-MAD's structure, with the bonds round one or two ions bent to hold the extra charge, slightly shaken. In 19 steps F fell by 0.44 eV, E0 ended at −665.3249 eV, and the largest force ended at 0.026 eV/Å. The cell's moment is 1.00 μB. The relaxation and the second sampling of k took 22 min of wall time on 16 CPU cores.

Its atoms are S 1 to 4, Cl 5 to 16, Zn 17 to 35, Se 36 to 51 and Sb 52 to 56. These are the relaxed atoms nearest to the defect, and any others that moved far or hold much spin, with the moments that VASP found in their spheres.

| Atom | From the defect (Å) | Offset x, y, z (Å) | Moved (Å) | Moment (μB) |
|---|---|---|---|---|
| Sb52 (the defect's) | 0.00 | 0.00 0.00 0.00 | 0.98 | 0.21 |
| Se37 | 2.69 | −1.62 −1.39 1.62 | 0.38 | 0.02 |
| Se36 | 2.75 | 0.13 −1.96 −1.93 | 0.64 | 0.00 |
| Se39 | 2.88 | 0.18 2.01 2.05 | 0.59 | 0.01 |
| Se41 | 3.03 | 2.03 −1.44 1.73 | 0.25 | 0.12 |
| Sb55 | 3.35 | −1.69 2.87 0.33 | 0.20 | 0.03 |
| Zn18 | 3.52 | −1.84 −0.86 −2.88 | 0.14 | 0.00 |
| Sb56 | 3.57 | 2.06 2.90 0.38 | 0.24 | 0.00 |
| Zn22 | 3.67 | 2.13 −0.88 −2.85 | 0.13 | 0.00 |
| Cl6 | 3.80 | −1.77 1.48 −3.02 | 0.08 | 0.00 |
| Zn33 | 3.83 | −3.74 −0.47 0.66 | 0.18 | 0.00 |
| Cl9 | 3.89 | 2.00 1.47 −2.99 | 0.13 | 0.00 |
| Sb53 | 3.93 | −1.77 −3.51 0.08 | 0.09 | 0.00 |
| Sb54 | 4.05 | 2.16 −3.42 0.13 | 0.14 | 0.00 |

VASP's levels round the last filled one were these, in eV.

```
 spin component 1
 k-point     1 :       0.2300    0.2700    0.5000
  band No.  band energies     occupation
    224       1.0670      1.00000
    225       1.1929      1.00000
    226       1.4237      1.00000
    227       1.4774      1.00000
    228       1.5941      1.00000
    229       2.9131      1.00000
    230       3.8250      0.00000
    231       4.2196      0.00000
    232       4.2652      0.00000
    233       4.3836      0.00000
    234       4.5434      0.00000
    235       4.5662      0.00000
 spin component 2
 k-point     1 :       0.2300    0.2700    0.5000
  band No.  band energies     occupation
    223       1.0161      1.00000
    224       1.1011      1.00000
    225       1.2510      1.00000
    226       1.4410      1.00000
    227       1.5118      1.00000
    228       1.6220      1.00000
    229       3.5875      0.00000
    230       3.9188      0.00000
    231       4.2443      0.00000
    232       4.2963      0.00000
    233       4.4115      0.00000
    234       4.5677      0.00000
```

The mean potential at the atoms differs from the perfect cell's so that −0.171 eV is added to each, and the perfect cell's highest filled level, 1.482 eV, is taken away. The shares are from VASP's projections on the atoms.

| Spin | Band | Level (eV) | Filling | Atoms spanned | Largest shares |
|---|---|---|---|---|---|
| up | 229 | 1.26 | 1.00 | 5.8 | Sb52 32%, Se41 22%, Se45 10% |
| up | 230 | 2.17 | 0.00 | 9.4 | Sb52 23%, Se37 13%, Sb56 10% |
| down | 228 | −0.03 | 1.00 | 18.6 | Se39 10%, Se47 9%, Se45 8% |
| down | 229 | 1.93 | 0.00 | 7 | Sb52 29%, Se41 16%, Se45 11% |
| down | 230 | 2.27 | 0.00 | 10.4 | Sb52 20%, Se37 11%, Sb56 11% |

E_defect − E_perfect = −665.3249 − (−650.7006) = −14.624 eV.

With the second sampling of k the same atoms gave this.

```
   1 F= -.66507804E+03 E0= -.66507804E+03  d E =-.324826E-11  mag=     1.0000
```

There the difference is −665.0780 − (−650.4129) = −14.665 eV. The error bar is √(0.041² + 0.001²), which is rounded to 0.04 eV.

Against the pure elements, with E_F = 0, E_f = −14.624 + (−8.558) − (−25.542) = 2.36 ± 0.04 eV. It becomes 2.36 + (−1.61) − (−0.69) = 1.44 eV when Cl-rich and 2.36 + (−1.12) − (0.04) = 1.20 eV when Cl-poor.

##### Charge −1

VASP printed this energy after each step of the relaxation, in eV, and then these last iterations.

```
   1 F= -.65728824E+03 E0= -.65728824E+03  d E =-.665547E-10
   1 F= -.65938675E+03 E0= -.65938674E+03  d E =-.659387E+03
   2 F= -.65999328E+03 E0= -.65999328E+03  d E =-.659993E+03
   3 F= -.66035305E+03 E0= -.66035305E+03  d E =-.660353E+03
   4 F= -.66050530E+03 E0= -.66050530E+03  d E =-.660505E+03
   5 F= -.66100735E+03 E0= -.66100735E+03  d E =-.661007E+03
   6 F= -.66122324E+03 E0= -.66122324E+03  d E =-.661223E+03
   7 F= -.66142962E+03 E0= -.66142962E+03  d E =-.661430E+03
   8 F= -.66160628E+03 E0= -.66160628E+03  d E =-.661606E+03
   9 F= -.66183385E+03 E0= -.66183385E+03  d E =-.661834E+03
  10 F= -.66194269E+03 E0= -.66194269E+03  d E =-.661943E+03
  11 F= -.66200054E+03 E0= -.66200054E+03  d E =-.662001E+03
  12 F= -.66203063E+03 E0= -.66203063E+03  d E =-.662031E+03
  13 F= -.66204698E+03 E0= -.66204698E+03  d E =-.662047E+03
  14 F= -.66205697E+03 E0= -.66205697E+03  d E =-.662057E+03
  15 F= -.66206653E+03 E0= -.66206653E+03  d E =-.662067E+03
  16 F= -.66207252E+03 E0= -.66207252E+03  d E =-.662073E+03
  17 F= -.66207852E+03 E0= -.66207852E+03  d E =-.662079E+03
  18 F= -.66208068E+03 E0= -.66208068E+03  d E =-.662081E+03
   1 F= -.66208161E+03 E0= -.66208161E+03  d E =-.156449E-19

       N       E                     dE             d eps       ncg     rms          rms(c)
DAV:   1    -0.662189468862E+03   -0.66219E+03   -0.46741E+00   496   0.462E+00    0.382E+00
DAV:   2    -0.662113191510E+03    0.76277E-01   -0.31225E-01   488   0.216E+00    0.122E+00
DAV:   3    -0.662080153730E+03    0.33038E-01   -0.11362E-01   504   0.870E-01    0.367E-01
DAV:   4    -0.662081427018E+03   -0.12733E-02   -0.40596E-02   616   0.616E-01    0.351E-01
DAV:   5    -0.662081690944E+03   -0.26393E-03   -0.30194E-03   576   0.241E-01    0.276E-01
DAV:   6    -0.662081611057E+03    0.79886E-04   -0.30371E-04   304   0.111E-01
   1 F= -.66208161E+03 E0= -.66208161E+03  d E =-.156449E-19

  free  energy   TOTEN  =      -662.08161106 eV
  energy  without entropy=     -662.08161106  energy(sigma->0) =     -662.08161106
```

It has 2 electrons more than the nominal charges would give. It started from the perfect crystal's positions, slightly shaken. In 20 steps F fell by 4.79 eV, E0 ended at −662.0816 eV, and the largest force ended at 0.027 eV/Å. Its electrons are even in number, and this run had no unpaired spins. The relaxation and the second sampling of k took 11 min of wall time on 16 CPU cores.

Its atoms are S 1 to 4, Cl 5 to 16, Zn 17 to 35, Se 36 to 51 and Sb 52 to 56. These are the relaxed atoms nearest to the defect, and any others that moved far.

| Atom | From the defect (Å) | Offset x, y, z (Å) | Moved (Å) |
|---|---|---|---|
| Sb52 (the defect's) | 0.00 | 0.00 0.00 0.00 | 1.08 |
| Se41 | 2.68 | 1.50 −1.52 1.63 | 0.42 |
| Se36 | 2.81 | −0.15 −2.05 −1.92 | 0.66 |
| Se39 | 2.85 | −0.26 1.89 2.12 | 0.59 |
| Sb56 | 3.08 | 1.61 2.61 0.27 | 0.20 |
| Se37 | 3.41 | −2.20 −1.68 2.00 | 0.10 |
| Zn22 | 3.47 | 1.80 −0.94 −2.81 | 0.14 |
| Sb55 | 3.48 | −2.14 2.70 0.49 | 0.29 |
| Zn18 | 3.61 | −2.16 −0.95 −2.74 | 0.08 |
| Zn23 | 3.76 | 3.65 −0.67 0.64 | 0.17 |
| Cl9 | 3.79 | 1.78 1.41 −3.03 | 0.09 |
| Cl6 | 3.83 | −1.99 1.41 −2.96 | 0.20 |
| Sb54 | 4.03 | 1.66 −3.67 0.16 | 0.10 |
| Sb53 | 4.15 | −2.23 −3.49 0.27 | 0.18 |

These pairs are much closer than any of their kind in the perfect crystal: Sb–Sb at 3.08 Å.

VASP's levels round the last filled one were these, in eV.

```
 k-point     1 :       0.2300    0.2700    0.5000
  band No.  band energies     occupation
    224       1.2912      2.00000
    225       1.4033      2.00000
    226       1.5643      2.00000
    227       1.6716      2.00000
    228       1.8178      2.00000
    229       3.0299      2.00000
    230       3.9574      0.00000
    231       4.2902      0.00000
    232       4.3519      0.00000
    233       4.5045      0.00000
    234       4.6002      0.00000
    235       4.7497      0.00000
```

The mean potential at the atoms differs from the perfect cell's so that −0.164 eV is added to each, and the perfect cell's highest filled level, 1.482 eV, is taken away. The shares are from VASP's projections on the atoms.

| Band | Level (eV) | Filling | Atoms spanned | Largest shares |
|---|---|---|---|---|
| 228 | 0.17 | 1.00 | 10.6 | Se49 18%, Se39 16%, Se37 12% |
| 229 | 1.38 | 1.00 | 6.7 | Sb52 30%, Se49 16%, Se37 13% |
| 230 | 2.31 | 0.00 | 10.9 | Sb52 19%, Se41 11%, Sb54 11% |

VASP's potentials at the atoms were these, in eV.

```
       1 -92.5674       2 -92.5766       3 -92.6185       4 -92.5820       5 -97.0864
       6 -96.8780       7 -97.0540       8 -97.0989       9 -96.8771      10 -97.0964
      11 -97.1211      12 -96.8750      13 -97.0818      14 -97.0571      15 -96.8228
      16 -97.0667      17 -42.7797      18 -42.2599      19 -42.6605      20 -42.6137
      21 -42.7546      22 -42.2534      23 -42.0162      24 -42.6305      25 -42.6205
      26 -42.7580      27 -42.2191      28 -41.8604      29 -42.6441      30 -42.6276
      31 -42.7461      32 -42.2080      33 -41.7763      34 -42.6415      35 -42.6028
      36 -59.7581      37 -59.2833      38 -60.3285      39 -60.1059      40 -59.7138
      41 -60.3543      42 -60.3137      43 -60.2335      44 -59.6041      45 -59.7472
      46 -60.3574      47 -60.2980      48 -59.6230      49 -59.0796      50 -60.3429
      51 -60.3986      52 -95.0119      53 -95.8495      54 -96.2668      55 -95.9983
      56 -95.6359
```

The point-charge model gives +0.178 eV for the images. Beyond 5.04 Å the 35 far atoms' potentials differ from the model's by −0.205 V, with a scatter of 0.144 V. So E_corr = 0.178 − (−1)(−0.205) = −0.027 eV.

E_defect − E_perfect = −662.0816 − (−650.7006) = −11.381 eV.

With the second sampling of k the same atoms gave this.

```
   1 F= -.66174740E+03 E0= -.66174740E+03  d E =-.575875E-14
```

There the difference is −661.7474 − (−650.4129) = −11.335 eV. The error bar is √(0.046² + 0.144² + 0.001²), which is rounded to 0.15 eV.

Against the pure elements, with E_F = 0, E_f = −11.381 + (−0.027) + (−8.558) − (−25.542) + (−1)(1.203) = 4.37 ± 0.15 eV. It becomes 4.37 + (−1.61) − (−0.69) = 3.45 eV when Cl-rich and 4.37 + (−1.12) − (0.04) = 3.21 eV when Cl-poor.

##### Its transition levels

Its lowest states cross where E_F = (2.36 − (0.65))/1 = 1.71 eV, from +1 to 0 and E_F = (4.37 − (2.36))/1 = 2.01 eV, from 0 to −1.

#### The Sb-on-Se antisite, on site Se4

##### Charge +1

VASP printed this energy after each step of the relaxation, in eV, and then these last iterations.

```
   1 F= -.66173432E+03 E0= -.66173432E+03  d E =-.646507E-15
   1 F= -.66179765E+03 E0= -.66179765E+03  d E =-.661798E+03
   2 F= -.66203822E+03 E0= -.66203822E+03  d E =-.662038E+03
   3 F= -.66205285E+03 E0= -.66205285E+03  d E =-.662053E+03
   4 F= -.66206545E+03 E0= -.66206545E+03  d E =-.662065E+03
   5 F= -.66206814E+03 E0= -.66206814E+03  d E =-.662068E+03
   6 F= -.66207032E+03 E0= -.66207032E+03  d E =-.662070E+03
   7 F= -.66207121E+03 E0= -.66207121E+03  d E =-.662071E+03
   1 F= -.66207164E+03 E0= -.66207164E+03  d E =-.151311E-16

       N       E                     dE             d eps       ncg     rms          rms(c)
...
DAV:   2    -0.662086483491E+03    0.33427E-01   -0.18802E-01   572   0.199E+00    0.753E-01
DAV:   3    -0.662071494458E+03    0.14989E-01   -0.50267E-02   528   0.731E-01    0.322E-01
DAV:   4    -0.662071602968E+03   -0.10851E-03   -0.29997E-02   568   0.600E-01    0.217E-01
DAV:   5    -0.662071819891E+03   -0.21692E-03   -0.48040E-03   552   0.337E-01    0.215E-01
DAV:   6    -0.662071698488E+03    0.12140E-03   -0.41469E-04   400   0.176E-01    0.127E-01
DAV:   7    -0.662071635825E+03    0.62663E-04   -0.67104E-04   472   0.173E-01
   1 F= -.66207164E+03 E0= -.66207164E+03  d E =-.151311E-16

  free  energy   TOTEN  =      -662.07163583 eV
  energy  without entropy=     -662.07163583  energy(sigma->0) =     -662.07163583
```

It started from the perfect crystal's positions, slightly shaken. In 9 steps F fell by 0.34 eV, E0 ended at −662.0716 eV, and the largest force ended at 0.022 eV/Å. Its electrons are even in number, and this run had no unpaired spins. The relaxation and the second sampling of k took 4 min of wall time on 16 CPU cores.

Its atoms are S 1 to 4, Cl 5 to 16, Zn 17 to 36, Se 37 to 51 and Sb 52 to 56. These are the relaxed atoms nearest to the defect, and any others that moved far.

| Atom | From the defect (Å) | Offset x, y, z (Å) | Moved (Å) |
|---|---|---|---|
| Sb52 (the defect's) | 0.00 | 0.00 0.00 0.00 | 0.06 |
| Zn19 | 2.61 | 0.01 −2.52 −0.69 | 0.29 |
| Sb55 | 2.79 | −1.99 1.22 −1.54 | 0.10 |
| Sb56 | 2.80 | 1.99 1.22 −1.54 | 0.10 |
| Cl8 | 3.48 | 1.93 −0.76 2.80 | 0.05 |
| Cl5 | 3.49 | −1.93 −0.76 2.80 | 0.05 |
| Se49 | 3.67 | 1.95 3.10 0.24 | 0.02 |
| Se45 | 3.68 | −1.95 3.11 0.24 | 0.03 |
| Zn17 | 3.90 | 0.00 −0.05 3.90 | 0.08 |
| Se43 | 3.91 | 3.91 0.02 −0.10 | 0.06 |
| Se51 | 3.91 | −3.91 0.01 −0.12 | 0.07 |
| Se38 | 3.95 | −2.01 −3.39 0.30 | 0.11 |
| Se41 | 3.96 | 2.02 −3.39 0.30 | 0.12 |
| Zn29 | 4.19 | 0.01 4.10 −0.89 | 0.01 |

These pairs are much closer than any of their kind in the perfect crystal: Zn–Sb at 2.61 Å, Sb–Sb at 2.79 Å and Sb–Sb at 2.80 Å.

VASP's levels round the last filled one were these, in eV.

```
 k-point     1 :       0.2300    0.2700    0.5000
  band No.  band energies     occupation
    226       0.7776      2.00000
    227       0.8741      2.00000
    228       0.9497      2.00000
    229       1.0581      2.00000
    230       1.5045      2.00000
    231       1.6241      2.00000
    232       1.9268      0.00000
    233       4.1302      0.00000
    234       4.2496      0.00000
    235       4.3579      0.00000
    236       4.3734      0.00000
    237       4.4378      0.00000
```

The mean potential at the atoms differs from the perfect cell's so that −0.090 eV is added to each, and the perfect cell's highest filled level, 1.482 eV, is taken away. The shares are from VASP's projections on the atoms.

| Band | Level (eV) | Filling | Atoms spanned | Largest shares |
|---|---|---|---|---|
| 231 | 0.05 | 1.00 | 17.3 | Sb52 14%, Sb55 7%, Sb56 6% |
| 232 | 0.36 | 0.00 | 10.8 | Sb52 25%, Se37 7%, Se49 5% |

VASP's potentials at the atoms were these, in eV.

```
       1 -92.4648       2 -92.4354       3 -92.4184       4 -92.4352       5 -97.0629
       6 -96.8896       7 -96.8494       8 -97.0665       9 -96.8947      10 -96.8427
      11 -96.9467      12 -96.8715      13 -96.8676      14 -96.9419      15 -96.8738
      16 -96.8468      17 -42.6041      18 -42.3826      19 -42.5004      20 -42.4788
      21 -42.4035      22 -42.5673      23 -42.3806      24 -42.2978      25 -42.4828
      26 -42.3925      27 -42.5357      28 -42.3172      29 -42.2804      30 -42.4758
      31 -42.3921      32 -42.5623      33 -42.3183      34 -42.3015      35 -42.4739
      36 -42.3937      37 -60.1298      38 -60.2142      39 -60.2319      40 -60.0151
      41 -60.2221      42 -60.2240      43 -60.7076      44 -59.9946      45 -60.1844
      46 -60.2046      47 -60.6797      48 -60.0058      49 -60.1976      50 -60.2102
      51 -60.7069      52 -95.5190      53 -96.3614      54 -96.3696      55 -96.1117
      56 -96.1084
```

The point-charge model gives +0.178 eV for the images. Beyond 5.04 Å the 35 far atoms' potentials differ from the model's by −0.040 V, with a scatter of 0.075 V. So E_corr = 0.178 − (+1)(−0.040) = +0.218 eV.

E_defect − E_perfect = −662.0716 − (−650.7006) = −11.371 eV.

With the second sampling of k the same atoms gave this.

```
   1 F= -.66157014E+03 E0= -.66157014E+03  d E =-.481885E-21
```

There the difference is −661.5701 − (−650.4129) = −11.157 eV. The error bar is √(0.214² + 0.075² + 0.000²), which is rounded to 0.23 eV.

Against the pure elements, with E_F = 0, E_f = −11.371 + (0.218) − (−25.542) + (−14.157) + (+1)(1.203) = 1.44 ± 0.23 eV. It becomes 1.44 − (−0.69) + (0.04) = 2.16 eV when Cl-rich and 1.44 − (0.04) + (−0.45) = 0.95 eV when Cl-poor.

##### Charge 0

VASP printed this energy after each step of the relaxation, in eV, and then these last iterations.

```
   1 F= -.66011528E+03 E0= -.66011528E+03  d E =-.354417E-11  mag=     1.0000
   1 F= -.66014409E+03 E0= -.66014409E+03  d E =-.660144E+03  mag=     1.0000
   2 F= -.66022224E+03 E0= -.66022224E+03  d E =-.660222E+03  mag=     1.0000
   3 F= -.66022285E+03 E0= -.66022285E+03  d E =-.660223E+03  mag=     1.0000
   4 F= -.66025668E+03 E0= -.66025668E+03  d E =-.660257E+03  mag=     1.0000
   5 F= -.66025668E+03 E0= -.66025668E+03  d E =-.660257E+03  mag=     1.0000
   6 F= -.66026001E+03 E0= -.66026001E+03  d E =-.660260E+03  mag=     1.0000
   1 F= -.66026056E+03 E0= -.66026056E+03  d E =-.584956E-23  mag=     1.0000

       N       E                     dE             d eps       ncg     rms          rms(c)
DAV:   1    -0.660341378477E+03   -0.66034E+03   -0.42320E+00   992   0.461E+00    0.390E+00
DAV:   2    -0.660283277810E+03    0.58101E-01   -0.26125E-01   976   0.225E+00    0.115E+00
DAV:   3    -0.660258927074E+03    0.24351E-01   -0.10210E-01  1024   0.847E-01    0.328E-01
DAV:   4    -0.660260383327E+03   -0.14563E-02   -0.31718E-02  1200   0.605E-01    0.367E-01
DAV:   5    -0.660260615706E+03   -0.23238E-03   -0.24593E-03  1136   0.249E-01    0.263E-01
DAV:   6    -0.660260560994E+03    0.54712E-04   -0.25770E-04   528   0.119E-01
   1 F= -.66026056E+03 E0= -.66026056E+03  d E =-.584956E-23  mag=     1.0000

  free  energy   TOTEN  =      -660.26056099 eV
  energy  without entropy=     -660.26056099  energy(sigma->0) =     -660.26056099
```

It started from PET-MAD's structure, slightly shaken. In 8 steps F fell by 0.15 eV, E0 ended at −660.2606 eV, and the largest force ended at 0.023 eV/Å. The cell's moment is 1.00 μB. The relaxation and the second sampling of k took 25 min of wall time on 16 CPU cores.

Its atoms are S 1 to 4, Cl 5 to 16, Zn 17 to 36, Se 37 to 51 and Sb 52 to 56. These are the relaxed atoms nearest to the defect, and any others that moved far or hold much spin, with the moments that VASP found in their spheres.

| Atom | From the defect (Å) | Offset x, y, z (Å) | Moved (Å) | Moment (μB) |
|---|---|---|---|---|
| Sb52 (the defect's) | 0.00 | 0.00 0.00 0.00 | 0.25 | 0.23 |
| Zn19 | 2.66 | 0.00 −2.44 −1.06 | 0.18 | 0.06 |
| Sb55 | 2.82 | −1.97 1.13 −1.67 | 0.06 | −0.01 |
| Sb56 | 2.83 | 1.98 1.13 −1.67 | 0.06 | −0.01 |
| Cl8 | 3.45 | 1.97 −0.84 2.71 | 0.11 | 0.01 |
| Cl5 | 3.46 | −1.98 −0.84 2.70 | 0.11 | 0.01 |
| Se45 | 3.66 | −1.95 3.10 0.03 | 0.02 | 0.05 |
| Se49 | 3.66 | 1.95 3.10 0.03 | 0.02 | 0.05 |
| Zn17 | 3.67 | −0.01 −0.04 3.67 | 0.04 | 0.00 |
| Se41 | 3.86 | 1.98 −3.32 0.05 | 0.05 | 0.05 |
| Se38 | 3.87 | −1.97 −3.33 0.06 | 0.06 | 0.05 |
| Se51 | 3.93 | −3.93 0.00 −0.21 | 0.05 | 0.02 |
| Se43 | 3.93 | 3.93 0.00 −0.20 | 0.05 | 0.02 |
| Cl13 | 4.19 | −0.01 2.23 3.55 | 0.03 | 0.00 |

These pairs are much closer than any of their kind in the perfect crystal: Zn–Sb at 2.66 Å, Sb–Sb at 2.82 Å and Sb–Sb at 2.83 Å.

VASP's levels round the last filled one were these, in eV.

```
 spin component 1
 k-point     1 :       0.2300    0.2700    0.5000
  band No.  band energies     occupation
    227       0.9458      1.00000
    228       0.9763      1.00000
    229       1.0795      1.00000
    230       1.5541      1.00000
    231       1.7006      1.00000
    232       1.7822      1.00000
    233       4.1920      0.00000
    234       4.2764      0.00000
    235       4.3739      0.00000
    236       4.4377      0.00000
    237       4.4774      0.00000
    238       4.5576      0.00000
 spin component 2
 k-point     1 :       0.2300    0.2700    0.5000
  band No.  band energies     occupation
    226       0.8879      1.00000
    227       1.0015      1.00000
    228       1.0719      1.00000
    229       1.1516      1.00000
    230       1.6041      1.00000
    231       1.7636      1.00000
    232       2.3334      0.00000
    233       4.2034      0.00000
    234       4.2898      0.00000
    235       4.3855      0.00000
    236       4.4670      0.00000
    237       4.4933      0.00000
```

The mean potential at the atoms differs from the perfect cell's so that −0.103 eV is added to each, and the perfect cell's highest filled level, 1.482 eV, is taken away. The shares are from VASP's projections on the atoms.

| Spin | Band | Level (eV) | Filling | Atoms spanned | Largest shares |
|---|---|---|---|---|---|
| up | 231 | 0.12 | 1.00 | 15 | Sb52 16%, Sb55 10%, Sb56 8% |
| up | 232 | 0.20 | 1.00 | 15 | Sb52 18%, Se49 6%, Se45 6% |
| up | 233 | 2.61 | 0.00 | 11.3 | Sb53 15%, Sb54 15%, Se43 12% |
| down | 231 | 0.18 | 1.00 | 13.3 | Sb52 17%, Sb55 12%, Sb56 10% |
| down | 232 | 0.75 | 0.00 | 7.1 | Sb52 32%, Zn19 12%, Se41 7% |

E_defect − E_perfect = −660.2606 − (−650.7006) = −9.560 eV.

With the second sampling of k the same atoms gave this.

```
   1 F= -.65981703E+03 E0= -.65981703E+03  d E =-.179005E-15  mag=     1.0000
```

There the difference is −659.8170 − (−650.4129) = −9.404 eV. The error bar is √(0.156² + 0.001²), which is rounded to 0.16 eV.

Against the pure elements, with E_F = 0, E_f = −9.560 − (−25.542) + (−14.157) = 1.83 ± 0.16 eV. It becomes 1.83 − (−0.69) + (0.04) = 2.55 eV when Cl-rich and 1.83 − (0.04) + (−0.45) = 1.34 eV when Cl-poor.

##### Charge −1

VASP printed this energy after each step of the relaxation, in eV, and then these last iterations.

```
   1 F= -.65751782E+03 E0= -.65751782E+03  d E =-.409930E-19
   1 F= -.65789996E+03 E0= -.65789996E+03  d E =-.657900E+03
   2 F= -.65796602E+03 E0= -.65796602E+03  d E =-.657966E+03
   3 F= -.65801517E+03 E0= -.65801517E+03  d E =-.658015E+03
   4 F= -.65802735E+03 E0= -.65802735E+03  d E =-.658027E+03
   5 F= -.65803975E+03 E0= -.65803975E+03  d E =-.658040E+03
   6 F= -.65804326E+03 E0= -.65804326E+03  d E =-.658043E+03
   7 F= -.65804570E+03 E0= -.65804570E+03  d E =-.658046E+03
   8 F= -.65804646E+03 E0= -.65804646E+03  d E =-.658046E+03
   9 F= -.65804760E+03 E0= -.65804760E+03  d E =-.658048E+03
   1 F= -.65804814E+03 E0= -.65804814E+03  d E =-.435530E-16

       N       E                     dE             d eps       ncg     rms          rms(c)
DAV:   1    -0.658091854549E+03   -0.65809E+03   -0.26692E+00   508   0.380E+00    0.293E+00
DAV:   2    -0.658060629375E+03    0.31225E-01   -0.15722E-01   508   0.185E+00    0.862E-01
DAV:   3    -0.658047279208E+03    0.13350E-01   -0.55383E-02   512   0.664E-01    0.294E-01
DAV:   4    -0.658048058199E+03   -0.77899E-03   -0.20842E-02   664   0.530E-01    0.271E-01
DAV:   5    -0.658048213922E+03   -0.15572E-03   -0.20271E-03   568   0.216E-01    0.209E-01
DAV:   6    -0.658048137489E+03    0.76433E-04   -0.18144E-04   280   0.100E-01
   1 F= -.65804814E+03 E0= -.65804814E+03  d E =-.435530E-16

  free  energy   TOTEN  =      -658.04813749 eV
  energy  without entropy=     -658.04813749  energy(sigma->0) =     -658.04813749
```

It started from the perfect crystal's positions, slightly shaken. In 11 steps F fell by 0.53 eV, E0 ended at −658.0481 eV, and the largest force ended at 0.019 eV/Å. Its electrons are even in number, and this run had no unpaired spins. The relaxation and the second sampling of k took 12 min of wall time on 16 CPU cores.

Its atoms are S 1 to 4, Cl 5 to 16, Zn 17 to 36, Se 37 to 51 and Sb 52 to 56. These are the relaxed atoms nearest to the defect, and any others that moved far.

| Atom | From the defect (Å) | Offset x, y, z (Å) | Moved (Å) |
|---|---|---|---|
| Sb52 (the defect's) | 0.00 | 0.00 0.00 0.00 | 0.37 |
| Zn19 | 2.57 | 0.00 −2.26 −1.21 | 0.09 |
| Sb55 | 2.81 | −1.94 1.16 −1.67 | 0.15 |
| Sb56 | 2.81 | 1.94 1.15 −1.67 | 0.15 |
| Zn17 | 3.36 | 0.00 0.02 3.36 | 0.17 |
| Cl5 | 3.45 | −2.04 −0.89 2.63 | 0.25 |
| Cl8 | 3.46 | 2.06 −0.87 2.64 | 0.24 |
| Se49 | 3.76 | 1.97 3.20 −0.08 | 0.02 |
| Se45 | 3.77 | −1.98 3.20 −0.08 | 0.04 |
| Se41 | 3.86 | 1.96 −3.33 −0.08 | 0.14 |
| Se38 | 3.87 | −1.97 −3.33 −0.09 | 0.14 |
| Se51 | 3.90 | −3.89 −0.01 −0.29 | 0.13 |
| Se43 | 3.90 | 3.89 0.00 −0.27 | 0.13 |
| Cl13 | 4.12 | 0.00 2.31 3.42 | 0.04 |

These pairs are much closer than any of their kind in the perfect crystal: Zn–Sb at 2.57 Å, Sb–Sb at 2.81 Å and Sb–Sb at 2.81 Å.

VASP's levels round the last filled one were these, in eV.

```
 k-point     1 :       0.2300    0.2700    0.5000
  band No.  band energies     occupation
    227       1.0993      2.00000
    228       1.1345      2.00000
    229       1.2136      2.00000
    230       1.6624      2.00000
    231       1.8323      2.00000
    232       2.1280      2.00000
    233       4.2848      0.00000
    234       4.3087      0.00000
    235       4.4522      0.00000
    236       4.5317      0.00000
    237       4.6055      0.00000
    238       4.6810      0.00000
```

The mean potential at the atoms differs from the perfect cell's so that −0.103 eV is added to each, and the perfect cell's highest filled level, 1.482 eV, is taken away. The shares are from VASP's projections on the atoms.

| Band | Level (eV) | Filling | Atoms spanned | Largest shares |
|---|---|---|---|---|
| 231 | 0.25 | 1.00 | 13 | Sb52 17%, Sb55 13%, Sb56 11% |
| 232 | 0.54 | 1.00 | 9.2 | Sb52 25%, Zn19 12%, Se41 9% |
| 233 | 2.70 | 0.00 | 10.1 | Sb53 17%, Sb54 16%, Se43 13% |

VASP's potentials at the atoms were these, in eV.

```
       1 -92.5755       2 -92.6328       3 -92.6482       4 -92.6350       5 -97.1670
       6 -96.8799       7 -97.1418       8 -97.1490       9 -96.8640      10 -97.1456
      11 -97.2003      12 -96.8862      13 -97.1243      14 -97.2145      15 -96.8887
      16 -97.1564      17 -42.8358      18 -42.2256      19 -41.8476      20 -42.6718
      21 -42.6560      22 -42.8152      23 -42.2212      24 -42.0420      25 -42.6691
      26 -42.6723      27 -42.8304      28 -42.2576      29 -42.0822      30 -42.6918
      31 -42.6778      32 -42.8200      33 -42.2598      34 -42.0451      35 -42.6950
      36 -42.6766      37 -59.6940      38 -59.8564      39 -60.3901      40 -59.6282
      41 -59.8702      42 -60.3893      43 -60.4417      44 -59.7166      45 -59.7777
      46 -60.3766      47 -60.5110      48 -59.6328      49 -59.7767      50 -60.3837
      51 -60.4430      52 -94.3019      53 -96.1664      54 -96.1757      55 -95.5846
      56 -95.5906
```

The point-charge model gives +0.178 eV for the images. Beyond 5.04 Å the 37 far atoms' potentials differ from the model's by −0.140 V, with a scatter of 0.107 V. So E_corr = 0.178 − (−1)(−0.140) = +0.038 eV.

E_defect − E_perfect = −658.0481 − (−650.7006) = −7.347 eV.

With the second sampling of k the same atoms gave this.

```
   1 F= -.65769607E+03 E0= -.65769607E+03  d E =-.941887E-14
```

There the difference is −657.6961 − (−650.4129) = −7.283 eV. The error bar is √(0.064² + 0.107² + 0.000²), which is rounded to 0.13 eV.

Against the pure elements, with E_F = 0, E_f = −7.347 + (0.038) − (−25.542) + (−14.157) + (−1)(1.203) = 2.87 ± 0.13 eV. It becomes 2.87 − (−0.69) + (0.04) = 3.60 eV when Cl-rich and 2.87 − (0.04) + (−0.45) = 2.39 eV when Cl-poor.

##### Charge −2

VASP printed this energy after each step of the relaxation, in eV, and then these last iterations.

```
   1 F= -.65313309E+03 E0= -.65313017E+03  d E =-.584866E-02  mag=     0.9927
   1 F= -.65351227E+03 E0= -.65350977E+03  d E =-.653512E+03  mag=     0.9863
   2 F= -.65368602E+03 E0= -.65368602E+03  d E =-.653686E+03  mag=     1.0003
   3 F= -.65372867E+03 E0= -.65372867E+03  d E =-.653729E+03  mag=     0.9999
   4 F= -.65390000E+03 E0= -.65390000E+03  d E =-.653900E+03  mag=     1.0002
   5 F= -.65394611E+03 E0= -.65394611E+03  d E =-.653946E+03  mag=     1.0000
   6 F= -.65404644E+03 E0= -.65404644E+03  d E =-.654046E+03  mag=     1.0000
   7 F= -.65403768E+03 E0= -.65403768E+03  d E =-.654038E+03  mag=     0.9999
   8 F= -.65416020E+03 E0= -.65416020E+03  d E =-.654160E+03  mag=     0.9999
   9 F= -.65421385E+03 E0= -.65421385E+03  d E =-.654214E+03  mag=     1.0001
  10 F= -.65429191E+03 E0= -.65429191E+03  d E =-.654292E+03  mag=     1.0001
  11 F= -.65432551E+03 E0= -.65432551E+03  d E =-.654326E+03  mag=     1.0000
  12 F= -.65434396E+03 E0= -.65434396E+03  d E =-.654344E+03  mag=     1.0000
  13 F= -.65435295E+03 E0= -.65435295E+03  d E =-.654353E+03  mag=     1.0000
  14 F= -.65435851E+03 E0= -.65435851E+03  d E =-.654359E+03  mag=     1.0001
  15 F= -.65436116E+03 E0= -.65436116E+03  d E =-.654361E+03  mag=     1.0000
  16 F= -.65436260E+03 E0= -.65436260E+03  d E =-.654363E+03  mag=     1.0000
  17 F= -.65436404E+03 E0= -.65436404E+03  d E =-.654364E+03  mag=     1.0000
  18 F= -.65429772E+03 E0= -.65429772E+03  d E =-.654298E+03  mag=     1.0000
  19 F= -.65436522E+03 E0= -.65436522E+03  d E =-.654365E+03  mag=     1.0000
   1 F= -.65436578E+03 E0= -.65436578E+03  d E =-.101993E-27  mag=     1.0000

       N       E                     dE             d eps       ncg     rms          rms(c)
...
DAV:   3    -0.654366227207E+03    0.14388E-01   -0.49477E-02  1152   0.562E-01    0.329E-01
DAV:   4    -0.654365751068E+03    0.47614E-03   -0.28894E-02  1408   0.556E-01    0.232E-01
DAV:   5    -0.654366135392E+03   -0.38432E-03   -0.66984E-03  1072   0.244E-01    0.245E-01
DAV:   6    -0.654365900043E+03    0.23535E-03   -0.36375E-04   768   0.218E-01    0.135E-01
DAV:   7    -0.654365752259E+03    0.14778E-03   -0.96649E-04  1040   0.228E-01    0.496E-02
DAV:   8    -0.654365775870E+03   -0.23611E-04   -0.57950E-04   872   0.815E-02
   1 F= -.65436578E+03 E0= -.65436578E+03  d E =-.101993E-27  mag=     1.0000

  free  energy   TOTEN  =      -654.36577587 eV
  energy  without entropy=     -654.36577587  energy(sigma->0) =     -654.36577587
```

It started from the perfect crystal's positions, slightly shaken. In 21 steps F fell by 1.23 eV, E0 ended at −654.3658 eV, and the largest force ended at 0.027 eV/Å. The cell's moment is 1.00 μB. The relaxation and the second sampling of k took 33 min of wall time on 16 CPU cores.

Its atoms are S 1 to 4, Cl 5 to 16, Zn 17 to 36, Se 37 to 51 and Sb 52 to 56. These are the relaxed atoms nearest to the defect, and any others that moved far or hold much spin, with the moments that VASP found in their spheres.

| Atom | From the defect (Å) | Offset x, y, z (Å) | Moved (Å) | Moment (μB) |
|---|---|---|---|---|
| Sb52 (the defect's) | 0.00 | 0.00 0.00 0.00 | 0.55 | 0.01 |
| Zn19 | 2.57 | 0.01 −2.25 −1.23 | 0.22 | 0.00 |
| Sb55 | 2.82 | −1.98 1.05 −1.71 | 0.40 | 0.00 |
| Sb56 | 2.82 | 1.98 1.05 −1.71 | 0.40 | 0.00 |
| Zn17 | 2.86 | 0.00 0.16 2.85 | 0.53 | 0.00 |
| Cl5 | 3.43 | −2.15 −0.89 2.53 | 0.41 | 0.00 |
| Cl8 | 3.43 | 2.13 −0.90 2.53 | 0.42 | 0.00 |
| Se45 | 3.75 | −2.04 3.14 −0.21 | 0.20 | 0.00 |
| Se49 | 3.75 | 2.04 3.14 −0.20 | 0.20 | 0.00 |
| Se38 | 3.92 | −1.93 −3.40 −0.26 | 0.34 | 0.00 |
| Se41 | 3.93 | 1.94 −3.41 −0.26 | 0.35 | 0.00 |
| Se43 | 3.95 | 3.92 −0.09 −0.43 | 0.33 | 0.12 |
| Se51 | 3.96 | −3.93 −0.09 −0.43 | 0.34 | 0.12 |
| Cl13 | 4.08 | −0.01 2.46 3.26 | 0.04 | 0.00 |
| Zn29 | 4.19 | 0.00 4.00 −1.25 | 0.34 | 0.00 |
| Sb53 | 5.90 | −1.61 −5.35 −1.89 | 0.50 | 0.11 |
| Sb54 | 5.90 | 1.61 −5.36 −1.88 | 0.50 | 0.11 |
| Se47 | 6.20 | −0.01 6.20 −0.20 | 0.52 | 0.03 |

These pairs are much closer than any of their kind in the perfect crystal: Zn–Sb at 2.57 Å, Sb–Sb at 2.82 Å, Sb–Sb at 2.82 Å and Zn–Sb at 2.86 Å.

VASP's levels round the last filled one were these, in eV.

```
 spin component 1
 k-point     1 :       0.2300    0.2700    0.5000
  band No.  band energies     occupation
    228       1.1088      1.00000
    229       1.3007      1.00000
    230       1.4801      1.00000
    231       1.6529      1.00000
    232       2.0708      1.00000
    233       3.0023      1.00000
    234       4.3435      0.00000
    235       4.4806      0.00000
    236       4.5043      0.00000
    237       4.5613      0.00000
    238       4.6436      0.00000
    239       4.9798      0.00000
 spin component 2
 k-point     1 :       0.2300    0.2700    0.5000
  band No.  band energies     occupation
    227       1.1110      1.00000
    228       1.1321      1.00000
    229       1.3394      1.00000
    230       1.5442      1.00000
    231       1.6877      1.00000
    232       2.0985      1.00000
    233       3.6273      0.00000
    234       4.3625      0.00000
    235       4.5136      0.00000
    236       4.5722      0.00000
    237       4.6089      0.00000
    238       4.7134      0.00000
```

The mean potential at the atoms differs from the perfect cell's so that −0.121 eV is added to each, and the perfect cell's highest filled level, 1.482 eV, is taken away. The shares are from VASP's projections on the atoms.

| Spin | Band | Level (eV) | Filling | Atoms spanned | Largest shares |
|---|---|---|---|---|---|
| up | 232 | 0.47 | 1.00 | 10.1 | Sb52 21%, Zn19 10%, Se45 10% |
| up | 233 | 1.40 | 1.00 | 7.5 | Se51 18%, Se43 18%, Sb54 17% |
| up | 234 | 2.74 | 0.00 | 17.9 | Zn17 16%, Sb54 8%, Sb53 7% |
| down | 232 | 0.49 | 1.00 | 10 | Sb52 21%, Zn19 10%, Se45 10% |
| down | 233 | 2.02 | 0.00 | 6.9 | Sb53 19%, Sb54 19%, Se51 18% |

VASP's potentials at the atoms were these, in eV.

```
       1 -92.5348       2 -92.6473       3 -92.7126       4 -92.6373       5 -97.0745
       6 -96.8555       7 -97.2651       8 -97.0922       9 -96.8724      10 -97.2457
      11 -97.2904      12 -96.9154      13 -97.0997      14 -97.2908      15 -96.9242
      16 -97.2508      17 -42.8040      18 -42.2097      19 -41.8863      20 -42.7042
      21 -42.7402      22 -42.8601      23 -42.2095      24 -41.9558      25 -42.7072
      26 -42.7690      27 -42.9455      28 -42.2759      29 -42.1227      30 -42.7806
      31 -42.7518      32 -42.8553      33 -42.2775      34 -41.9553      35 -42.7809
      36 -42.7688      37 -59.4637      38 -59.8119      39 -60.4558      40 -59.5984
      41 -59.8196      42 -60.4548      43 -59.9522      44 -59.6517      45 -59.8128
      46 -60.4088      47 -60.4008      48 -59.6094      49 -59.8088      50 -60.4101
      51 -59.9538      52 -94.4984      53 -95.7901      54 -95.7973      55 -95.5576
      56 -95.5570
```

The point-charge model gives +0.711 eV for the images. Beyond 5.04 Å the 37 far atoms' potentials differ from the model's by −0.225 V, with a scatter of 0.189 V. So E_corr = 0.711 − (−2)(−0.225) = +0.261 eV.

E_defect − E_perfect = −654.3658 − (−650.7006) = −3.665 eV.

With the second sampling of k the same atoms gave this.

```
   1 F= -.65404292E+03 E0= -.65404292E+03  d E =-.221915E-20  mag=     1.0000
```

There the difference is −654.0429 − (−650.4129) = −3.630 eV. The error bar is √(0.035² + 0.378² + 0.001²), which is rounded to 0.38 eV.

Against the pure elements, with E_F = 0, E_f = −3.665 + (0.261) − (−25.542) + (−14.157) + (−2)(1.203) = 5.57 ± 0.38 eV. It becomes 5.57 − (−0.69) + (0.04) = 6.30 eV when Cl-rich and 5.57 − (0.04) + (−0.45) = 5.09 eV when Cl-poor.

##### Charge −3

VASP printed this energy after each step of the relaxation, in eV, and then these last iterations.

```
   1 F= -.64870909E+03 E0= -.64870166E+03  d E =-.148596E-01
   1 F= -.64910678E+03 E0= -.64909882E+03  d E =-.649107E+03
   2 F= -.64925959E+03 E0= -.64925619E+03  d E =-.649260E+03
   3 F= -.64949353E+03 E0= -.64949352E+03  d E =-.649494E+03
   4 F= -.64979234E+03 E0= -.64979234E+03  d E =-.649792E+03
   5 F= -.65008602E+03 E0= -.65008602E+03  d E =-.650086E+03
   6 F= -.65054939E+03 E0= -.65054939E+03  d E =-.650549E+03
   7 F= -.65090530E+03 E0= -.65090530E+03  d E =-.650905E+03
   8 F= -.65105430E+03 E0= -.65105430E+03  d E =-.651054E+03
   9 F= -.65107561E+03 E0= -.65107561E+03  d E =-.651076E+03
  10 F= -.65112855E+03 E0= -.65112855E+03  d E =-.651129E+03
  11 F= -.65115094E+03 E0= -.65115094E+03  d E =-.651151E+03
  12 F= -.65117159E+03 E0= -.65117159E+03  d E =-.651172E+03
  13 F= -.65117728E+03 E0= -.65117728E+03  d E =-.651177E+03
  14 F= -.65118568E+03 E0= -.65118568E+03  d E =-.651186E+03
  15 F= -.65118864E+03 E0= -.65118864E+03  d E =-.651189E+03
  16 F= -.65119143E+03 E0= -.65119143E+03  d E =-.651191E+03
  17 F= -.65119388E+03 E0= -.65119388E+03  d E =-.651194E+03
  18 F= -.65119650E+03 E0= -.65119650E+03  d E =-.651197E+03
  19 F= -.65119831E+03 E0= -.65119831E+03  d E =-.651198E+03
   1 F= -.65119924E+03 E0= -.65119924E+03  d E =-.275039E-11

       N       E                     dE             d eps       ncg     rms          rms(c)
...
DAV:   3    -0.651198324531E+03    0.25967E-01   -0.99438E-02   560   0.770E-01    0.423E-01
DAV:   4    -0.651199070334E+03   -0.74580E-03   -0.50673E-02   688   0.746E-01    0.354E-01
DAV:   5    -0.651199557013E+03   -0.48668E-03   -0.75996E-03   560   0.354E-01    0.324E-01
DAV:   6    -0.651199337627E+03    0.21939E-03   -0.55456E-04   464   0.169E-01    0.211E-01
DAV:   7    -0.651199218991E+03    0.11864E-03   -0.12374E-03   544   0.178E-01    0.653E-02
DAV:   8    -0.651199241130E+03   -0.22138E-04   -0.43653E-04   392   0.962E-02
   1 F= -.65119924E+03 E0= -.65119924E+03  d E =-.275039E-11

  free  energy   TOTEN  =      -651.19924113 eV
  energy  without entropy=     -651.19924113  energy(sigma->0) =     -651.19924113
```

It started from the perfect crystal's positions, slightly shaken. In 21 steps F fell by 2.49 eV, E0 ended at −651.1992 eV, and the largest force ended at 0.031 eV/Å. Its electrons are even in number, and this run had no unpaired spins. The relaxation and the second sampling of k took 22 min of wall time on 16 CPU cores.

Its atoms are S 1 to 4, Cl 5 to 16, Zn 17 to 36, Se 37 to 51 and Sb 52 to 56. These are the relaxed atoms nearest to the defect, and any others that moved far.

| Atom | From the defect (Å) | Offset x, y, z (Å) | Moved (Å) |
|---|---|---|---|
| Sb52 (the defect's) | 0.00 | 0.00 0.00 0.00 | 0.58 |
| Zn19 | 2.55 | 0.01 −2.27 −1.18 | 0.28 |
| Zn17 | 2.75 | 0.00 0.15 2.75 | 0.61 |
| Sb55 | 2.80 | −2.08 0.96 −1.62 | 0.57 |
| Sb56 | 2.80 | 2.07 0.97 −1.62 | 0.56 |
| Cl8 | 3.52 | 2.07 −1.06 2.64 | 0.60 |
| Cl5 | 3.52 | −2.07 −1.07 2.65 | 0.61 |
| Se49 | 3.73 | 2.04 3.12 −0.21 | 0.24 |
| Se45 | 3.73 | −2.05 3.12 −0.22 | 0.24 |
| Se51 | 3.88 | −3.87 −0.15 −0.19 | 0.52 |
| Se43 | 3.89 | 3.88 −0.14 −0.21 | 0.50 |
| Se38 | 3.98 | −1.91 −3.48 −0.32 | 0.43 |
| Se41 | 3.99 | 1.92 −3.48 −0.31 | 0.44 |
| Cl13 | 4.08 | 0.00 2.45 3.27 | 0.04 |
| Zn29 | 4.13 | 0.00 3.93 −1.27 | 0.42 |
| Se37 | 4.43 | −0.01 −2.51 −3.65 | 0.37 |
| Sb53 | 5.92 | −1.45 −5.39 −1.97 | 0.64 |
| Sb54 | 5.92 | 1.46 −5.39 −1.97 | 0.65 |
| Se47 | 6.11 | −0.01 6.11 −0.20 | 0.62 |

These pairs are much closer than any of their kind in the perfect crystal: Zn–Sb at 2.55 Å, Zn–Sb at 2.75 Å, Sb–Sb at 2.80 Å and Sb–Sb at 2.80 Å.

VASP's levels round the last filled one were these, in eV.

```
 k-point     1 :       0.2300    0.2700    0.5000
  band No.  band energies     occupation
    228       1.2620      2.00000
    229       1.4507      2.00000
    230       1.5193      2.00000
    231       1.7486      2.00000
    232       2.2003      2.00000
    233       2.8344      2.00000
    234       4.3592      0.00000
    235       4.5137      0.00000
    236       4.6074      0.00000
    237       4.6569      0.00000
    238       4.8928      0.00000
    239       5.0424      0.00000
```

The mean potential at the atoms differs from the perfect cell's so that −0.130 eV is added to each, and the perfect cell's highest filled level, 1.482 eV, is taken away. The shares are from VASP's projections on the atoms.

| Band | Level (eV) | Filling | Atoms spanned | Largest shares |
|---|---|---|---|---|
| 231 | 0.14 | 1.00 | 16.6 | Se51 11%, Se43 11%, Sb52 10% |
| 232 | 0.59 | 1.00 | 10.9 | Sb52 19%, Se51 9%, Se45 9% |
| 233 | 1.22 | 1.00 | 7.5 | Se51 20%, Se43 20%, Sb54 16% |
| 234 | 2.75 | 0.00 | 23.8 | Zn17 15%, Sb52 4%, Cl8 3% |

VASP's potentials at the atoms were these, in eV.

```
       1 -92.5355       2 -92.7256       3 -92.8123       4 -92.7178       5 -97.1357
       6 -96.9090       7 -97.3828       8 -97.1368       9 -96.9177      10 -97.3921
      11 -97.3973      12 -97.0100      13 -97.1890      14 -97.4067      15 -96.9975
      16 -97.3575      17 -42.8430      18 -42.2575      19 -41.8081      20 -42.7925
      21 -42.8673      22 -42.9925      23 -42.2542      24 -41.8311      25 -42.7942
      26 -42.9187      27 -43.0839      28 -42.3341      29 -42.0428      30 -42.9052
      31 -42.8804      32 -43.0015      33 -42.3374      34 -41.8314      35 -42.9045
      36 -42.9136      37 -59.3759      38 -59.6536      39 -60.5609      40 -59.5737
      41 -59.6721      42 -60.5709      43 -59.3608      44 -59.6606      45 -59.7202
      46 -60.4984      47 -60.1244      48 -59.5737      49 -59.7229      50 -60.5038
      51 -59.3393      52 -94.4237      53 -95.3073      54 -95.3023      55 -95.3804
      56 -95.3834
```

The point-charge model gives +1.599 eV for the images. Beyond 5.04 Å the 38 far atoms' potentials differ from the model's by −0.281 V, with a scatter of 0.297 V. So E_corr = 1.599 − (−3)(−0.281) = +0.756 eV.

E_defect − E_perfect = −651.1992 − (−650.7006) = −0.499 eV.

With the second sampling of k the same atoms gave this.

```
   1 F= -.65092532E+03 E0= -.65092532E+03  d E =-.593039E-27
```

There the difference is −650.9253 − (−650.4129) = −0.512 eV. The error bar is √(0.014² + 0.891² + 0.001²), which is rounded to 0.89 eV.

Against the pure elements, with E_F = 0, E_f = −0.499 + (0.756) − (−25.542) + (−14.157) + (−3)(1.203) = 8.03 ± 0.89 eV. It becomes 8.03 − (−0.69) + (0.04) = 8.76 eV when Cl-rich and 8.03 − (0.04) + (−0.45) = 7.55 eV when Cl-poor.

##### Its transition levels

Its lowest states cross where E_F = (1.83 − (1.44))/1 = 0.39 eV, from +1 to 0 and E_F = (2.87 − (1.83))/1 = 1.05 eV, from 0 to −1.

#### The Sb-on-S antisite, on site S1

##### Charge +1

VASP printed this energy after each step of the relaxation, in eV, and then these last iterations.

```
   1 F= -.66538976E+03 E0= -.66538574E+03  d E =-.804505E-02
   1 F= -.66646388E+03 E0= -.66646387E+03  d E =-.666464E+03
   2 F= -.66656240E+03 E0= -.66656240E+03  d E =-.666562E+03
   3 F= -.66658081E+03 E0= -.66658081E+03  d E =-.666581E+03
   4 F= -.66659306E+03 E0= -.66659306E+03  d E =-.666593E+03
   5 F= -.66659674E+03 E0= -.66659674E+03  d E =-.666597E+03
   6 F= -.66659827E+03 E0= -.66659827E+03  d E =-.666598E+03
   1 F= -.66659881E+03 E0= -.66659881E+03  d E =-.653505E-09

       N       E                     dE             d eps       ncg     rms          rms(c)
...
DAV:   2    -0.666687441763E+03   -0.14981E-01   -0.19059E+00   696   0.523E+00    0.194E+00
DAV:   3    -0.666613883771E+03    0.73558E-01   -0.13192E+00   632   0.381E+00    0.967E-01
DAV:   4    -0.666596518247E+03    0.17366E-01   -0.29020E-01   688   0.164E+00    0.397E-01
DAV:   5    -0.666598780527E+03   -0.22623E-02   -0.54566E-02   584   0.766E-01    0.250E-01
DAV:   6    -0.666598767996E+03    0.12531E-04   -0.87967E-03   608   0.553E-01    0.148E-01
DAV:   7    -0.666598806225E+03   -0.38230E-04   -0.75365E-04   432   0.115E-01
   1 F= -.66659881E+03 E0= -.66659881E+03  d E =-.653505E-09

  free  energy   TOTEN  =      -666.59880623 eV
  energy  without entropy=     -666.59880622  energy(sigma->0) =     -666.59880623
```

It started from the perfect crystal's positions, slightly shaken. In 8 steps F fell by 1.21 eV, E0 ended at −666.5988 eV, and the largest force ended at 0.028 eV/Å. Its electrons are even in number, and this run had no unpaired spins. The relaxation and the second sampling of k took 5 min of wall time on 16 CPU cores.

Its atoms are S 1 to 3, Cl 4 to 15, Zn 16 to 35, Se 36 to 51 and Sb 52 to 56. These are the relaxed atoms nearest to the defect, and any others that moved far.

| Atom | From the defect (Å) | Offset x, y, z (Å) | Moved (Å) |
|---|---|---|---|
| Sb52 (the defect's) | 0.00 | 0.00 0.00 0.00 | 0.07 |
| Zn16 | 2.56 | −0.02 1.26 −2.23 | 0.37 |
| Zn24 | 2.56 | 2.18 0.72 1.14 | 0.22 |
| Zn19 | 2.57 | −2.19 0.72 1.14 | 0.26 |
| Zn20 | 2.58 | 0.01 −2.58 0.14 | 0.24 |
| Cl7 | 3.72 | 1.95 0.32 −3.15 | 0.17 |
| Cl4 | 3.75 | −1.97 0.32 −3.17 | 0.19 |
| Cl6 | 3.86 | 0.00 −3.26 −2.06 | 0.11 |
| Cl5 | 3.86 | −1.98 −0.06 3.32 | 0.08 |
| Cl8 | 3.89 | 2.03 −0.06 3.32 | 0.11 |
| Se46 | 3.91 | −1.96 3.16 1.22 | 0.03 |
| Se50 | 3.92 | 1.96 3.16 1.22 | 0.02 |
| Zn30 | 3.99 | 0.00 3.99 0.02 | 0.05 |
| S1 | 4.02 | 4.02 −0.06 0.03 | 0.12 |
| Cl12 | 4.16 | −0.01 3.51 −2.24 | 0.31 |

These pairs are much closer than any of their kind in the perfect crystal: Sb–Zn at 2.56 Å, Sb–Zn at 2.56 Å, Sb–Zn at 2.57 Å and Sb–Zn at 2.58 Å.

VASP's levels round the last filled one were these, in eV.

```
 k-point     1 :       0.2300    0.2700    0.5000
  band No.  band energies     occupation
    226       0.9276      2.00000
    227       1.1047      2.00000
    228       1.1814      2.00000
    229       1.3342      2.00000
    230       1.4205      2.00000
    231       1.4939      2.00000
    232       1.6605      0.00000
    233       4.1658      0.00000
    234       4.2095      0.00000
    235       4.2652      0.00000
    236       4.4192      0.00000
    237       4.4320      0.00000
```

The mean potential at the atoms differs from the perfect cell's so that −0.064 eV is added to each, and the perfect cell's highest filled level, 1.482 eV, is taken away. The shares are from VASP's projections on the atoms.

| Band | Level (eV) | Filling | Atoms spanned | Largest shares |
|---|---|---|---|---|
| 231 | −0.05 | 1.00 | 23.3 | Sb52 14%, Se36 5%, Se47 5% |
| 232 | 0.11 | 0.00 | 17.1 | Sb52 19%, Se39 5%, Se51 4% |

The orbital that holds the hole, or part of it, spans 17.1 atoms and lies near the valence band's edge, so the hole has gone to the band. From this start the defect doesn't localise that carrier, so this isn't counted as a charge state of its own. The carrier is taken as free, which leaves out any weaker binding.

##### Charge 0

VASP printed this energy after each step of the relaxation, in eV, and then these last iterations.

```
   1 F= -.66487708E+03 E0= -.66487707E+03  d E =-.766036E-05  mag=     1.0002
   1 F= -.66502519E+03 E0= -.66502519E+03  d E =-.665025E+03  mag=     1.0000
   2 F= -.66506475E+03 E0= -.66506475E+03  d E =-.665065E+03  mag=     1.0000
   3 F= -.66507800E+03 E0= -.66507800E+03  d E =-.665078E+03  mag=     1.0000
   4 F= -.66508145E+03 E0= -.66508145E+03  d E =-.665081E+03  mag=     1.0000
   5 F= -.66508335E+03 E0= -.66508335E+03  d E =-.665083E+03  mag=     1.0000
   6 F= -.66508406E+03 E0= -.66508406E+03  d E =-.665084E+03  mag=     1.0000
   7 F= -.66508487E+03 E0= -.66508487E+03  d E =-.665085E+03  mag=     1.0000
   1 F= -.66508504E+03 E0= -.66508504E+03  d E =-.735730E-14  mag=     1.0000

       N       E                     dE             d eps       ncg     rms          rms(c)
DAV:   1    -0.665109440220E+03   -0.66511E+03   -0.13509E+00  1072   0.315E+00    0.216E+00
DAV:   2    -0.665093562348E+03    0.15878E-01   -0.11183E-01  1024   0.168E+00    0.630E-01
DAV:   3    -0.665085027001E+03    0.85353E-02   -0.34390E-02  1064   0.507E-01    0.244E-01
DAV:   4    -0.665084992057E+03    0.34944E-04   -0.15057E-02  1560   0.513E-01    0.197E-01
DAV:   5    -0.665085138875E+03   -0.14682E-03   -0.27509E-03  1104   0.192E-01    0.168E-01
DAV:   6    -0.665085040586E+03    0.98289E-04   -0.15810E-04   560   0.127E-01
   1 F= -.66508504E+03 E0= -.66508504E+03  d E =-.735730E-14  mag=     1.0000

  free  energy   TOTEN  =      -665.08504059 eV
  energy  without entropy=     -665.08504059  energy(sigma->0) =     -665.08504059
```

It started from PET-MAD's structure, slightly shaken. In 9 steps F fell by 0.21 eV, E0 ended at −665.0850 eV, and the largest force ended at 0.024 eV/Å. The cell's moment is 1.00 μB. The relaxation and the second sampling of k took 16 min of wall time on 16 CPU cores.

Its atoms are S 1 to 3, Cl 4 to 15, Zn 16 to 35, Se 36 to 51 and Sb 52 to 56. These are the relaxed atoms nearest to the defect, and any others that moved far or hold much spin, with the moments that VASP found in their spheres.

| Atom | From the defect (Å) | Offset x, y, z (Å) | Moved (Å) | Moment (μB) |
|---|---|---|---|---|
| Sb52 (the defect's) | 0.00 | 0.00 0.00 0.00 | 0.07 | 0.25 |
| Zn16 | 2.54 | −0.01 1.19 −2.24 | 0.35 | 0.01 |
| Zn24 | 2.56 | 2.18 0.68 1.14 | 0.24 | 0.02 |
| Zn19 | 2.56 | −2.19 0.68 1.13 | 0.25 | 0.03 |
| Zn20 | 2.60 | 0.00 −2.60 0.14 | 0.23 | 0.04 |
| Cl7 | 3.76 | 1.99 0.29 −3.18 | 0.19 | 0.02 |
| Cl4 | 3.77 | −2.00 0.29 −3.19 | 0.19 | 0.02 |
| Cl6 | 3.88 | 0.00 −3.28 −2.07 | 0.10 | 0.02 |
| Se46 | 3.88 | −1.96 3.13 1.20 | 0.02 | 0.04 |
| Se50 | 3.88 | 1.96 3.13 1.20 | 0.01 | 0.03 |
| Cl5 | 3.94 | −2.15 −0.06 3.30 | 0.20 | 0.01 |
| Cl8 | 3.95 | 2.16 −0.06 3.31 | 0.23 | 0.01 |
| Zn30 | 3.95 | 0.00 3.95 0.00 | 0.05 | 0.00 |
| S1 | 4.02 | 4.02 −0.08 −0.01 | 0.13 | 0.00 |
| Cl12 | 4.13 | −0.01 3.46 −2.26 | 0.31 | 0.00 |

These pairs are much closer than any of their kind in the perfect crystal: Sb–Zn at 2.54 Å, Sb–Zn at 2.56 Å, Sb–Zn at 2.56 Å and Sb–Zn at 2.60 Å.

VASP's levels round the last filled one were these, in eV.

```
 spin component 1
 k-point     1 :       0.2300    0.2700    0.5000
  band No.  band energies     occupation
    227       1.0309      1.00000
    228       1.1774      1.00000
    229       1.1912      1.00000
    230       1.3201      1.00000
    231       1.4556      1.00000
    232       1.6129      1.00000
    233       4.2043      0.00000
    234       4.2373      0.00000
    235       4.3029      0.00000
    236       4.4744      0.00000
    237       4.5117      0.00000
    238       4.5800      0.00000
 spin component 2
 k-point     1 :       0.2300    0.2700    0.5000
  band No.  band energies     occupation
    226       0.9990      1.00000
    227       1.1416      1.00000
    228       1.2445      1.00000
    229       1.3628      1.00000
    230       1.4649      1.00000
    231       1.6006      1.00000
    232       1.9777      0.00000
    233       4.2095      0.00000
    234       4.2419      0.00000
    235       4.3072      0.00000
    236       4.4777      0.00000
    237       4.5178      0.00000
```

The mean potential at the atoms differs from the perfect cell's so that −0.093 eV is added to each, and the perfect cell's highest filled level, 1.482 eV, is taken away. The shares are from VASP's projections on the atoms.

| Spin | Band | Level (eV) | Filling | Atoms spanned | Largest shares |
|---|---|---|---|---|---|
| up | 232 | 0.04 | 1.00 | 21.5 | Se39 8%, Se51 7%, Se43 7% |
| up | 233 | 2.63 | 0.00 | 13.4 | Sb55 12%, Sb56 11%, Sb53 10% |
| down | 231 | 0.03 | 1.00 | 23.8 | Se39 7%, Se51 7%, Se43 7% |
| down | 232 | 0.40 | 0.00 | 6.8 | Sb52 35%, Zn20 8%, Zn19 6% |

E_defect − E_perfect = −665.0850 − (−650.7006) = −14.384 eV.

With the second sampling of k the same atoms gave this.

```
   1 F= -.66478007E+03 E0= -.66478007E+03  d E =-.175727E-17  mag=     1.0000
```

There the difference is −664.7801 − (−650.4129) = −14.367 eV. The error bar is √(0.017² + 0.000²), which is rounded to 0.02 eV.

Against the pure elements, with E_F = 0, E_f = −14.384 − (−25.542) + (−7.876) = 3.28 ± 0.02 eV. It becomes 3.28 − (−0.69) + (−0.23) = 3.74 eV when Cl-rich and 3.28 − (0.04) + (−0.71) = 2.53 eV when Cl-poor.

##### Charge −1

VASP printed this energy after each step of the relaxation, in eV, and then these last iterations.

```
   1 F= -.66232466E+03 E0= -.66232466E+03  d E =-.398580E-11
   1 F= -.66312469E+03 E0= -.66312469E+03  d E =-.663125E+03
   2 F= -.66325147E+03 E0= -.66325147E+03  d E =-.663251E+03
   3 F= -.66327599E+03 E0= -.66327599E+03  d E =-.663276E+03
   4 F= -.66328904E+03 E0= -.66328904E+03  d E =-.663289E+03
   5 F= -.66329450E+03 E0= -.66329450E+03  d E =-.663294E+03
   6 F= -.66329623E+03 E0= -.66329623E+03  d E =-.663296E+03
   7 F= -.66329714E+03 E0= -.66329714E+03  d E =-.663297E+03
   1 F= -.66329767E+03 E0= -.66329767E+03  d E =-.335790E-18

       N       E                     dE             d eps       ncg     rms          rms(c)
...
DAV:   3    -0.663296938293E+03    0.27672E-01   -0.95098E-02   544   0.839E-01    0.424E-01
DAV:   4    -0.663297765837E+03   -0.82754E-03   -0.56280E-02   576   0.581E-01    0.353E-01
DAV:   5    -0.663298043111E+03   -0.27727E-03   -0.70707E-03   536   0.401E-01    0.322E-01
DAV:   6    -0.663297811480E+03    0.23163E-03   -0.91373E-04   536   0.218E-01    0.185E-01
DAV:   7    -0.663297629050E+03    0.18243E-03   -0.91864E-04   528   0.213E-01    0.545E-02
DAV:   8    -0.663297670577E+03   -0.41528E-04   -0.79726E-04   472   0.100E-01
   1 F= -.66329767E+03 E0= -.66329767E+03  d E =-.335790E-18

  free  energy   TOTEN  =      -663.29767058 eV
  energy  without entropy=     -663.29767058  energy(sigma->0) =     -663.29767058
```

It started from the perfect crystal's positions, slightly shaken. In 9 steps F fell by 0.97 eV, E0 ended at −663.2977 eV, and the largest force ended at 0.024 eV/Å. Its electrons are even in number, and this run had no unpaired spins. The relaxation and the second sampling of k took 11 min of wall time on 16 CPU cores.

Its atoms are S 1 to 3, Cl 4 to 15, Zn 16 to 35, Se 36 to 51 and Sb 52 to 56. These are the relaxed atoms nearest to the defect, and any others that moved far.

| Atom | From the defect (Å) | Offset x, y, z (Å) | Moved (Å) |
|---|---|---|---|
| Sb52 (the defect's) | 0.00 | 0.00 0.00 0.00 | 0.04 |
| Zn16 | 2.49 | 0.00 1.14 −2.21 | 0.22 |
| Zn20 | 2.50 | 0.00 −2.49 −0.05 | 0.19 |
| Zn19 | 2.50 | −2.06 0.81 1.15 | 0.14 |
| Zn24 | 2.50 | 2.06 0.80 1.16 | 0.16 |
| Cl4 | 3.88 | −2.05 0.42 −3.27 | 0.28 |
| Cl7 | 3.88 | 2.04 0.42 −3.28 | 0.29 |
| S1 | 3.96 | 3.96 0.02 0.02 | 0.07 |
| S3 | 3.97 | −3.97 0.02 0.02 | 0.06 |
| Se42 | 3.98 | 1.95 −3.25 1.22 | 0.09 |
| Se38 | 3.99 | −1.96 −3.25 1.22 | 0.09 |
| Zn30 | 4.00 | 0.00 4.00 0.03 | 0.08 |
| Se50 | 4.01 | 1.99 3.26 1.22 | 0.07 |
| Cl6 | 4.01 | −0.01 −3.35 −2.20 | 0.23 |
| Cl8 | 4.05 | 2.30 0.00 3.34 | 0.39 |
| Cl5 | 4.06 | −2.33 0.00 3.33 | 0.37 |

These pairs are much closer than any of their kind in the perfect crystal: Sb–Zn at 2.49 Å, Sb–Zn at 2.50 Å, Sb–Zn at 2.50 Å and Sb–Zn at 2.50 Å.

VASP's levels round the last filled one were these, in eV.

```
 k-point     1 :       0.2300    0.2700    0.5000
  band No.  band energies     occupation
    227       1.1265      2.00000
    228       1.2867      2.00000
    229       1.3987      2.00000
    230       1.5484      2.00000
    231       1.5671      2.00000
    232       1.6561      2.00000
    233       4.0824      0.00000
    234       4.1214      0.00000
    235       4.1921      0.00000
    236       4.3481      0.00000
    237       4.3945      0.00000
    238       4.4788      0.00000
```

The mean potential at the atoms differs from the perfect cell's so that −0.108 eV is added to each, and the perfect cell's highest filled level, 1.482 eV, is taken away. The shares are from VASP's projections on the atoms.

| Band | Level (eV) | Filling | Atoms spanned | Largest shares |
|---|---|---|---|---|
| 232 | 0.07 | 1.00 | 9.6 | Sb52 28%, Zn20 10%, Zn19 6% |
| 233 | 2.49 | 0.00 | 12.4 | Se51 13%, Se43 12%, Sb55 11% |

VASP's potentials at the atoms were these, in eV.

```
       1 -92.3946       2 -92.4339       3 -92.3864       4 -96.8237       5 -96.8508
       6 -96.7986       7 -96.8461       8 -96.8646       9 -96.9379      10 -97.0076
      11 -96.9780      12 -96.8433      13 -97.0081      14 -96.9790      15 -96.9306
      16 -42.2125      17 -42.3970      18 -42.3198      19 -42.1126      20 -42.0813
      21 -42.6199      22 -42.3992      23 -42.3240      24 -42.1236      25 -42.4758
      26 -42.5996      27 -42.4056      28 -42.3332      29 -42.5126      30 -42.4753
      31 -42.6132      32 -42.4085      33 -42.3278      34 -42.5131      35 -42.4720
      36 -59.9572      37 -60.1287      38 -60.1811      39 -60.5948      40 -59.9852
      41 -60.1239      42 -60.1897      43 -60.6603      44 -59.9971      45 -60.1073
      46 -60.1926      47 -60.6390      48 -59.9906      49 -60.1087      50 -60.2011
      51 -60.6622      52 -93.5760      53 -96.3905      54 -96.3887      55 -96.3858
      56 -96.3864
```

The point-charge model gives +0.178 eV for the images. Beyond 5.04 Å the 32 far atoms' potentials differ from the model's by −0.109 V, with a scatter of 0.039 V. So E_corr = 0.178 − (−1)(−0.109) = +0.069 eV.

E_defect − E_perfect = −663.2977 − (−650.7006) = −12.597 eV.

With the second sampling of k the same atoms gave this.

```
   1 F= -.66300725E+03 E0= -.66300725E+03  d E =-.515572E-19
```

There the difference is −663.0072 − (−650.4129) = −12.594 eV. The error bar is √(0.003² + 0.039² + 0.002²), which is rounded to 0.04 eV.

Against the pure elements, with E_F = 0, E_f = −12.597 + (0.069) − (−25.542) + (−7.876) + (−1)(1.203) = 3.94 ± 0.04 eV. It becomes 3.94 − (−0.69) + (−0.23) = 4.40 eV when Cl-rich and 3.94 − (0.04) + (−0.71) = 3.18 eV when Cl-poor.

##### Charge −2

VASP printed this energy after each step of the relaxation, in eV, and then these last iterations.

```
   1 F= -.65824531E+03 E0= -.65824530E+03  d E =-.135546E-04  mag=     1.0011
   1 F= -.65904654E+03 E0= -.65904654E+03  d E =-.659047E+03  mag=     0.9999
   2 F= -.65924623E+03 E0= -.65924623E+03  d E =-.659246E+03  mag=     1.0000
   3 F= -.65932246E+03 E0= -.65932246E+03  d E =-.659322E+03  mag=     0.9999
   4 F= -.65960537E+03 E0= -.65960537E+03  d E =-.659605E+03  mag=     1.0001
   5 F= -.65970026E+03 E0= -.65970026E+03  d E =-.659700E+03  mag=     1.0000
   6 F= -.65972053E+03 E0= -.65972053E+03  d E =-.659721E+03  mag=     1.0000
   7 F= -.65972675E+03 E0= -.65972675E+03  d E =-.659727E+03  mag=     1.0000
   8 F= -.65974157E+03 E0= -.65974157E+03  d E =-.659742E+03  mag=     1.0000
   9 F= -.65974632E+03 E0= -.65974632E+03  d E =-.659746E+03  mag=     1.0001
  10 F= -.65974813E+03 E0= -.65974813E+03  d E =-.659748E+03  mag=     1.0000
  11 F= -.65974880E+03 E0= -.65974880E+03  d E =-.659749E+03  mag=     1.0000
   1 F= -.65974922E+03 E0= -.65974922E+03  d E =-.423668E-27  mag=     1.0000

       N       E                     dE             d eps       ncg     rms          rms(c)
...
DAV:   3    -0.659748808162E+03    0.19777E-01   -0.73169E-02  1032   0.797E-01    0.371E-01
DAV:   4    -0.659749286069E+03   -0.47791E-03   -0.32340E-02  1472   0.732E-01    0.289E-01
DAV:   5    -0.659749492286E+03   -0.20622E-03   -0.40842E-03  1152   0.239E-01    0.239E-01
DAV:   6    -0.659749343002E+03    0.14928E-03   -0.31803E-04   640   0.124E-01    0.136E-01
DAV:   7    -0.659749225487E+03    0.11751E-03   -0.84140E-04   920   0.137E-01    0.568E-02
DAV:   8    -0.659749218436E+03    0.70513E-05   -0.25743E-04   624   0.630E-02
   1 F= -.65974922E+03 E0= -.65974922E+03  d E =-.423668E-27  mag=     1.0000

  free  energy   TOTEN  =      -659.74921844 eV
  energy  without entropy=     -659.74921844  energy(sigma->0) =     -659.74921844
```

It started from the perfect crystal's positions, slightly shaken. In 13 steps F fell by 1.50 eV, E0 ended at −659.7492 eV, and the largest force ended at 0.032 eV/Å. The cell's moment is 1.00 μB. The relaxation and the second sampling of k took 20 min of wall time on 16 CPU cores.

Its atoms are S 1 to 3, Cl 4 to 15, Zn 16 to 35, Se 36 to 51 and Sb 52 to 56. These are the relaxed atoms nearest to the defect, and any others that moved far or hold much spin, with the moments that VASP found in their spheres.

| Atom | From the defect (Å) | Offset x, y, z (Å) | Moved (Å) | Moment (μB) |
|---|---|---|---|---|
| Sb52 (the defect's) | 0.00 | 0.00 0.00 0.00 | 0.10 | 0.00 |
| Zn16 | 2.49 | −0.02 1.12 −2.22 | 0.31 | 0.00 |
| Zn19 | 2.49 | −2.04 0.86 1.15 | 0.20 | 0.00 |
| Zn20 | 2.49 | 0.01 −2.49 −0.04 | 0.13 | 0.00 |
| Zn24 | 2.50 | 2.05 0.82 1.17 | 0.17 | 0.00 |
| Cl7 | 3.78 | 2.03 0.30 −3.17 | 0.23 | 0.00 |
| Cl4 | 3.84 | −2.05 0.34 −3.22 | 0.30 | 0.00 |
| S3 | 3.95 | −3.95 0.01 0.06 | 0.11 | 0.00 |
| S1 | 3.97 | 3.97 0.03 0.07 | 0.11 | 0.00 |
| Se38 | 3.98 | −1.94 −3.24 1.24 | 0.03 | 0.00 |
| Cl5 | 3.98 | −2.20 0.11 3.32 | 0.32 | 0.00 |
| Se42 | 3.98 | 1.96 −3.24 1.24 | 0.03 | 0.00 |
| Zn30 | 4.00 | 0.00 4.00 0.03 | 0.04 | 0.00 |
| Cl8 | 4.02 | 2.26 0.00 3.33 | 0.32 | 0.00 |
| Se48 | 6.71 | −3.91 −2.80 4.68 | 0.30 | 0.05 |
| Sb56 | 6.97 | 2.34 1.14 6.47 | 0.38 | 0.11 |
| Se47 | 8.13 | 0.02 −5.54 −5.94 | 0.09 | 0.11 |
| Sb53 | 8.56 | 5.54 1.16 6.43 | 0.33 | 0.12 |

These pairs are much closer than any of their kind in the perfect crystal: Sb–Zn at 2.49 Å, Sb–Zn at 2.49 Å, Sb–Zn at 2.49 Å and Sb–Zn at 2.50 Å.

VASP's levels round the last filled one were these, in eV.

```
 spin component 1
 k-point     1 :       0.2300    0.2700    0.5000
  band No.  band energies     occupation
    228       1.2826      1.00000
    229       1.3828      1.00000
    230       1.4582      1.00000
    231       1.4991      1.00000
    232       1.6128      1.00000
    233       2.7978      1.00000
    234       4.1509      0.00000
    235       4.3407      0.00000
    236       4.4659      0.00000
    237       4.4948      0.00000
    238       4.5917      0.00000
    239       4.6806      0.00000
 spin component 2
 k-point     1 :       0.2300    0.2700    0.5000
  band No.  band energies     occupation
    227       1.2058      1.00000
    228       1.3263      1.00000
    229       1.4217      1.00000
    230       1.4616      1.00000
    231       1.5067      1.00000
    232       1.6401      1.00000
    233       3.4391      0.00000
    234       4.1869      0.00000
    235       4.3861      0.00000
    236       4.5049      0.00000
    237       4.5524      0.00000
    238       4.6441      0.00000
```

The mean potential at the atoms differs from the perfect cell's so that −0.123 eV is added to each, and the perfect cell's highest filled level, 1.482 eV, is taken away. The shares are from VASP's projections on the atoms.

| Spin | Band | Level (eV) | Filling | Atoms spanned | Largest shares |
|---|---|---|---|---|---|
| up | 233 | 1.19 | 1.00 | 7.8 | Sb53 18%, Sb56 18%, Se47 16% |
| up | 234 | 2.55 | 0.00 | 10.6 | Sb55 18%, Se51 12%, Sb54 11% |
| down | 232 | 0.04 | 1.00 | 21.8 | Sb52 13%, Se39 7%, Se48 6% |
| down | 233 | 1.83 | 0.00 | 7.3 | Sb56 20%, Sb53 20%, Se47 16% |

VASP's potentials at the atoms were these, in eV.

```
       1 -92.5161       2 -92.5465       3 -92.5238       4 -96.9665       5 -96.8516
       6 -96.9997       7 -96.9718       8 -96.8574       9 -97.1055      10 -97.1450
      11 -96.9711      12 -97.0251      13 -97.1392      14 -96.9588      15 -97.1219
      16 -42.3806      17 -42.3335      18 -42.1573      19 -42.2190      20 -42.2412
      21 -42.8030      22 -42.3476      23 -42.2774      24 -42.2434      25 -42.6195
      26 -42.7569      27 -42.3576      28 -42.1694      29 -42.6432      30 -42.6270
      31 -42.7673      32 -42.3196      33 -42.2052      34 -42.6146      35 -42.6348
      36 -59.7892      37 -60.0119      38 -60.2883      39 -60.1183      40 -59.8143
      41 -60.0420      42 -60.2523      43 -60.5231      44 -59.8221      45 -60.0257
      46 -60.2804      47 -60.1177      48 -59.6415      49 -60.0030      50 -60.2844
      51 -60.5348      52 -93.6872      53 -95.9630      54 -96.1904      55 -96.1934
      56 -95.9773
```

The point-charge model gives +0.711 eV for the images. Beyond 5.04 Å the 32 far atoms' potentials differ from the model's by −0.306 V, with a scatter of 0.254 V. So E_corr = 0.711 − (−2)(−0.306) = +0.099 eV.

E_defect − E_perfect = −659.7492 − (−650.7006) = −9.049 eV.

With the second sampling of k the same atoms gave this.

```
   1 F= -.65948561E+03 E0= -.65948561E+03  d E =-.204580E-23  mag=     1.0000
```

There the difference is −659.4856 − (−650.4129) = −9.073 eV. The error bar is √(0.024² + 0.507² + 0.001²), which is rounded to 0.51 eV.

Against the pure elements, with E_F = 0, E_f = −9.049 + (0.099) − (−25.542) + (−7.876) + (−2)(1.203) = 6.31 ± 0.51 eV. It becomes 6.31 − (−0.69) + (−0.23) = 6.77 eV when Cl-rich and 6.31 − (0.04) + (−0.71) = 5.56 eV when Cl-poor.

##### Charge −3

VASP printed this energy after each step of the relaxation, in eV, and then these last iterations.

```
   1 F= -.65380363E+03 E0= -.65379190E+03  d E =-.234605E-01
   1 F= -.65485486E+03 E0= -.65485486E+03  d E =-.654855E+03
   2 F= -.65512523E+03 E0= -.65512523E+03  d E =-.655125E+03
   3 F= -.65542109E+03 E0= -.65542109E+03  d E =-.655421E+03
   4 F= -.65593610E+03 E0= -.65593610E+03  d E =-.655936E+03
   5 F= -.65591221E+03 E0= -.65591221E+03  d E =-.655912E+03
   6 F= -.65622737E+03 E0= -.65622737E+03  d E =-.656227E+03
   7 F= -.65636304E+03 E0= -.65636304E+03  d E =-.656363E+03
   8 F= -.65657000E+03 E0= -.65657000E+03  d E =-.656570E+03
   9 F= -.65666735E+03 E0= -.65666735E+03  d E =-.656667E+03
  10 F= -.65678576E+03 E0= -.65678576E+03  d E =-.656786E+03
  11 F= -.65680799E+03 E0= -.65680799E+03  d E =-.656808E+03
  12 F= -.65682428E+03 E0= -.65682428E+03  d E =-.656824E+03
  13 F= -.65683100E+03 E0= -.65683100E+03  d E =-.656831E+03
  14 F= -.65683699E+03 E0= -.65683699E+03  d E =-.656837E+03
  15 F= -.65683845E+03 E0= -.65683845E+03  d E =-.656838E+03
   1 F= -.65683946E+03 E0= -.65683946E+03  d E =-.827585E-11

       N       E                     dE             d eps       ncg     rms          rms(c)
...
DAV:   2    -0.656859563969E+03    0.48810E-01   -0.22818E-01   504   0.208E+00    0.986E-01
DAV:   3    -0.656838667926E+03    0.20896E-01   -0.84022E-02   536   0.691E-01    0.333E-01
DAV:   4    -0.656839477285E+03   -0.80936E-03   -0.29077E-02   680   0.555E-01    0.302E-01
DAV:   5    -0.656839638348E+03   -0.16106E-03   -0.25778E-03   576   0.225E-01    0.227E-01
DAV:   6    -0.656839515428E+03    0.12292E-03   -0.24342E-04   304   0.133E-01    0.114E-01
DAV:   7    -0.656839457777E+03    0.57651E-04   -0.72332E-04   408   0.840E-02
   1 F= -.65683946E+03 E0= -.65683946E+03  d E =-.827585E-11

  free  energy   TOTEN  =      -656.83945778 eV
  energy  without entropy=     -656.83945778  energy(sigma->0) =     -656.83945778
```

It started from the perfect crystal's positions, slightly shaken. In 17 steps F fell by 3.04 eV, E0 ended at −656.8395 eV, and the largest force ended at 0.026 eV/Å. Its electrons are even in number, and this run had no unpaired spins. The relaxation and the second sampling of k took 19 min of wall time on 16 CPU cores.

Its atoms are S 1 to 3, Cl 4 to 15, Zn 16 to 35, Se 36 to 51 and Sb 52 to 56. These are the relaxed atoms nearest to the defect, and any others that moved far.

| Atom | From the defect (Å) | Offset x, y, z (Å) | Moved (Å) |
|---|---|---|---|
| Sb52 (the defect's) | 0.00 | 0.00 0.00 0.00 | 0.26 |
| Zn19 | 2.50 | −2.02 0.85 1.19 | 0.32 |
| Zn20 | 2.50 | 0.00 −2.50 0.01 | 0.13 |
| Zn24 | 2.50 | 2.04 0.81 1.20 | 0.29 |
| Zn16 | 2.50 | −0.05 1.06 −2.26 | 0.45 |
| Cl7 | 3.73 | 2.06 0.25 −3.09 | 0.31 |
| Cl4 | 3.74 | −2.14 0.21 −3.06 | 0.30 |
| S1 | 3.96 | 3.96 0.01 0.11 | 0.24 |
| S3 | 3.97 | −3.96 0.00 0.18 | 0.23 |
| Cl5 | 3.97 | −2.11 0.12 3.36 | 0.37 |
| Zn30 | 3.98 | 0.00 3.98 0.06 | 0.17 |
| Se42 | 3.99 | 1.95 −3.24 1.29 | 0.17 |
| Se38 | 4.00 | −1.94 −3.25 1.30 | 0.16 |
| Cl6 | 4.02 | 0.01 −3.39 −2.16 | 0.12 |
| Cl8 | 4.03 | 2.27 −0.05 3.32 | 0.38 |
| Cl12 | 4.04 | −0.02 3.39 −2.20 | 0.40 |
| Se46 | 4.04 | −1.99 3.28 1.27 | 0.31 |
| Zn17 | 4.61 | −1.92 −2.20 3.57 | 0.36 |
| Zn32 | 5.77 | 1.86 4.13 3.58 | 0.31 |
| Se48 | 6.72 | −3.93 −2.76 4.70 | 0.50 |
| Cl14 | 6.94 | −6.10 0.06 3.30 | 0.37 |
| Se43 | 6.94 | 3.99 0.42 −5.66 | 0.41 |
| Sb55 | 6.98 | −1.81 0.79 6.69 | 0.34 |
| Sb56 | 6.98 | 2.48 0.91 6.46 | 0.55 |

These pairs are much closer than any of their kind in the perfect crystal: Sb–Zn at 2.50 Å, Sb–Zn at 2.50 Å, Sb–Zn at 2.50 Å and Sb–Zn at 2.50 Å.

VASP's levels round the last filled one were these, in eV.

```
 k-point     1 :       0.2300    0.2700    0.5000
  band No.  band energies     occupation
    228       1.3358      2.00000
    229       1.3595      2.00000
    230       1.4102      2.00000
    231       1.5301      2.00000
    232       1.6352      2.00000
    233       2.5477      2.00000
    234       4.3635      0.00000
    235       4.4210      0.00000
    236       4.5069      0.00000
    237       4.6157      0.00000
    238       4.7389      0.00000
    239       4.8353      0.00000
```

The mean potential at the atoms differs from the perfect cell's so that −0.136 eV is added to each, and the perfect cell's highest filled level, 1.482 eV, is taken away. The shares are from VASP's projections on the atoms.

| Band | Level (eV) | Filling | Atoms spanned | Largest shares |
|---|---|---|---|---|
| 233 | 0.93 | 1.00 | 7.3 | Se47 19%, Sb53 18%, Sb56 18% |
| 234 | 2.75 | 0.00 | 9.3 | Sb55 21%, Se51 16%, Sb54 14% |

VASP's potentials at the atoms were these, in eV.

```
       1 -92.6510       2 -92.6459       3 -92.6459       4 -97.0140       5 -96.8637
       6 -97.1624       7 -97.0629       8 -96.9249       9 -97.2943      10 -97.2823
      11 -97.0027      12 -97.1617      13 -97.2322      14 -96.9625      15 -97.3034
      16 -42.5492      17 -42.3304      18 -42.0269      19 -42.3346      20 -42.3935
      21 -42.9502      22 -42.3592      23 -42.1778      24 -42.3854      25 -42.7896
      26 -42.8988      27 -42.3661      28 -42.0125      29 -42.7690      30 -42.7839
      31 -42.8782      32 -42.3150      33 -42.0965      34 -42.7271      35 -42.7984
      36 -59.6945      37 -59.8603      38 -60.3984      39 -59.6119      40 -59.7370
      41 -59.9474      42 -60.3585      43 -60.2339      44 -59.7171      45 -59.9379
      46 -60.3819      47 -59.5456      48 -59.4860      49 -59.8444      50 -60.4009
      51 -60.4253      52 -93.8082      53 -95.4276      54 -95.9821      55 -95.9884
      56 -95.4356
```

The point-charge model gives +1.599 eV for the images. Beyond 5.04 Å the 32 far atoms' potentials differ from the model's by −0.502 V, with a scatter of 0.517 V. So E_corr = 1.599 − (−3)(−0.502) = +0.094 eV.

E_defect − E_perfect = −656.8395 − (−650.7006) = −6.139 eV.

With the second sampling of k the same atoms gave this.

```
   1 F= -.65660955E+03 E0= -.65660955E+03  d E =-.263215E-12
```

There the difference is −656.6096 − (−650.4129) = −6.197 eV. The error bar is √(0.058² + 1.552² + 0.001²), which is rounded to 1.56 eV.

Against the pure elements, with E_F = 0, E_f = −6.139 + (0.094) − (−25.542) + (−7.876) + (−3)(1.203) = 8.01 ± 1.56 eV. It becomes 8.01 − (−0.69) + (−0.23) = 8.47 eV when Cl-rich and 8.01 − (0.04) + (−0.71) = 7.26 eV when Cl-poor.

##### Its transition levels

Its lowest states cross where E_F = (3.94 − (3.28))/1 = 0.65 eV, from 0 to −1 and E_F = (8.01 − (3.94))/2 = 2.04 eV, from −1 to −3.

#### The Se vacancy, on site Se4

##### Charge +2

VASP printed this energy after each step of the relaxation, in eV, and then these last iterations.

```
   1 F= -.63743291E+03 E0= -.63743291E+03  d E =-.116276E-13
   1 F= -.63774223E+03 E0= -.63774223E+03  d E =-.637742E+03
   2 F= -.63805648E+03 E0= -.63805648E+03  d E =-.638056E+03
   3 F= -.63806289E+03 E0= -.63806289E+03  d E =-.638063E+03
   4 F= -.63830962E+03 E0= -.63830962E+03  d E =-.638310E+03
   5 F= -.63831028E+03 E0= -.63831028E+03  d E =-.638310E+03
   6 F= -.63834945E+03 E0= -.63834945E+03  d E =-.638349E+03
   7 F= -.63834526E+03 E0= -.63834526E+03  d E =-.638345E+03
   8 F= -.63836250E+03 E0= -.63836250E+03  d E =-.638362E+03
   9 F= -.63836056E+03 E0= -.63836056E+03  d E =-.638361E+03
  10 F= -.63836532E+03 E0= -.63836532E+03  d E =-.638365E+03
   1 F= -.63836538E+03 E0= -.63836538E+03  d E =-.253801E-25

       N       E                     dE             d eps       ncg     rms          rms(c)
...
DAV:   2    -0.638391578139E+03    0.60785E-01   -0.36108E-01   520   0.342E+00    0.114E+00
DAV:   3    -0.638363932371E+03    0.27646E-01   -0.11414E-01   512   0.831E-01    0.464E-01
DAV:   4    -0.638365388409E+03   -0.14560E-02   -0.59876E-02   584   0.723E-01    0.348E-01
DAV:   5    -0.638365666978E+03   -0.27857E-03   -0.72801E-03   536   0.352E-01    0.299E-01
DAV:   6    -0.638365471318E+03    0.19566E-03   -0.68858E-04   512   0.203E-01    0.179E-01
DAV:   7    -0.638365378839E+03    0.92479E-04   -0.90486E-04   496   0.163E-01
   1 F= -.63836538E+03 E0= -.63836538E+03  d E =-.253801E-25

  free  energy   TOTEN  =      -638.36537884 eV
  energy  without entropy=     -638.36537884  energy(sigma->0) =     -638.36537884
```

At this charge every ion could keep its nominal one. It started from the perfect crystal's positions, slightly shaken. In 12 steps F fell by 0.93 eV, E0 ended at −638.3654 eV, and the largest force ended at 0.043 eV/Å. Its electrons are even in number, and this run had no unpaired spins. The relaxation and the second sampling of k took 12 min of wall time on 16 CPU cores.

Its atoms are S 1 to 4, Cl 5 to 16, Zn 17 to 36, Se 37 to 51 and Sb 52 to 55. These are the relaxed atoms nearest to the defect, and any others that moved far.

| Atom | From the defect (Å) | Offset x, y, z (Å) | Moved (Å) |
|---|---|---|---|
| Zn19 | 2.56 | 0.00 −2.45 −0.75 | 0.15 |
| Sb55 | 3.03 | 2.12 1.41 −1.64 | 0.40 |
| Sb54 | 3.03 | −2.12 1.40 −1.65 | 0.40 |
| Cl5 | 3.50 | −1.92 −0.75 2.83 | 0.10 |
| Cl8 | 3.50 | 1.92 −0.75 2.83 | 0.10 |
| Se49 | 3.62 | 1.91 3.06 0.31 | 0.04 |
| Se45 | 3.62 | −1.92 3.06 0.30 | 0.04 |
| Se41 | 3.75 | 1.97 −3.17 0.37 | 0.18 |
| Se38 | 3.76 | −1.98 −3.18 0.37 | 0.17 |
| Se43 | 3.92 | 3.91 0.14 −0.10 | 0.20 |
| Se51 | 3.92 | −3.92 0.14 −0.10 | 0.21 |
| Zn17 | 3.94 | 0.00 −0.07 3.94 | 0.06 |
| Zn29 | 4.24 | 0.00 4.17 −0.78 | 0.12 |
| Se37 | 4.30 | 0.00 −3.00 −3.08 | 0.16 |

VASP's levels round the last filled one were these, in eV.

```
 k-point     1 :       0.2300    0.2700    0.5000
  band No.  band energies     occupation
    223       0.4431      2.00000
    224       0.4569      2.00000
    225       0.5790      2.00000
    226       0.6738      2.00000
    227       0.8817      2.00000
    228       0.9807      2.00000
    229       2.6064      0.00000
    230       2.9364      0.00000
    231       3.8678      0.00000
    232       3.9448      0.00000
    233       3.9958      0.00000
    234       4.0652      0.00000
```

The mean potential at the atoms differs from the perfect cell's so that +0.166 eV is added to each, and the perfect cell's highest filled level, 1.482 eV, is taken away. The shares are from VASP's projections on the atoms.

| Band | Level (eV) | Filling | Atoms spanned | Largest shares |
|---|---|---|---|---|
| 228 | −0.34 | 1.00 | 16.9 | Se47 13%, Se43 9%, Se51 9% |
| 229 | 1.29 | 0.00 | 8.1 | Sb54 20%, Sb55 20%, Se40 13% |
| 230 | 1.62 | 0.00 | 9.5 | Sb55 20%, Sb54 19%, Se48 9% |

VASP's potentials at the atoms were these, in eV.

```
       1 -92.5948       2 -92.5193       3 -92.5336       4 -92.5400       5 -96.9597
       6 -97.2279       7 -96.9034       8 -96.9619       9 -97.2455      10 -96.8899
      11 -96.9662      12 -97.1413      13 -96.8770      14 -96.9898      15 -97.1525
      16 -96.9091      17 -42.5515      18 -42.9156      19 -43.0337      20 -42.6608
      21 -42.5391      22 -42.5536      23 -42.9156      24 -42.7014      25 -42.6604
      26 -42.5047      27 -42.5774      28 -42.6770      29 -42.5173      30 -42.6052
      31 -42.4760      32 -42.5568      33 -42.6770      34 -42.7022      35 -42.6090
      36 -42.5115      37 -60.5458      38 -60.6169      39 -60.4606      40 -60.9770
      41 -60.6212      42 -60.4584      43 -60.9762      44 -60.2241      45 -60.4395
      46 -60.4164      47 -60.9970      48 -60.9729      49 -60.4465      50 -60.4146
      51 -60.9794      52 -96.6733      53 -96.6723      54 -96.9563      55 -96.9628
```

The point-charge model gives +0.711 eV for the images. Beyond 5.04 Å the 36 far atoms' potentials differ from the model's by +0.291 V, with a scatter of 0.278 V. So E_corr = 0.711 − (+2)(0.291) = +0.129 eV.

E_defect − E_perfect = −638.3654 − (−650.7006) = 12.335 eV.

With the second sampling of k the same atoms gave this.

```
   1 F= -.63808591E+03 E0= -.63808591E+03  d E =-.166668E-17
```

There the difference is −638.0859 − (−650.4129) = 12.327 eV. The error bar is √(0.008² + 0.557² + 0.001²), which is rounded to 0.56 eV.

Against the pure elements, with E_F = 0, E_f = 12.335 + (0.129) + (−14.157) + (+2)(1.203) = 0.71 ± 0.56 eV. It becomes 0.71 + (0.04) = 0.75 eV when Cl-rich and 0.71 + (−0.45) = 0.27 eV when Cl-poor.

##### Charge +1

VASP printed this energy after each step of the relaxation, in eV, and then these last iterations.

```
   1 F= -.63602309E+03 E0= -.63602309E+03  d E =-.847770E-13  mag=     1.0000
   1 F= -.63605524E+03 E0= -.63605524E+03  d E =-.636055E+03  mag=     1.0000
   2 F= -.63624361E+03 E0= -.63624361E+03  d E =-.636244E+03  mag=     1.0000
   3 F= -.63626093E+03 E0= -.63626093E+03  d E =-.636261E+03  mag=     1.0000
   4 F= -.63628662E+03 E0= -.63628662E+03  d E =-.636287E+03  mag=     1.0000
   5 F= -.63628912E+03 E0= -.63628912E+03  d E =-.636289E+03  mag=     1.0000
   6 F= -.63629183E+03 E0= -.63629183E+03  d E =-.636292E+03  mag=     1.0000
   1 F= -.63629238E+03 E0= -.63629238E+03  d E =-.544286E-24  mag=     1.0000

       N       E                     dE             d eps       ncg     rms          rms(c)
...
DAV:   3    -0.636292303734E+03    0.23622E-01   -0.96977E-02  1032   0.704E-01    0.389E-01
DAV:   4    -0.636292694032E+03   -0.39030E-03   -0.40011E-02  1224   0.595E-01    0.293E-01
DAV:   5    -0.636292847050E+03   -0.15302E-03   -0.53740E-03  1112   0.307E-01    0.260E-01
DAV:   6    -0.636292605971E+03    0.24108E-03   -0.55409E-04   904   0.182E-01    0.152E-01
DAV:   7    -0.636292368192E+03    0.23778E-03   -0.94959E-04  1040   0.186E-01    0.516E-02
DAV:   8    -0.636292376599E+03   -0.84076E-05   -0.58490E-04   824   0.777E-02
   1 F= -.63629238E+03 E0= -.63629238E+03  d E =-.544286E-24  mag=     1.0000

  free  energy   TOTEN  =      -636.29237660 eV
  energy  without entropy=     -636.29237660  energy(sigma->0) =     -636.29237660
```

It has 1 electron more than the nominal charges would give. It started from the perfect crystal's positions, slightly shaken. In 8 steps F fell by 0.27 eV, E0 ended at −636.2924 eV, and the largest force ended at 0.025 eV/Å. The cell's moment is 1.00 μB. The relaxation and the second sampling of k took 11 min of wall time on 16 CPU cores.

Its atoms are S 1 to 4, Cl 5 to 16, Zn 17 to 36, Se 37 to 51 and Sb 52 to 55. These are the relaxed atoms nearest to the defect, and any others that moved far or hold much spin, with the moments that VASP found in their spheres.

| Atom | From the defect (Å) | Offset x, y, z (Å) | Moved (Å) | Moment (μB) |
|---|---|---|---|---|
| Sb55 | 2.52 | 1.79 1.14 −1.35 | 0.17 | 0.16 |
| Zn19 | 2.58 | 0.01 −2.44 −0.83 | 0.14 | 0.00 |
| Sb54 | 2.60 | −1.84 1.17 −1.40 | 0.11 | 0.12 |
| Cl5 | 3.50 | −1.92 −0.72 2.83 | 0.10 | 0.00 |
| Cl8 | 3.50 | 1.93 −0.72 2.84 | 0.09 | 0.00 |
| Se45 | 3.62 | −1.91 3.06 0.32 | 0.06 | 0.01 |
| Se49 | 3.63 | 1.91 3.07 0.31 | 0.05 | 0.01 |
| Se38 | 3.77 | −1.97 −3.20 0.30 | 0.11 | 0.01 |
| Se41 | 3.77 | 1.98 −3.20 0.30 | 0.12 | 0.01 |
| Se43 | 3.89 | 3.89 0.05 −0.11 | 0.12 | 0.02 |
| Se51 | 3.90 | −3.89 0.06 −0.12 | 0.13 | 0.02 |
| Zn17 | 3.94 | 0.00 −0.05 3.94 | 0.06 | 0.00 |
| Zn29 | 4.22 | 0.00 4.15 −0.81 | 0.06 | 0.00 |
| Se37 | 4.39 | 0.01 −3.07 −3.13 | 0.07 | 0.01 |

VASP's levels round the last filled one were these, in eV.

```
 spin component 1
 k-point     1 :       0.2300    0.2700    0.5000
  band No.  band energies     occupation
    224       0.4958      1.00000
    225       0.5685      1.00000
    226       0.6210      1.00000
    227       0.8294      1.00000
    228       0.9915      1.00000
    229       1.6303      1.00000
    230       2.3675      0.00000
    231       3.7403      0.00000
    232       3.9509      0.00000
    233       4.0514      0.00000
    234       4.1099      0.00000
    235       4.2364      0.00000
 spin component 2
 k-point     1 :       0.2300    0.2700    0.5000
  band No.  band energies     occupation
    223       0.4606      1.00000
    224       0.5234      1.00000
    225       0.6052      1.00000
    226       0.6394      1.00000
    227       0.8513      1.00000
    228       1.0234      1.00000
    229       2.1546      0.00000
    230       2.7753      0.00000
    231       3.8341      0.00000
    232       3.9916      0.00000
    233       4.0772      0.00000
    234       4.1489      0.00000
```

The mean potential at the atoms differs from the perfect cell's so that +0.160 eV is added to each, and the perfect cell's highest filled level, 1.482 eV, is taken away. The shares are from VASP's projections on the atoms.

| Spin | Band | Level (eV) | Filling | Atoms spanned | Largest shares |
|---|---|---|---|---|---|
| up | 229 | 0.31 | 1.00 | 10.1 | Sb55 21%, Sb54 16%, Se48 9% |
| up | 230 | 1.05 | 0.00 | 6.7 | Sb54 28%, Sb55 24%, Se40 8% |
| up | 231 | 2.42 | 0.00 | 12.6 | Sb55 14%, Sb54 14%, Se51 9% |
| down | 228 | −0.30 | 1.00 | 15.5 | Se47 14%, Se37 9%, Se51 9% |
| down | 229 | 0.83 | 0.00 | 8.2 | Sb54 24%, Sb55 21%, Se40 9% |
| down | 230 | 1.45 | 0.00 | 6.8 | Sb55 28%, Sb54 23%, Se48 6% |

VASP's potentials at the atoms were these, in eV.

```
       1 -92.6773       2 -92.6471       3 -92.6436       4 -92.6560       5 -97.1042
       6 -97.1728       7 -97.0322       8 -97.1026       9 -97.1635      10 -97.0379
      11 -97.1050      12 -97.1537      13 -97.0149      14 -97.1034      15 -97.1439
      16 -97.0393      17 -42.7137      18 -42.6410      19 -42.9186      20 -42.7331
      21 -42.6281      22 -42.7223      23 -42.6725      24 -42.5920      25 -42.7293
      26 -42.6240      27 -42.7203      28 -42.6293      29 -42.5155      30 -42.7134
      31 -42.6112      32 -42.7260      33 -42.6151      34 -42.5683      35 -42.7163
      36 -42.6224      37 -60.3886      38 -60.5228      39 -60.4605      40 -60.4475
      41 -60.5327      42 -60.4758      43 -60.8925      44 -60.2896      45 -60.4765
      46 -60.4740      47 -60.8391      48 -60.3496      49 -60.4481      50 -60.4686
      51 -60.8945      52 -96.6616      53 -96.6721      54 -96.7157      55 -96.6258
```

The point-charge model gives +0.178 eV for the images. Beyond 5.04 Å the 35 far atoms' potentials differ from the model's by +0.200 V, with a scatter of 0.124 V. So E_corr = 0.178 − (+1)(0.200) = −0.022 eV.

E_defect − E_perfect = −636.2924 − (−650.7006) = 14.408 eV.

With the second sampling of k the same atoms gave this.

```
   1 F= -.63597793E+03 E0= -.63597793E+03  d E =-.483100E-11  mag=     1.0000
```

There the difference is −635.9779 − (−650.4129) = 14.435 eV. The error bar is √(0.027² + 0.124² + 0.001²), which is rounded to 0.13 eV.

Against the pure elements, with E_F = 0, E_f = 14.408 + (−0.022) + (−14.157) + (+1)(1.203) = 1.43 ± 0.13 eV. It becomes 1.43 + (0.04) = 1.47 eV when Cl-rich and 1.43 + (−0.45) = 0.98 eV when Cl-poor.

##### Charge 0

VASP printed this energy after each step of the relaxation, in eV, and then these last iterations.

```
   1 F= -.63422705E+03 E0= -.63422705E+03  d E =-.246387E-19
   1 F= -.63421870E+03 E0= -.63421870E+03  d E =-.634219E+03
   2 F= -.63428891E+03 E0= -.63428891E+03  d E =-.634289E+03
   3 F= -.63429355E+03 E0= -.63429355E+03  d E =-.634294E+03
   4 F= -.63430352E+03 E0= -.63430352E+03  d E =-.634304E+03
   5 F= -.63430789E+03 E0= -.63430789E+03  d E =-.634308E+03
   6 F= -.63431152E+03 E0= -.63431152E+03  d E =-.634312E+03
   7 F= -.63431430E+03 E0= -.63431430E+03  d E =-.634314E+03
   8 F= -.63431875E+03 E0= -.63431875E+03  d E =-.634319E+03
   9 F= -.63432136E+03 E0= -.63432136E+03  d E =-.634321E+03
  10 F= -.63432144E+03 E0= -.63432144E+03  d E =-.634321E+03
  11 F= -.63432250E+03 E0= -.63432250E+03  d E =-.634323E+03
   1 F= -.63432274E+03 E0= -.63432274E+03  d E =-.221896E-20
   1 F= -.63427914E+03 E0= -.63427914E+03  d E =-.415595E-25
   1 F= -.63432230E+03 E0= -.63432230E+03  d E =-.335288E-21

       N       E                     dE             d eps       ncg     rms          rms(c)
...
DAV:   7    -0.634323696161E+03    0.30582E-02   -0.17094E-02   616   0.770E-01    0.854E-01
DAV:   8    -0.634322088884E+03    0.16073E-02   -0.15295E-02   648   0.582E-01    0.256E-01
DAV:   9    -0.634322495510E+03   -0.40663E-03   -0.53294E-03   520   0.257E-01    0.238E-01
DAV:  10    -0.634322278402E+03    0.21711E-03   -0.50807E-04   432   0.227E-01    0.148E-01
DAV:  11    -0.634322239161E+03    0.39241E-04   -0.13019E-03   504   0.182E-01    0.473E-02
DAV:  12    -0.634322298083E+03   -0.58922E-04   -0.69956E-04   448   0.950E-02
   1 F= -.63432230E+03 E0= -.63432230E+03  d E =-.335288E-21

  free  energy   TOTEN  =      -634.32229808 eV
  energy  without entropy=     -634.32229808  energy(sigma->0) =     -634.32229808
```

It has 2 electrons more than the nominal charges would give. It started from PET-MAD's structure, slightly shaken. In 15 steps F fell by 0.10 eV, E0 ended at −634.3223 eV, and the largest force ended at 0.056 eV/Å. Its electrons are even in number, and this run had no unpaired spins. The relaxation and the second sampling of k took 8 min of wall time on 16 CPU cores.

Its atoms are S 1 to 4, Cl 5 to 16, Zn 17 to 36, Se 37 to 51 and Sb 52 to 55. These are the relaxed atoms nearest to the defect, and any others that moved far.

| Atom | From the defect (Å) | Offset x, y, z (Å) | Moved (Å) |
|---|---|---|---|
| Zn19 | 2.10 | −0.01 −1.94 −0.80 | 0.35 |
| Sb55 | 2.33 | 1.78 0.82 −1.26 | 0.41 |
| Sb54 | 2.35 | −1.80 0.83 −1.26 | 0.39 |
| Se49 | 3.45 | 1.86 2.90 0.29 | 0.21 |
| Se45 | 3.46 | −1.87 2.89 0.29 | 0.21 |
| Cl5 | 3.49 | −1.93 −0.71 2.82 | 0.10 |
| Cl8 | 3.50 | 1.94 −0.71 2.83 | 0.10 |
| Se41 | 3.70 | 1.91 −3.15 0.26 | 0.16 |
| Se38 | 3.72 | −1.92 −3.18 0.26 | 0.13 |
| Zn17 | 3.91 | 0.00 −0.02 3.91 | 0.04 |
| Se43 | 3.99 | 3.99 −0.04 −0.06 | 0.11 |
| Se51 | 4.00 | −4.00 −0.04 −0.05 | 0.12 |
| Zn29 | 4.12 | 0.00 4.02 −0.89 | 0.10 |
| Se37 | 4.24 | 0.00 −2.93 −3.06 | 0.21 |

VASP's levels round the last filled one were these, in eV.

```
 k-point     1 :       0.2300    0.2700    0.5000
  band No.  band energies     occupation
    224       0.6200      2.00000
    225       0.7210      2.00000
    226       0.7791      2.00000
    227       0.8949      2.00000
    228       1.0886      2.00000
    229       1.7271      2.00000
    230       2.4980      0.00000
    231       3.5857      0.00000
    232       3.9351      0.00000
    233       4.0369      0.00000
    234       4.2245      0.00000
    235       4.3216      0.00000
```

The mean potential at the atoms differs from the perfect cell's so that +0.152 eV is added to each, and the perfect cell's highest filled level, 1.482 eV, is taken away. The shares are from VASP's projections on the atoms.

| Band | Level (eV) | Filling | Atoms spanned | Largest shares |
|---|---|---|---|---|
| 229 | 0.40 | 1.00 | 11.5 | Sb55 18%, Sb54 17%, Se44 7% |
| 230 | 1.17 | 0.00 | 6.2 | Sb55 27%, Sb54 27%, Se40 5% |
| 231 | 2.26 | 0.00 | 10.4 | Sb55 16%, Sb54 16%, Zn19 12% |

E_defect − E_perfect = −634.3223 − (−650.7006) = 16.378 eV.

With the second sampling of k the same atoms gave this.

```
   1 F= -.63394983E+03 E0= -.63394983E+03  d E =-.189537E-18
```

There the difference is −633.9498 − (−650.4129) = 16.463 eV. The error bar is √(0.085² + 0.001²), which is rounded to 0.09 eV.

Against the pure elements, with E_F = 0, E_f = 16.378 + (−14.157) = 2.22 ± 0.09 eV. It becomes 2.22 + (0.04) = 2.26 eV when Cl-rich and 2.22 + (−0.45) = 1.77 eV when Cl-poor.

##### Its transition levels

Its lowest states cross where E_F = (1.43 − (0.71))/1 = 0.72 eV, from +2 to +1 and E_F = (2.22 − (1.43))/1 = 0.79 eV, from +1 to 0.

#### The Se interstitial, from void 7

##### Charge 0

VASP printed this energy after each step of the relaxation, in eV, and then these last iterations.

```
   1 F= -.66387745E+03 E0= -.66387745E+03  d E =-.121034E-16  mag=     0.0000
   1 F= -.66402041E+03 E0= -.66402041E+03  d E =-.664020E+03  mag=    -0.0000
   2 F= -.66413170E+03 E0= -.66413170E+03  d E =-.664132E+03  mag=     0.0000
   3 F= -.66414237E+03 E0= -.66414237E+03  d E =-.664142E+03  mag=    -0.0000
   4 F= -.66416883E+03 E0= -.66416883E+03  d E =-.664169E+03  mag=    -0.0000
   5 F= -.66417437E+03 E0= -.66417437E+03  d E =-.664174E+03  mag=     0.0000
   6 F= -.66417813E+03 E0= -.66417813E+03  d E =-.664178E+03  mag=     0.0000
   7 F= -.66417920E+03 E0= -.66417920E+03  d E =-.664179E+03  mag=    -0.0000
   8 F= -.66418051E+03 E0= -.66418051E+03  d E =-.664181E+03  mag=    -0.0000
   1 F= -.66418118E+03 E0= -.66418118E+03  d E =-.615693E-16  mag=     0.0000

       N       E                     dE             d eps       ncg     rms          rms(c)
DAV:   1    -0.664237190558E+03   -0.66424E+03   -0.42594E+00   992   0.481E+00    0.310E+00
DAV:   2    -0.664198599710E+03    0.38591E-01   -0.23213E-01  1024   0.233E+00    0.100E+00
DAV:   3    -0.664180448797E+03    0.18151E-01   -0.72780E-02  1024   0.839E-01    0.346E-01
DAV:   4    -0.664181007503E+03   -0.55871E-03   -0.26782E-02  1328   0.768E-01    0.263E-01
DAV:   5    -0.664181255560E+03   -0.24806E-03   -0.36093E-03  1184   0.234E-01    0.210E-01
DAV:   6    -0.664181178917E+03    0.76644E-04   -0.29138E-04   624   0.957E-02
   1 F= -.66418118E+03 E0= -.66418118E+03  d E =-.615693E-16  mag=     0.0000

  free  energy   TOTEN  =      -664.18117892 eV
  energy  without entropy=     -664.18117892  energy(sigma->0) =     -664.18117892
```

It has 2 holes more than the nominal charges would give. It started from PET-MAD's structure, slightly shaken. In 10 steps F fell by 0.30 eV, E0 ended at −664.1812 eV, and the largest force ended at 0.021 eV/Å. The cell's moment is 0.00 μB. The relaxation and the second sampling of k took 14 min of wall time on 16 CPU cores.

Its atoms are S 1 to 4, Cl 5 to 16, Zn 17 to 36, Se 37 to 53 and Sb 54 to 57. These are the relaxed atoms nearest to the defect, and any others that moved far or hold much spin, with the moments that VASP found in their spheres.

| Atom | From the defect (Å) | Offset x, y, z (Å) | Moved (Å) | Moment (μB) |
|---|---|---|---|---|
| Se53 (the defect's) | 0.00 | 0.00 0.00 0.00 |  | 0.00 |
| Se37 | 2.35 | 0.01 −2.33 −0.28 | 1.25 | 0.00 |
| Zn23 | 2.52 | 2.16 −0.07 −1.29 | 0.41 | 0.00 |
| Zn18 | 2.52 | −2.16 −0.08 −1.30 | 0.41 | 0.00 |
| Zn19 | 2.54 | 0.02 −0.23 2.53 | 0.27 | 0.00 |
| Cl6 | 3.54 | −2.28 2.21 −1.56 | 0.45 | 0.00 |
| Cl9 | 3.54 | 2.29 2.21 −1.56 | 0.46 | 0.00 |
| Se40 | 3.99 | 0.00 2.03 3.44 | 0.35 | 0.00 |
| Se49 | 4.01 | −3.86 −1.07 0.01 | 0.07 | 0.00 |
| Se41 | 4.02 | 3.87 −1.07 0.02 | 0.06 | 0.00 |
| Sb56 | 4.06 | −1.95 3.00 1.92 | 0.31 | 0.00 |
| Se38 | 4.07 | −1.93 −1.42 3.29 | 0.17 | 0.00 |
| Sb57 | 4.07 | 1.96 3.00 1.93 | 0.31 | 0.00 |
| Se42 | 4.08 | 1.95 −1.43 3.29 | 0.17 | 0.00 |

These pairs are much closer than any of their kind in the perfect crystal: Se–Se at 2.35 Å.

VASP's levels round the last filled one were these, in eV. The second spin's were the same.

```
 spin component 1
 k-point     1 :       0.2300    0.2700    0.5000
  band No.  band energies     occupation
    230       0.9903      1.00000
    231       1.0836      1.00000
    232       1.2903      1.00000
    233       1.5172      1.00000
    234       1.6393      1.00000
    235       1.6834      1.00000
    236       3.8468      0.00000
    237       4.2794      0.00000
    238       4.4087      0.00000
    239       4.4494      0.00000
    240       4.4932      0.00000
    241       4.5610      0.00000
```

The mean potential at the atoms differs from the perfect cell's so that −0.157 eV is added to each, and the perfect cell's highest filled level, 1.482 eV, is taken away. The shares are from VASP's projections on the atoms.

| Band | Level (eV) | Filling | Atoms spanned | Largest shares |
|---|---|---|---|---|
| 235 | 0.04 | 1.00 | 15.1 | Se37 13%, Se44 12%, Se52 11% |
| 236 | 2.21 | 0.00 | 7.2 | Se37 26%, Se53 23%, Se40 5% |

E_defect − E_perfect = −664.1812 − (−650.7006) = −13.481 eV.

With the second sampling of k the same atoms gave this.

```
   1 F= -.66391373E+03 E0= -.66391373E+03  d E =-.844783E-18  mag=     0.0000
```

There the difference is −663.9137 − (−650.4129) = −13.501 eV. The error bar is √(0.020² + 0.001²), which is rounded to 0.02 eV.

Against the pure elements, with E_F = 0, E_f = −13.481 − (−14.157) = 0.68 ± 0.02 eV. It becomes 0.68 − (0.04) = 0.64 eV when Cl-rich and 0.68 − (−0.45) = 1.12 eV when Cl-poor.

Another start, started with one Sb oxidised by two, ended at nearly the same energy, in 27 min of wall time on 16 CPU cores.

```
1 F= -.66417772E+03 E0= -.66417772E+03  d E =-.477826E-19
```

##### Charge −1

VASP printed this energy after each step of the relaxation, in eV, and then these last iterations.

```
   1 F= -.65988753E+03 E0= -.65988753E+03  d E =-.214837E-25  mag=     1.0000
   1 F= -.66081020E+03 E0= -.66081020E+03  d E =-.660810E+03  mag=     1.0000
   2 F= -.66071820E+03 E0= -.66071820E+03  d E =-.660718E+03  mag=     1.0000
   3 F= -.66101673E+03 E0= -.66101673E+03  d E =-.661017E+03  mag=     1.0000
   4 F= -.66103961E+03 E0= -.66103961E+03  d E =-.661040E+03  mag=     1.0000
   5 F= -.66107872E+03 E0= -.66107872E+03  d E =-.661079E+03  mag=     1.0000
   6 F= -.66108421E+03 E0= -.66108421E+03  d E =-.661084E+03  mag=     1.0000
   7 F= -.66109411E+03 E0= -.66109411E+03  d E =-.661094E+03  mag=     1.0000
   8 F= -.66109838E+03 E0= -.66109838E+03  d E =-.661098E+03  mag=     1.0000
   9 F= -.66110093E+03 E0= -.66110093E+03  d E =-.661101E+03  mag=     1.0000
  10 F= -.66110279E+03 E0= -.66110279E+03  d E =-.661103E+03  mag=     1.0000
   1 F= -.66110343E+03 E0= -.66110343E+03  d E =-.236787E-11  mag=     1.0000

       N       E                     dE             d eps       ncg     rms          rms(c)
...
DAV:   3    -0.661104197950E+03    0.17543E-01   -0.63948E-02  1080   0.679E-01    0.372E-01
DAV:   4    -0.661103662576E+03    0.53537E-03   -0.32290E-02  1536   0.810E-01    0.241E-01
DAV:   5    -0.661103919985E+03   -0.25741E-03   -0.65663E-03  1120   0.247E-01    0.234E-01
DAV:   6    -0.661103677244E+03    0.24274E-03   -0.42871E-04   808   0.118E-01    0.125E-01
DAV:   7    -0.661103456790E+03    0.22045E-03   -0.83073E-04  1040   0.176E-01    0.530E-02
DAV:   8    -0.661103433673E+03    0.23118E-04   -0.32614E-04   688   0.755E-02
   1 F= -.66110343E+03 E0= -.66110343E+03  d E =-.236787E-11  mag=     1.0000

  free  energy   TOTEN  =      -661.10343367 eV
  energy  without entropy=     -661.10343367  energy(sigma->0) =     -661.10343367
```

It has 1 hole more than the nominal charges would give. It started from PET-MAD's structure, with the bonds round one or two ions bent to hold the extra charge, slightly shaken. In 12 steps F fell by 1.22 eV, E0 ended at −661.1034 eV, and the largest force ended at 0.022 eV/Å. The cell's moment is 1.00 μB. The relaxation and the second sampling of k took 20 min of wall time on 16 CPU cores.

Its atoms are S 1 to 4, Cl 5 to 16, Zn 17 to 36, Se 37 to 53 and Sb 54 to 57. These are the relaxed atoms nearest to the defect, and any others that moved far or hold much spin, with the moments that VASP found in their spheres.

| Atom | From the defect (Å) | Offset x, y, z (Å) | Moved (Å) | Moment (μB) |
|---|---|---|---|---|
| Se53 (the defect's) | 0.00 | 0.00 0.00 0.00 |  | 0.23 |
| Zn23 | 2.44 | 2.03 −0.58 −1.22 | 0.38 | 0.00 |
| Zn18 | 2.44 | −2.03 −0.58 −1.23 | 0.37 | 0.00 |
| Zn19 | 2.48 | 0.02 −0.74 2.36 | 0.16 | 0.01 |
| Se37 | 2.85 | 0.01 −2.84 −0.23 | 1.24 | 0.33 |
| Cl6 | 3.43 | −2.47 1.70 −1.66 | 0.60 | 0.00 |
| Cl9 | 3.43 | 2.48 1.71 −1.66 | 0.62 | 0.00 |
| Sb56 | 3.64 | −1.93 2.44 1.89 | 0.35 | 0.00 |
| Sb57 | 3.66 | 1.96 2.44 1.89 | 0.36 | 0.00 |
| Se40 | 3.74 | 0.01 1.50 3.43 | 0.40 | 0.00 |
| Se49 | 4.15 | −3.84 −1.57 −0.04 | 0.08 | 0.00 |
| Se41 | 4.16 | 3.86 −1.56 −0.05 | 0.08 | 0.00 |
| Se38 | 4.21 | −1.90 −1.95 3.21 | 0.20 | 0.01 |
| Se42 | 4.22 | 1.93 −1.95 3.21 | 0.20 | 0.01 |

These pairs are much closer than any of their kind in the perfect crystal: Se–Se at 2.85 Å.

VASP's levels round the last filled one were these, in eV.

```
 spin component 1
 k-point     1 :       0.2300    0.2700    0.5000
  band No.  band energies     occupation
    231       1.1414      1.00000
    232       1.3277      1.00000
    233       1.5560      1.00000
    234       1.6612      1.00000
    235       1.7397      1.00000
    236       2.2760      1.00000
    237       4.3528      0.00000
    238       4.4057      0.00000
    239       4.5201      0.00000
    240       4.5575      0.00000
    241       4.5959      0.00000
    242       4.7741      0.00000
 spin component 2
 k-point     1 :       0.2300    0.2700    0.5000
  band No.  band energies     occupation
    230       1.0523      1.00000
    231       1.1530      1.00000
    232       1.3558      1.00000
    233       1.5795      1.00000
    234       1.7299      1.00000
    235       1.7765      1.00000
    236       3.2131      0.00000
    237       4.3703      0.00000
    238       4.4409      0.00000
    239       4.5345      0.00000
    240       4.5782      0.00000
    241       4.6188      0.00000
```

The mean potential at the atoms differs from the perfect cell's so that −0.156 eV is added to each, and the perfect cell's highest filled level, 1.482 eV, is taken away. The shares are from VASP's projections on the atoms.

| Spin | Band | Level (eV) | Filling | Atoms spanned | Largest shares |
|---|---|---|---|---|---|
| up | 235 | 0.10 | 1.00 | 16.9 | Se52 12%, Se44 11%, Se37 10% |
| up | 236 | 0.64 | 1.00 | 3.6 | Se37 40%, Se53 33% |
| up | 237 | 2.72 | 0.00 | 15.3 | Sb55 12%, Se40 11%, Sb54 11% |
| down | 235 | 0.14 | 1.00 | 14.5 | Se37 13%, Se52 13%, Se44 12% |
| down | 236 | 1.58 | 0.00 | 3.6 | Se37 42%, Se53 31% |

VASP's potentials at the atoms were these, in eV.

```
       1 -92.6269       2 -92.5256       3 -92.5754       4 -92.5217       5 -97.0778
       6 -96.7136       7 -97.0943       8 -97.0867       9 -96.7123      10 -97.0843
      11 -97.1141      12 -96.7792      13 -97.0692      14 -97.1119      15 -96.7665
      16 -97.0661      17 -42.7756      18 -42.3418      19 -42.0773      20 -42.5974
      21 -42.6279      22 -42.7510      23 -42.3417      24 -41.9477      25 -42.5946
      26 -42.6317      27 -42.7318      28 -42.2218      29 -41.9924      30 -42.6608
      31 -42.6301      32 -42.7509      33 -42.2216      34 -41.9489      35 -42.6578
      36 -42.6268      37 -59.9444      38 -59.8317      39 -60.4119      40 -60.4028
      41 -59.7142      42 -59.8278      43 -60.4161      44 -59.8640      45 -59.6326
      46 -59.8234      47 -60.2957      48 -60.2084      49 -59.7244      50 -59.8137
      51 -60.2920      52 -59.8605      53 -60.0671      54 -95.9358      55 -95.9386
      56 -95.9869      57 -95.9806
```

The point-charge model gives +0.178 eV for the images. Beyond 5.04 Å the 32 far atoms' potentials differ from the model's by −0.222 V, with a scatter of 0.164 V. So E_corr = 0.178 − (−1)(−0.222) = −0.045 eV.

E_defect − E_perfect = −661.1034 − (−650.7006) = −10.403 eV.

With the second sampling of k the same atoms gave this.

```
   1 F= -.66084476E+03 E0= -.66084476E+03  d E =-.569326E-13  mag=     1.0000
```

There the difference is −660.8448 − (−650.4129) = −10.432 eV. The error bar is √(0.029² + 0.164² + 0.001²), which is rounded to 0.17 eV.

Against the pure elements, with E_F = 0, E_f = −10.403 + (−0.045) − (−14.157) + (−1)(1.203) = 2.51 ± 0.17 eV. It becomes 2.51 − (0.04) = 2.47 eV when Cl-rich and 2.51 − (−0.45) = 2.95 eV when Cl-poor.

##### Charge −2

VASP printed this energy after each step of the relaxation, in eV, and then these last iterations.

```
   1 F= -.65570219E+03 E0= -.65570219E+03  d E =-.690449E-09
   1 F= -.65692109E+03 E0= -.65692109E+03  d E =-.656921E+03
   2 F= -.65778129E+03 E0= -.65778129E+03  d E =-.657781E+03
   3 F= -.65827566E+03 E0= -.65827566E+03  d E =-.658276E+03
   4 F= -.65838873E+03 E0= -.65838873E+03  d E =-.658389E+03
   5 F= -.65846529E+03 E0= -.65846529E+03  d E =-.658465E+03
   6 F= -.65847523E+03 E0= -.65847523E+03  d E =-.658475E+03
   7 F= -.65848685E+03 E0= -.65848685E+03  d E =-.658487E+03
   8 F= -.65849120E+03 E0= -.65849120E+03  d E =-.658491E+03
   9 F= -.65849747E+03 E0= -.65849747E+03  d E =-.658497E+03
  10 F= -.65850096E+03 E0= -.65850096E+03  d E =-.658501E+03
  11 F= -.65850366E+03 E0= -.65850366E+03  d E =-.658504E+03
  12 F= -.65850603E+03 E0= -.65850603E+03  d E =-.658506E+03
   1 F= -.65850711E+03 E0= -.65850711E+03  d E =-.148996E-18

       N       E                     dE             d eps       ncg     rms          rms(c)
...
DAV:   5    -0.658511602332E+03   -0.15755E-02   -0.30086E-02   544   0.535E-01    0.109E+00
DAV:   6    -0.658509345415E+03    0.22569E-02   -0.30760E-03   624   0.405E-01    0.726E-01
DAV:   7    -0.658507253455E+03    0.20920E-02   -0.14810E-02   744   0.397E-01    0.210E-01
DAV:   8    -0.658507341968E+03   -0.88513E-04   -0.36234E-03   520   0.219E-01    0.276E-01
DAV:   9    -0.658507198655E+03    0.14331E-03   -0.50996E-04   392   0.831E-02    0.207E-01
DAV:  10    -0.658507106480E+03    0.92175E-04   -0.23030E-04   328   0.107E-01
   1 F= -.65850711E+03 E0= -.65850711E+03  d E =-.148996E-18

  free  energy   TOTEN  =      -658.50710648 eV
  energy  without entropy=     -658.50710648  energy(sigma->0) =     -658.50710648
```

At this charge every ion could keep its nominal one. It started from PET-MAD's structure, slightly shaken. In 14 steps F fell by 2.80 eV, E0 ended at −658.5071 eV, and the largest force ended at 0.028 eV/Å. Its electrons are even in number, and this run had no unpaired spins. The relaxation and the second sampling of k took 14 min of wall time on 16 CPU cores.

Its atoms are S 1 to 4, Cl 5 to 16, Zn 17 to 36, Se 37 to 53 and Sb 54 to 57. These are the relaxed atoms nearest to the defect, and any others that moved far.

| Atom | From the defect (Å) | Offset x, y, z (Å) | Moved (Å) |
|---|---|---|---|
| Se53 (the defect's) | 0.00 | 0.00 0.00 0.00 |  |
| Zn23 | 2.40 | 1.90 −1.00 −1.06 | 0.42 |
| Zn18 | 2.40 | −1.88 −1.02 −1.07 | 0.39 |
| Zn19 | 2.43 | 0.00 −1.13 2.15 | 0.12 |
| Cl6 | 3.32 | −2.57 1.28 −1.67 | 0.69 |
| Cl9 | 3.33 | 2.59 1.29 −1.65 | 0.73 |
| Se37 | 3.36 | 0.00 −3.35 −0.21 | 1.33 |
| Sb56 | 3.43 | −1.96 2.03 1.96 | 0.37 |
| Sb57 | 3.45 | 1.97 2.03 1.97 | 0.38 |
| Se40 | 3.62 | 0.00 1.08 3.46 | 0.39 |
| Se45 | 4.15 | 0.00 4.14 −0.11 | 0.22 |
| Se49 | 4.29 | −3.82 −1.94 0.00 | 0.14 |
| Se41 | 4.29 | 3.82 −1.96 0.01 | 0.12 |
| Se38 | 4.36 | −1.86 −2.33 3.18 | 0.24 |
| Se44 | 5.22 | 3.87 0.98 3.36 | 0.31 |

VASP's levels round the last filled one were these, in eV.

```
 k-point     1 :       0.2300    0.2700    0.5000
  band No.  band energies     occupation
    231       1.2796      2.00000
    232       1.4172      2.00000
    233       1.6438      2.00000
    234       1.7675      2.00000
    235       1.8412      2.00000
    236       2.2425      2.00000
    237       4.4180      0.00000
    238       4.4609      0.00000
    239       4.5660      0.00000
    240       4.6480      0.00000
    241       4.6757      0.00000
    242       4.8585      0.00000
```

The mean potential at the atoms differs from the perfect cell's so that −0.164 eV is added to each, and the perfect cell's highest filled level, 1.482 eV, is taken away. The shares are from VASP's projections on the atoms.

| Band | Level (eV) | Filling | Atoms spanned | Largest shares |
|---|---|---|---|---|
| 234 | 0.12 | 1.00 | 12.1 | Se37 19%, Se52 12%, Se44 11% |
| 235 | 0.19 | 1.00 | 15.9 | Se52 13%, Se44 11%, Se37 10% |
| 236 | 0.60 | 1.00 | 4 | Se37 44%, Se53 21%, Se44 4% |
| 237 | 2.77 | 0.00 | 36.7 | Sb54 7%, Sb55 6%, Se48 4% |

VASP's potentials at the atoms were these, in eV.

```
       1 -92.7110       2 -92.5833       3 -92.6710       4 -92.5852       5 -97.1758
       6 -96.5000       7 -97.2437       8 -97.2123       9 -96.5500      10 -97.1885
      11 -97.2410      12 -96.7126      13 -97.2137      14 -97.2560      15 -96.7075
      16 -97.1726      17 -42.9115      18 -42.2189      19 -41.8437      20 -42.6455
      21 -42.7288      22 -42.8895      23 -42.2297      24 -41.8989      25 -42.6578
      26 -42.7445      27 -42.8841      28 -42.2599      29 -41.9896      30 -42.7308
      31 -42.7700      32 -42.8883      33 -42.2537      34 -41.8868      35 -42.7298
      36 -42.7440      37 -59.2490      38 -59.6678      39 -60.4580      40 -60.2336
      41 -59.6790      42 -59.6722      43 -60.4586      44 -59.6947      45 -59.6279
      46 -59.7743      47 -60.3804      48 -60.1089      49 -59.6524      50 -59.7700
      51 -60.3723      52 -59.6879      53 -59.4584      54 -95.7922      55 -95.7973
      56 -95.8944      57 -95.8875
```

The point-charge model gives +0.711 eV for the images. Beyond 5.04 Å the 32 far atoms' potentials differ from the model's by −0.257 V, with a scatter of 0.223 V. So E_corr = 0.711 − (−2)(−0.257) = +0.196 eV.

E_defect − E_perfect = −658.5071 − (−650.7006) = −7.806 eV.

With the second sampling of k the same atoms gave this.

```
   1 F= -.65827401E+03 E0= -.65827401E+03  d E =-.374375E-13
```

There the difference is −658.2740 − (−650.4129) = −7.861 eV. The error bar is √(0.055² + 0.447² + 0.003²), which is rounded to 0.45 eV.

Against the pure elements, with E_F = 0, E_f = −7.806 + (0.196) − (−14.157) + (−2)(1.203) = 4.14 ± 0.45 eV. It becomes 4.14 − (0.04) = 4.10 eV when Cl-rich and 4.14 − (−0.45) = 4.59 eV when Cl-poor.

##### Its transition levels

Its lowest states cross where E_F = (4.14 − (0.68))/2 = 1.73 eV, from 0 to −2.

#### The Se-on-Sb antisite, on site Sb1

##### Charge +3

VASP printed this energy after each step of the relaxation, in eV, and then these last iterations.

```
   1 F= -.64100788E+03 E0= -.64100703E+03  d E =-.171030E-02
   1 F= -.64173431E+03 E0= -.64173431E+03  d E =-.641734E+03
   2 F= -.64196426E+03 E0= -.64196426E+03  d E =-.641964E+03
   3 F= -.64203937E+03 E0= -.64203937E+03  d E =-.642039E+03
   4 F= -.64206844E+03 E0= -.64206844E+03  d E =-.642068E+03
   5 F= -.64207917E+03 E0= -.64207917E+03  d E =-.642079E+03
   6 F= -.64208520E+03 E0= -.64208520E+03  d E =-.642085E+03
   7 F= -.64208809E+03 E0= -.64208809E+03  d E =-.642088E+03
   8 F= -.64208962E+03 E0= -.64208962E+03  d E =-.642090E+03
   9 F= -.64209016E+03 E0= -.64209016E+03  d E =-.642090E+03
  10 F= -.64209072E+03 E0= -.64209072E+03  d E =-.642091E+03
   1 F= -.64209121E+03 E0= -.64209121E+03  d E =-.324257E-18

       N       E                     dE             d eps       ncg     rms          rms(c)
DAV:   1    -0.642129074931E+03   -0.64213E+03   -0.18535E+00   504   0.348E+00    0.238E+00
DAV:   2    -0.642099878138E+03    0.29197E-01   -0.14382E-01   492   0.191E+00    0.754E-01
DAV:   3    -0.642090470899E+03    0.94072E-02   -0.51154E-02   512   0.589E-01    0.247E-01
DAV:   4    -0.642091156852E+03   -0.68595E-03   -0.15129E-02   648   0.474E-01    0.234E-01
DAV:   5    -0.642091263045E+03   -0.10619E-03   -0.20335E-03   568   0.193E-01    0.161E-01
DAV:   6    -0.642091213136E+03    0.49909E-04   -0.13559E-04   280   0.126E-01
   1 F= -.64209121E+03 E0= -.64209121E+03  d E =-.324257E-18

  free  energy   TOTEN  =      -642.09121314 eV
  energy  without entropy=     -642.09121314  energy(sigma->0) =     -642.09121314
```

It started from the perfect crystal's positions, slightly shaken. In 12 steps F fell by 1.08 eV, E0 ended at −642.0912 eV, and the largest force ended at 0.023 eV/Å. Its electrons are even in number, and this run had no unpaired spins. The relaxation and the second sampling of k took 14 min of wall time on 16 CPU cores.

Its atoms are S 1 to 4, Cl 5 to 16, Zn 17 to 36, Se 37 to 53 and Sb 54 to 56. These are the relaxed atoms nearest to the defect, and any others that moved far.

| Atom | From the defect (Å) | Offset x, y, z (Å) | Moved (Å) |
|---|---|---|---|
| Se41 (the defect's) | 0.00 | 0.00 0.00 0.00 | 0.31 |
| Se38 | 2.38 | −0.01 1.83 1.51 | 0.10 |
| Se49 | 2.44 | 1.90 −1.12 1.05 | 0.23 |
| Se45 | 2.46 | −1.92 −1.12 1.05 | 0.23 |
| Se37 | 3.28 | 1.93 1.87 −1.88 | 0.11 |
| Se50 | 3.29 | −1.95 1.86 −1.88 | 0.11 |
| Zn34 | 3.51 | −1.98 2.88 0.34 | 0.11 |
| Zn19 | 3.52 | 1.97 2.89 0.34 | 0.12 |
| Cl12 | 3.61 | −0.01 −1.46 −3.30 | 0.16 |
| Sb54 | 3.94 | 3.92 0.14 −0.45 | 0.36 |
| Sb56 | 3.95 | −3.92 0.15 −0.44 | 0.36 |
| Zn29 | 3.97 | 1.90 −3.46 0.37 | 0.17 |
| Zn24 | 3.98 | −1.92 −3.47 0.36 | 0.16 |
| Zn18 | 4.16 | 0.00 2.54 −3.29 | 0.12 |

These pairs are much closer than any of their kind in the perfect crystal: Se–Se at 2.38 Å, Se–Se at 2.44 Å and Se–Se at 2.46 Å.

VASP's levels round the last filled one were these, in eV.

```
 k-point     1 :       0.2300    0.2700    0.5000
  band No.  band energies     occupation
    226       0.3801      2.00000
    227       0.5059      2.00000
    228       0.5631      2.00000
    229       0.6060      2.00000
    230       0.7480      2.00000
    231       0.8561      2.00000
    232       1.1274      0.00000
    233       2.4512      0.00000
    234       2.8455      0.00000
    235       3.1953      0.00000
    236       3.6586      0.00000
    237       3.7902      0.00000
```

The mean potential at the atoms differs from the perfect cell's so that +0.168 eV is added to each, and the perfect cell's highest filled level, 1.482 eV, is taken away. The shares are from VASP's projections on the atoms.

| Band | Level (eV) | Filling | Atoms spanned | Largest shares |
|---|---|---|---|---|
| 231 | −0.46 | 1.00 | 20.7 | Se53 8%, Se40 8%, Se50 7% |
| 232 | −0.19 | 0.00 | 16.8 | Se40 11%, Se53 11%, Sb55 8% |
| 233 | 1.14 | 0.00 | 4.9 | Se41 36%, Se45 20%, Se49 17% |
| 234 | 1.53 | 0.00 | 4.1 | Se41 41%, Se49 21%, Se45 18% |
| 235 | 1.88 | 0.00 | 3 | Se38 44%, Se41 38% |
| 236 | 2.34 | 0.00 | 9.1 | Sb54 21%, Sb56 15%, Se49 12% |
| 237 | 2.48 | 0.00 | 8.8 | Sb56 23%, Sb54 17%, Se45 11% |

The orbital that holds the hole, or part of it, spans 16.8 atoms and lies near the valence band's edge, so the hole has gone to the band. From this start the defect doesn't localise that carrier, so this isn't counted as a charge state of its own. The carrier is taken as free, which leaves out any weaker binding.

##### Charge +2

VASP printed this energy after each step of the relaxation, in eV, and then these last iterations.

```
   1 F= -.64013926E+03 E0= -.64013926E+03  d E =-.647295E-09  mag=     1.0042
   1 F= -.64072798E+03 E0= -.64072798E+03  d E =-.640728E+03  mag=     1.0000
   2 F= -.64089398E+03 E0= -.64089398E+03  d E =-.640894E+03  mag=     1.0000
   3 F= -.64094858E+03 E0= -.64094858E+03  d E =-.640949E+03  mag=     1.0000
   4 F= -.64096649E+03 E0= -.64096649E+03  d E =-.640966E+03  mag=     1.0000
   5 F= -.64097264E+03 E0= -.64097264E+03  d E =-.640973E+03  mag=     1.0000
   6 F= -.64097550E+03 E0= -.64097550E+03  d E =-.640976E+03  mag=     1.0000
   7 F= -.64097837E+03 E0= -.64097837E+03  d E =-.640978E+03  mag=     1.0000
   8 F= -.64097986E+03 E0= -.64097986E+03  d E =-.640980E+03  mag=     1.0000
   9 F= -.64098051E+03 E0= -.64098051E+03  d E =-.640981E+03  mag=     1.0000
   1 F= -.64098104E+03 E0= -.64098104E+03  d E =-.737398E-12  mag=     1.0000

       N       E                     dE             d eps       ncg     rms          rms(c)
DAV:   1    -0.641035960984E+03   -0.64104E+03   -0.29321E+00   992   0.402E+00    0.316E+00
DAV:   2    -0.640996331800E+03    0.39629E-01   -0.18706E-01   976   0.186E+00    0.966E-01
DAV:   3    -0.640980362911E+03    0.15969E-01   -0.65760E-02  1008   0.670E-01    0.284E-01
DAV:   4    -0.640980958159E+03   -0.59525E-03   -0.20985E-02  1352   0.565E-01    0.300E-01
DAV:   5    -0.640981115526E+03   -0.15737E-03   -0.24459E-03  1128   0.208E-01    0.211E-01
DAV:   6    -0.640981040062E+03    0.75464E-04   -0.17545E-04   560   0.116E-01
   1 F= -.64098104E+03 E0= -.64098104E+03  d E =-.737398E-12  mag=     1.0000

  free  energy   TOTEN  =      -640.98104006 eV
  energy  without entropy=     -640.98104006  energy(sigma->0) =     -640.98104006
```

It started from the perfect crystal's positions, slightly shaken. In 11 steps F fell by 0.84 eV, E0 ended at −640.9810 eV, and the largest force ended at 0.023 eV/Å. The cell's moment is 1.00 μB. The relaxation and the second sampling of k took 26 min of wall time on 16 CPU cores.

Its atoms are S 1 to 4, Cl 5 to 16, Zn 17 to 36, Se 37 to 53 and Sb 54 to 56. These are the relaxed atoms nearest to the defect, and any others that moved far or hold much spin, with the moments that VASP found in their spheres.

| Atom | From the defect (Å) | Offset x, y, z (Å) | Moved (Å) | Moment (μB) |
|---|---|---|---|---|
| Se41 (the defect's) | 0.00 | 0.00 0.00 0.00 | 0.32 | −0.01 |
| Se38 | 2.37 | −0.02 1.87 1.45 | 0.08 | 0.00 |
| Se49 | 2.44 | 1.89 −1.11 1.07 | 0.19 | 0.04 |
| Se45 | 2.44 | −1.90 −1.11 1.05 | 0.19 | 0.04 |
| Se37 | 3.33 | 1.92 1.91 −1.94 | 0.08 | 0.05 |
| Se50 | 3.35 | −1.95 1.90 −1.96 | 0.08 | 0.05 |
| Zn19 | 3.53 | 1.96 2.92 0.27 | 0.11 | 0.00 |
| Zn34 | 3.53 | −1.99 2.90 0.25 | 0.11 | 0.00 |
| Cl12 | 3.64 | −0.01 −1.43 −3.35 | 0.14 | 0.01 |
| Sb54 | 3.95 | 3.92 0.13 −0.45 | 0.30 | 0.02 |
| Zn29 | 3.95 | 1.89 −3.46 0.33 | 0.13 | 0.00 |
| Sb56 | 3.96 | −3.93 0.13 −0.46 | 0.30 | 0.02 |
| Zn24 | 3.96 | −1.92 −3.45 0.32 | 0.13 | 0.00 |
| Zn18 | 4.20 | −0.01 2.60 −3.29 | 0.09 | 0.01 |

These pairs are much closer than any of their kind in the perfect crystal: Se–Se at 2.37 Å, Se–Se at 2.44 Å and Se–Se at 2.44 Å.

VASP's levels round the last filled one were these, in eV.

```
 spin component 1
 k-point     1 :       0.2300    0.2700    0.5000
  band No.  band energies     occupation
    227       0.5193      1.00000
    228       0.5492      1.00000
    229       0.6124      1.00000
    230       0.7773      1.00000
    231       0.8853      1.00000
    232       1.1033      1.00000
    233       2.5626      0.00000
    234       2.9599      0.00000
    235       3.2612      0.00000
    236       3.6895      0.00000
    237       3.8190      0.00000
    238       3.9646      0.00000
 spin component 2
 k-point     1 :       0.2300    0.2700    0.5000
  band No.  band energies     occupation
    226       0.4911      1.00000
    227       0.5382      1.00000
    228       0.5732      1.00000
    229       0.6400      1.00000
    230       0.8073      1.00000
    231       0.9731      1.00000
    232       1.3030      0.00000
    233       2.5831      0.00000
    234       2.9805      0.00000
    235       3.2702      0.00000
    236       3.7399      0.00000
    237       3.8564      0.00000
```

The mean potential at the atoms differs from the perfect cell's so that +0.138 eV is added to each, and the perfect cell's highest filled level, 1.482 eV, is taken away. The shares are from VASP's projections on the atoms.

| Spin | Band | Level (eV) | Filling | Atoms spanned | Largest shares |
|---|---|---|---|---|---|
| up | 232 | −0.24 | 1.00 | 18.2 | Se40 10%, Se53 10%, Se46 7% |
| up | 233 | 1.22 | 0.00 | 4.9 | Se41 36%, Se45 20%, Se49 18% |
| up | 234 | 1.62 | 0.00 | 4.1 | Se41 41%, Se49 20%, Se45 19% |
| up | 235 | 1.92 | 0.00 | 3.1 | Se38 42%, Se41 38%, Se49 3% |
| up | 236 | 2.35 | 0.00 | 8.8 | Sb54 22%, Sb56 15%, Se49 13% |
| up | 237 | 2.48 | 0.00 | 8.1 | Sb56 25%, Sb54 18%, Se45 12% |
| down | 231 | −0.37 | 1.00 | 19.7 | Se53 8%, Se40 8%, Se50 7% |
| down | 232 | −0.04 | 0.00 | 16.1 | Se40 11%, Se53 11%, Sb55 9% |
| down | 233 | 1.24 | 0.00 | 5 | Se41 35%, Se45 20%, Se49 18% |
| down | 234 | 1.64 | 0.00 | 4.1 | Se41 41%, Se49 20%, Se45 19% |
| down | 235 | 1.93 | 0.00 | 3 | Se38 43%, Se41 38%, Se49 3% |
| down | 236 | 2.40 | 0.00 | 8.8 | Sb54 23%, Sb56 14%, Se49 14% |

The orbital that holds the hole, or part of it, spans 16.1 atoms and lies near the valence band's edge, so the hole has gone to the band. From this start the defect doesn't localise that carrier, so this isn't counted as a charge state of its own. The carrier is taken as free, which leaves out any weaker binding.

##### Charge +1

VASP printed this energy after each step of the relaxation, in eV, and then these last iterations.

```
   1 F= -.63899775E+03 E0= -.63899775E+03  d E =-.231176E-12
   1 F= -.63948824E+03 E0= -.63948824E+03  d E =-.639488E+03
   2 F= -.63964111E+03 E0= -.63964111E+03  d E =-.639641E+03
   3 F= -.63967912E+03 E0= -.63967912E+03  d E =-.639679E+03
   4 F= -.63969363E+03 E0= -.63969363E+03  d E =-.639694E+03
   5 F= -.63969770E+03 E0= -.63969770E+03  d E =-.639698E+03
   6 F= -.63969882E+03 E0= -.63969882E+03  d E =-.639699E+03
   7 F= -.63969979E+03 E0= -.63969979E+03  d E =-.639700E+03
   1 F= -.63970044E+03 E0= -.63970044E+03  d E =-.523262E-25
   1 F= -.63966722E+03 E0= -.63966722E+03  d E =-.112145E-22
   1 F= -.63970049E+03 E0= -.63970049E+03  d E =-.830040E-26

       N       E                     dE             d eps       ncg     rms          rms(c)
...
DAV:   6    -0.639718360322E+03    0.17766E-01   -0.96544E-02   608   0.176E+00    0.157E+00
DAV:   7    -0.639698940101E+03    0.19420E-01   -0.10220E-01   632   0.159E+00    0.643E-01
DAV:   8    -0.639701883819E+03   -0.29437E-02   -0.43884E-02   520   0.850E-01    0.570E-01
DAV:   9    -0.639700246016E+03    0.16378E-02   -0.10842E-02   616   0.397E-01    0.225E-01
DAV:  10    -0.639700451122E+03   -0.20511E-03   -0.39402E-03   656   0.358E-01    0.143E-01
DAV:  11    -0.639700485145E+03   -0.34022E-04   -0.82869E-04   488   0.119E-01
   1 F= -.63970049E+03 E0= -.63970049E+03  d E =-.830040E-26

  free  energy   TOTEN  =      -639.70048514 eV
  energy  without entropy=     -639.70048514  energy(sigma->0) =     -639.70048514
```

It started from the perfect crystal's positions, slightly shaken. In 11 steps F fell by 0.70 eV, E0 ended at −639.7005 eV, and the largest force ended at 0.037 eV/Å. Its electrons are even in number, and this run had no unpaired spins. The relaxation and the second sampling of k took 14 min of wall time on 16 CPU cores.

Its atoms are S 1 to 4, Cl 5 to 16, Zn 17 to 36, Se 37 to 53 and Sb 54 to 56. These are the relaxed atoms nearest to the defect, and any others that moved far.

| Atom | From the defect (Å) | Offset x, y, z (Å) | Moved (Å) |
|---|---|---|---|
| Se41 (the defect's) | 0.00 | 0.00 0.00 0.00 | 0.34 |
| Se38 | 2.36 | 0.00 1.90 1.39 | 0.05 |
| Se49 | 2.43 | 1.88 −1.11 1.07 | 0.13 |
| Se45 | 2.44 | −1.89 −1.12 1.06 | 0.14 |
| Se37 | 3.41 | 1.92 1.96 −2.02 | 0.07 |
| Se50 | 3.42 | −1.94 1.96 −2.02 | 0.07 |
| Zn34 | 3.56 | −2.00 2.94 0.19 | 0.10 |
| Zn19 | 3.56 | 1.99 2.95 0.18 | 0.13 |
| Cl12 | 3.67 | −0.02 −1.37 −3.40 | 0.12 |
| Zn29 | 3.95 | 1.90 −3.45 0.28 | 0.08 |
| Zn24 | 3.95 | −1.90 −3.45 0.27 | 0.09 |
| Sb54 | 3.97 | 3.94 0.09 −0.46 | 0.21 |
| Sb56 | 3.97 | −3.94 0.09 −0.46 | 0.20 |
| Zn18 | 4.25 | −0.01 2.68 −3.29 | 0.05 |

These pairs are much closer than any of their kind in the perfect crystal: Se–Se at 2.36 Å, Se–Se at 2.43 Å and Se–Se at 2.44 Å.

VASP's levels round the last filled one were these, in eV.

```
 k-point     1 :       0.2300    0.2700    0.5000
  band No.  band energies     occupation
    227       0.5516      2.00000
    228       0.6132      2.00000
    229       0.7123      2.00000
    230       0.8804      2.00000
    231       1.0046      2.00000
    232       1.2608      2.00000
    233       2.6575      0.00000
    234       3.0705      0.00000
    235       3.3561      0.00000
    236       3.7610      0.00000
    237       3.8645      0.00000
    238       4.1023      0.00000
```

The mean potential at the atoms differs from the perfect cell's so that +0.111 eV is added to each, and the perfect cell's highest filled level, 1.482 eV, is taken away. The shares are from VASP's projections on the atoms.

| Band | Level (eV) | Filling | Atoms spanned | Largest shares |
|---|---|---|---|---|
| 232 | −0.11 | 1.00 | 17.6 | Se40 10%, Se53 10%, Se46 7% |
| 233 | 1.29 | 0.00 | 5 | Se41 35%, Se45 20%, Se49 18% |
| 234 | 1.70 | 0.00 | 4 | Se41 41%, Se49 21%, Se45 19% |
| 235 | 1.98 | 0.00 | 3.2 | Se38 41%, Se41 38%, Se49 3% |
| 236 | 2.39 | 0.00 | 8.8 | Sb54 22%, Sb56 15%, Se49 14% |
| 237 | 2.49 | 0.00 | 8.3 | Sb56 24%, Sb54 17%, Se45 12% |

VASP's potentials at the atoms were these, in eV.

```
       1 -92.5803       2 -92.5727       3 -92.5823       4 -92.5739       5 -97.1342
       6 -97.0063       7 -96.9980       8 -97.1072       9 -97.0371      10 -97.0006
      11 -97.0825      12 -96.9906      13 -96.9977      14 -97.1176      15 -97.0396
      16 -96.9968      17 -42.7026      18 -42.4847      19 -42.5428      20 -42.6234
      21 -42.5420      22 -42.6746      23 -42.4961      24 -42.5711      25 -42.6233
      26 -42.5459      27 -42.6804      28 -42.5706      29 -42.5706      30 -42.6260
      31 -42.5463      32 -42.7039      33 -42.4955      34 -42.5412      35 -42.6220
      36 -42.5412      37 -60.1366      38 -61.1817      39 -60.3658      40 -60.7640
      41 -63.4823      42 -60.2624      43 -60.3480      44 -60.3638      45 -61.4985
      46 -60.2581      47 -60.2827      48 -60.3922      49 -61.5046      50 -60.1322
      51 -60.3485      52 -60.3691      53 -60.7557      54 -96.7117      55 -96.4963
      56 -96.7107
```

The point-charge model gives +0.178 eV for the images. Beyond 5.04 Å the 37 far atoms' potentials differ from the model's by +0.100 V, with a scatter of 0.056 V. So E_corr = 0.178 − (+1)(0.100) = +0.077 eV.

E_defect − E_perfect = −639.7005 − (−650.7006) = 11.000 eV.

With the second sampling of k the same atoms gave this.

```
   1 F= -.63946991E+03 E0= -.63946991E+03  d E =-.420774E-13
```

There the difference is −639.4699 − (−650.4129) = 10.943 eV. The error bar is √(0.057² + 0.056² + 0.001²), which is rounded to 0.08 eV.

Against the pure elements, with E_F = 0, E_f = 11.000 + (0.077) + (−25.542) − (−14.157) + (+1)(1.203) = 0.90 ± 0.08 eV. It becomes 0.90 + (−0.69) − (0.04) = 0.17 eV when Cl-rich and 0.90 + (0.04) − (−0.45) = 1.38 eV when Cl-poor.

##### Charge 0

VASP printed this energy after each step of the relaxation, in eV, and then these last iterations.

```
   1 F= -.63721412E+03 E0= -.63721412E+03  d E =-.114891E-20  mag=     1.0000
   1 F= -.63725998E+03 E0= -.63725998E+03  d E =-.637260E+03  mag=     0.9999
   2 F= -.63741165E+03 E0= -.63741165E+03  d E =-.637412E+03  mag=     1.0000
   3 F= -.63742853E+03 E0= -.63742853E+03  d E =-.637429E+03  mag=     1.0000
   4 F= -.63745764E+03 E0= -.63745764E+03  d E =-.637458E+03  mag=     1.0000
   5 F= -.63746742E+03 E0= -.63746742E+03  d E =-.637467E+03  mag=     1.0000
   6 F= -.63749208E+03 E0= -.63749208E+03  d E =-.637492E+03  mag=     1.0000
   7 F= -.63740531E+03 E0= -.63740531E+03  d E =-.637405E+03  mag=     1.0000
   8 F= -.63752406E+03 E0= -.63752406E+03  d E =-.637524E+03  mag=     1.0000
   9 F= -.63752786E+03 E0= -.63752786E+03  d E =-.637528E+03  mag=     1.0000
  10 F= -.63755751E+03 E0= -.63755751E+03  d E =-.637558E+03  mag=     1.0000
  11 F= -.63756809E+03 E0= -.63756809E+03  d E =-.637568E+03  mag=     1.0000
  12 F= -.63757515E+03 E0= -.63757515E+03  d E =-.637575E+03  mag=     1.0000
  13 F= -.63757829E+03 E0= -.63757829E+03  d E =-.637578E+03  mag=     1.0000
  14 F= -.63757968E+03 E0= -.63757968E+03  d E =-.637580E+03  mag=     1.0000
  15 F= -.63758048E+03 E0= -.63758048E+03  d E =-.637580E+03  mag=     1.0000
   1 F= -.63758129E+03 E0= -.63758129E+03  d E =-.648582E-23  mag=     1.0000
   1 F= -.63753738E+03 E0= -.63753738E+03  d E =-.268096E-15  mag=     1.0000
   1 F= -.63758157E+03 E0= -.63758157E+03  d E =-.238984E-11  mag=     1.0000

       N       E                     dE             d eps       ncg     rms          rms(c)
...
DAV:   8    -0.637583744898E+03   -0.31507E-02   -0.59688E-02  1056   0.827E-01    0.748E-01
DAV:   9    -0.637582084825E+03    0.16601E-02   -0.96172E-03  1264   0.420E-01    0.451E-01
DAV:  10    -0.637581697765E+03    0.38706E-03   -0.40767E-03  1400   0.372E-01    0.143E-01
DAV:  11    -0.637581575853E+03    0.12191E-03   -0.17606E-03  1200   0.267E-01    0.998E-02
DAV:  12    -0.637581598592E+03   -0.22739E-04   -0.19015E-03  1136   0.188E-01    0.946E-02
DAV:  13    -0.637581570662E+03    0.27931E-04   -0.54988E-04   856   0.117E-01
   1 F= -.63758157E+03 E0= -.63758157E+03  d E =-.238984E-11  mag=     1.0000

  free  energy   TOTEN  =      -637.58157066 eV
  energy  without entropy=     -637.58157066  energy(sigma->0) =     -637.58157066
```

It started from PET-MAD's structure, slightly shaken. In 19 steps F fell by 0.37 eV, E0 ended at −637.5816 eV, and the largest force ended at 0.032 eV/Å. The cell's moment is 1.00 μB. The relaxation and the second sampling of k took 21 min of wall time on 16 CPU cores.

Its atoms are S 1 to 4, Cl 5 to 16, Zn 17 to 36, Se 37 to 53 and Sb 54 to 56. These are the relaxed atoms nearest to the defect, and any others that moved far or hold much spin, with the moments that VASP found in their spheres.

| Atom | From the defect (Å) | Offset x, y, z (Å) | Moved (Å) | Moment (μB) |
|---|---|---|---|---|
| Se41 (the defect's) | 0.00 | 0.00 0.00 0.00 | 0.33 | 0.28 |
| Se38 | 2.35 | 0.17 1.85 1.44 | 0.12 | 0.01 |
| Se45 | 2.38 | −1.75 −1.16 1.13 | 0.08 | 0.00 |
| Se49 | 2.96 | 2.33 −1.22 1.37 | 0.22 | 0.29 |
| Se50 | 3.41 | −1.77 2.16 −1.96 | 0.10 | 0.03 |
| Zn34 | 3.46 | −1.79 2.94 0.32 | 0.10 | 0.00 |
| Se37 | 3.50 | 2.15 1.95 −1.96 | 0.16 | 0.00 |
| Cl12 | 3.56 | 0.22 −1.24 −3.33 | 0.08 | 0.00 |
| Zn19 | 3.61 | 2.19 2.86 0.27 | 0.13 | 0.00 |
| Sb56 | 3.74 | −3.72 0.05 −0.34 | 0.14 | 0.01 |
| Zn24 | 3.90 | −1.71 −3.49 0.31 | 0.09 | 0.00 |
| Zn29 | 4.06 | 2.17 −3.41 0.41 | 0.05 | 0.00 |
| Sb54 | 4.10 | 4.10 −0.08 −0.14 | 0.13 | −0.01 |
| Zn18 | 4.19 | 0.23 2.76 −3.14 | 0.03 | 0.00 |

These pairs are much closer than any of their kind in the perfect crystal: Se–Se at 2.35 Å, Se–Se at 2.38 Å and Se–Se at 2.96 Å.

VASP's levels round the last filled one were these, in eV.

```
 spin component 1
 k-point     1 :       0.2300    0.2700    0.5000
  band No.  band energies     occupation
    228       0.7234      1.00000
    229       0.7739      1.00000
    230       0.9602      1.00000
    231       1.0830      1.00000
    232       1.3143      1.00000
    233       1.7761      1.00000
    234       3.3574      0.00000
    235       3.7908      0.00000
    236       3.9308      0.00000
    237       4.1311      0.00000
    238       4.2626      0.00000
    239       4.2926      0.00000
 spin component 2
 k-point     1 :       0.2300    0.2700    0.5000
  band No.  band energies     occupation
    227       0.6624      1.00000
    228       0.7500      1.00000
    229       0.7944      1.00000
    230       1.0559      1.00000
    231       1.1286      1.00000
    232       1.3412      1.00000
    233       2.5851      0.00000
    234       3.4746      0.00000
    235       3.8633      0.00000
    236       3.9615      0.00000
    237       4.1500      0.00000
    238       4.2841      0.00000
```

The mean potential at the atoms differs from the perfect cell's so that +0.110 eV is added to each, and the perfect cell's highest filled level, 1.482 eV, is taken away. The shares are from VASP's projections on the atoms.

| Spin | Band | Level (eV) | Filling | Atoms spanned | Largest shares |
|---|---|---|---|---|---|
| up | 233 | 0.40 | 1.00 | 4.7 | Se41 34%, Se49 29%, Se50 8% |
| up | 234 | 1.99 | 0.00 | 4.5 | Se41 37%, Se45 27%, Se38 11% |
| up | 235 | 2.42 | 0.00 | 4.9 | Se41 34%, Se38 26%, Se45 10% |
| down | 232 | −0.03 | 1.00 | 19.1 | Se40 8%, Se53 8%, Se42 8% |
| down | 233 | 1.21 | 0.00 | 3.6 | Se41 37%, Se49 37%, Se50 4% |
| down | 234 | 2.10 | 0.00 | 4.8 | Se41 36%, Se45 25%, Se38 9% |
| down | 235 | 2.49 | 0.00 | 6.2 | Se41 30%, Se38 21%, Se45 10% |

E_defect − E_perfect = −637.5816 − (−650.7006) = 13.119 eV.

With the second sampling of k the same atoms gave this.

```
   1 F= -.63735576E+03 E0= -.63735576E+03  d E =-.817221E-15  mag=     1.0000
```

There the difference is −637.3558 − (−650.4129) = 13.057 eV. The error bar is √(0.062² + 0.001²), which is rounded to 0.06 eV.

Against the pure elements, with E_F = 0, E_f = 13.119 + (−25.542) − (−14.157) = 1.73 ± 0.06 eV. It becomes 1.73 + (−0.69) − (0.04) = 1.01 eV when Cl-rich and 1.73 + (0.04) − (−0.45) = 2.22 eV when Cl-poor.

##### Charge −1

VASP printed this energy after each step of the relaxation, in eV, and then these last iterations.

```
   1 F= -.63367328E+03 E0= -.63366708E+03  d E =-.123978E-01
   1 F= -.63426869E+03 E0= -.63426869E+03  d E =-.634269E+03
   2 F= -.63452862E+03 E0= -.63452862E+03  d E =-.634529E+03
   3 F= -.63482455E+03 E0= -.63482455E+03  d E =-.634825E+03
   4 F= -.63492863E+03 E0= -.63492863E+03  d E =-.634929E+03
   5 F= -.63502729E+03 E0= -.63502729E+03  d E =-.635027E+03
   6 F= -.63504882E+03 E0= -.63504882E+03  d E =-.635049E+03
   7 F= -.63507409E+03 E0= -.63507409E+03  d E =-.635074E+03
   8 F= -.63509271E+03 E0= -.63509271E+03  d E =-.635093E+03
   9 F= -.63516322E+03 E0= -.63516322E+03  d E =-.635163E+03
  10 F= -.63521051E+03 E0= -.63521051E+03  d E =-.635211E+03
  11 F= -.63527952E+03 E0= -.63527952E+03  d E =-.635280E+03
  12 F= -.63533100E+03 E0= -.63533100E+03  d E =-.635331E+03
  13 F= -.63536217E+03 E0= -.63536217E+03  d E =-.635362E+03
  14 F= -.63537940E+03 E0= -.63537940E+03  d E =-.635379E+03
  15 F= -.63538654E+03 E0= -.63538654E+03  d E =-.635387E+03
  16 F= -.63539001E+03 E0= -.63539001E+03  d E =-.635390E+03
  17 F= -.63539298E+03 E0= -.63539298E+03  d E =-.635393E+03
  18 F= -.63539498E+03 E0= -.63539498E+03  d E =-.635395E+03
  19 F= -.63539730E+03 E0= -.63539730E+03  d E =-.635397E+03
  20 F= -.63539869E+03 E0= -.63539869E+03  d E =-.635399E+03
   1 F= -.63539979E+03 E0= -.63539979E+03  d E =-.849992E-11

       N       E                     dE             d eps       ncg     rms          rms(c)
...
DAV:   2    -0.635421194981E+03    0.45816E-01   -0.28697E-01   576   0.258E+00    0.868E-01
DAV:   3    -0.635399239002E+03    0.21956E-01   -0.77791E-02   536   0.753E-01    0.395E-01
DAV:   4    -0.635399810739E+03   -0.57174E-03   -0.47452E-02   608   0.607E-01    0.255E-01
DAV:   5    -0.635400020768E+03   -0.21003E-03   -0.67166E-03   560   0.441E-01    0.237E-01
DAV:   6    -0.635399838864E+03    0.18190E-03   -0.10359E-03   576   0.237E-01    0.123E-01
DAV:   7    -0.635399793287E+03    0.45576E-04   -0.84125E-04   464   0.141E-01
   1 F= -.63539979E+03 E0= -.63539979E+03  d E =-.849992E-11

  free  energy   TOTEN  =      -635.39979329 eV
  energy  without entropy=     -635.39979329  energy(sigma->0) =     -635.39979329
```

It started from the perfect crystal's positions, slightly shaken. In 22 steps F fell by 1.73 eV, E0 ended at −635.3998 eV, and the largest force ended at 0.023 eV/Å. Its electrons are even in number, and this run had no unpaired spins. The relaxation and the second sampling of k took 13 min of wall time on 16 CPU cores.

Its atoms are S 1 to 4, Cl 5 to 16, Zn 17 to 36, Se 37 to 53 and Sb 54 to 56. These are the relaxed atoms nearest to the defect, and any others that moved far.

| Atom | From the defect (Å) | Offset x, y, z (Å) | Moved (Å) |
|---|---|---|---|
| Se41 (the defect's) | 0.00 | 0.00 0.00 0.00 | 0.77 |
| Se38 | 2.36 | 0.60 1.72 1.50 | 0.40 |
| Se45 | 2.38 | −1.24 −1.37 1.50 | 0.35 |
| Sb56 | 3.08 | −3.08 −0.13 0.05 | 0.26 |
| Zn34 | 3.30 | −1.30 2.98 0.57 | 0.13 |
| Se50 | 3.41 | −1.26 2.59 −1.82 | 0.40 |
| Cl12 | 3.45 | 0.71 −1.13 −3.17 | 0.06 |
| Se49 | 3.48 | 2.79 −1.30 1.63 | 0.35 |
| Se37 | 3.82 | 2.65 2.02 −1.86 | 0.25 |
| Zn19 | 3.83 | 2.64 2.75 0.42 | 0.35 |
| Zn24 | 3.87 | −1.23 −3.63 0.52 | 0.30 |
| Se51 | 4.02 | −3.17 1.82 1.68 | 0.22 |
| Zn18 | 4.28 | 0.78 3.02 −2.94 | 0.13 |
| Zn29 | 4.39 | 2.68 −3.43 0.59 | 0.11 |
| Sb54 | 4.53 | 4.52 −0.24 0.17 | 0.42 |
| Se40 | 5.51 | −5.17 −1.36 1.32 | 0.32 |

These pairs are much closer than any of their kind in the perfect crystal: Se–Se at 2.36 Å and Se–Se at 2.38 Å.

VASP's levels round the last filled one were these, in eV.

```
 k-point     1 :       0.2300    0.2700    0.5000
  band No.  band energies     occupation
    228       0.8334      2.00000
    229       0.9016      2.00000
    230       1.1419      2.00000
    231       1.2392      2.00000
    232       1.3826      2.00000
    233       1.7991      2.00000
    234       3.5755      0.00000
    235       3.9012      0.00000
    236       4.0561      0.00000
    237       4.2357      0.00000
    238       4.3806      0.00000
    239       4.4284      0.00000
```

The mean potential at the atoms differs from the perfect cell's so that +0.109 eV is added to each, and the perfect cell's highest filled level, 1.482 eV, is taken away. The shares are from VASP's projections on the atoms.

| Band | Level (eV) | Filling | Atoms spanned | Largest shares |
|---|---|---|---|---|
| 233 | 0.43 | 1.00 | 5.4 | Se49 32%, Se41 26%, Se50 9% |
| 234 | 2.20 | 0.00 | 4.8 | Se41 36%, Se45 25%, Se38 11% |

VASP's potentials at the atoms were these, in eV.

```
       1 -92.8206       2 -92.8237       3 -92.7660       4 -92.8419       5 -97.4077
       6 -97.0298       7 -97.3416       8 -97.4577       9 -97.0700      10 -97.3426
      11 -97.3736      12 -97.0192      13 -97.3379      14 -97.3106      15 -96.9720
      16 -97.3396      17 -43.0491      18 -42.3445      19 -42.3601      20 -42.8596
      21 -42.8546      22 -43.0392      23 -42.4148      24 -42.4387      25 -42.8856
      26 -42.8451      27 -43.0121      28 -42.4160      29 -42.1150      30 -42.8566
      31 -42.8381      32 -43.0165      33 -42.3459      34 -42.2890      35 -42.8246
      36 -42.8492      37 -59.7931      38 -60.6843      39 -60.5410      40 -60.5881
      41 -61.5563      42 -59.8876      43 -60.1257      44 -60.5219      45 -61.2979
      46 -59.8710      47 -60.1586      48 -60.5403      49 -59.5649      50 -59.5355
      51 -60.1687      52 -60.5658      53 -60.5968      54 -96.0796      55 -96.3785
      56 -96.4845
```

The point-charge model gives +0.178 eV for the images. Beyond 5.04 Å the 36 far atoms' potentials differ from the model's by +0.060 V, with a scatter of 0.066 V. So E_corr = 0.178 − (−1)(0.060) = +0.238 eV.

E_defect − E_perfect = −635.3998 − (−650.7006) = 15.301 eV.

With the second sampling of k the same atoms gave this.

```
   1 F= -.63518926E+03 E0= -.63518926E+03  d E =-.100537E-14
```

There the difference is −635.1893 − (−650.4129) = 15.224 eV. The error bar is √(0.077² + 0.066² + 0.001²), which is rounded to 0.10 eV.

Against the pure elements, with E_F = 0, E_f = 15.301 + (0.238) + (−25.542) − (−14.157) + (−1)(1.203) = 2.95 ± 0.10 eV. It becomes 2.95 + (−0.69) − (0.04) = 2.22 eV when Cl-rich and 2.95 + (0.04) − (−0.45) = 3.44 eV when Cl-poor.

##### Its transition levels

Its lowest states cross where E_F = (1.73 − (0.90))/1 = 0.84 eV, from +1 to 0 and E_F = (2.95 − (1.73))/1 = 1.22 eV, from 0 to −1.

#### The Se-on-S antisite, on site S1

##### Charge +2, started with one Sb oxidised by two

VASP printed this energy after each step of the relaxation, in eV, and then these last iterations.

```
   1 F= -.65529664E+03 E0= -.65529664E+03  d E =-.385221E-15
   1 F= -.65755897E+03 E0= -.65755897E+03  d E =-.657559E+03
   2 F= -.65859217E+03 E0= -.65859217E+03  d E =-.658592E+03
   3 F= -.65897955E+03 E0= -.65897955E+03  d E =-.658980E+03
   4 F= -.65919659E+03 E0= -.65919659E+03  d E =-.659197E+03
   5 F= -.65931658E+03 E0= -.65931658E+03  d E =-.659317E+03
   6 F= -.65933670E+03 E0= -.65933670E+03  d E =-.659337E+03
   7 F= -.65949351E+03 E0= -.65949351E+03  d E =-.659494E+03
   8 F= -.65953070E+03 E0= -.65953070E+03  d E =-.659531E+03
   9 F= -.65954533E+03 E0= -.65954533E+03  d E =-.659545E+03
  10 F= -.65955179E+03 E0= -.65955179E+03  d E =-.659552E+03
  11 F= -.65955462E+03 E0= -.65955462E+03  d E =-.659555E+03
  12 F= -.65955586E+03 E0= -.65955586E+03  d E =-.659556E+03
  13 F= -.65955688E+03 E0= -.65955688E+03  d E =-.659557E+03
   1 F= -.65955745E+03 E0= -.65955745E+03  d E =-.321199E-06

       N       E                     dE             d eps       ncg     rms          rms(c)
...
DAV:   2    -0.659571885018E+03    0.37974E-01   -0.24005E-01   564   0.286E+00    0.862E-01
DAV:   3    -0.659557117356E+03    0.14768E-01   -0.70025E-02   520   0.643E-01    0.359E-01
DAV:   4    -0.659557341499E+03   -0.22414E-03   -0.27693E-02   640   0.510E-01    0.257E-01
DAV:   5    -0.659557666040E+03   -0.32454E-03   -0.48787E-03   560   0.274E-01    0.231E-01
DAV:   6    -0.659557527947E+03    0.13809E-03   -0.26247E-04   296   0.232E-01    0.140E-01
DAV:   7    -0.659557454405E+03    0.73542E-04   -0.77217E-04   496   0.187E-01
   1 F= -.65955745E+03 E0= -.65955745E+03  d E =-.321199E-06

  free  energy   TOTEN  =      -659.55745440 eV
  energy  without entropy=     -659.55745408  energy(sigma->0) =     -659.55745424
```

It started from the atoms of charge 0, with that cation's neighbours drawn in. In 15 steps F fell by 4.26 eV, E0 ended at −659.5575 eV, and the largest force ended at 0.019 eV/Å. Its electrons are even in number, and this run had no unpaired spins. The relaxation and the second sampling of k took 9 min of wall time on 16 CPU cores.

Its atoms are S 1 to 3, Cl 4 to 15, Zn 16 to 35, Se 36 to 52 and Sb 53 to 56. These are the relaxed atoms nearest to the defect, and any others that moved far.

| Atom | From the defect (Å) | Offset x, y, z (Å) | Moved (Å) |
|---|---|---|---|
| Se36 (the defect's) | 0.00 | 0.00 0.00 0.00 | 0.09 |
| Zn16 | 2.41 | −0.01 1.03 −2.18 | 0.07 |
| Zn24 | 2.42 | 2.02 0.78 1.08 | 0.11 |
| Zn19 | 2.42 | −2.03 0.78 1.08 | 0.12 |
| Zn20 | 2.43 | 0.01 −2.43 −0.04 | 0.17 |
| Cl7 | 3.78 | 1.96 0.31 −3.21 | 0.09 |
| Cl4 | 3.78 | −1.97 0.32 −3.21 | 0.10 |
| Cl8 | 3.84 | 2.01 −0.02 3.27 | 0.15 |
| Cl5 | 3.85 | −2.03 −0.02 3.27 | 0.15 |
| Cl6 | 3.87 | 0.00 −3.19 −2.20 | 0.12 |
| S3 | 3.92 | −3.92 0.00 −0.01 | 0.08 |
| S1 | 3.92 | 3.92 0.01 −0.01 | 0.08 |
| Se47 | 3.93 | −1.96 3.21 1.15 | 0.07 |
| Se39 | 3.94 | −1.96 −3.22 1.15 | 0.11 |

VASP's levels round the last filled one were these, in eV.

```
 k-point     1 :       0.2300    0.2700    0.5000
  band No.  band energies     occupation
    226       0.6461      2.00000
    227       0.6525      2.00000
    228       0.6956      2.00000
    229       0.7270      2.00000
    230       0.9583      2.00000
    231       1.2347      2.00000
    232       1.3684      0.00000
    233       3.9973      0.00000
    234       4.0598      0.00000
    235       4.0689      0.00000
    236       4.1851      0.00000
    237       4.2224      0.00000
```

The mean potential at the atoms differs from the perfect cell's so that +0.053 eV is added to each, and the perfect cell's highest filled level, 1.482 eV, is taken away. The shares are from VASP's projections on the atoms.

| Band | Level (eV) | Filling | Atoms spanned | Largest shares |
|---|---|---|---|---|
| 231 | −0.19 | 1.00 | 18.1 | Se48 8%, Se44 8%, Se52 8% |
| 232 | −0.06 | 0.00 | 19.8 | Se40 8%, Se44 8%, Se52 8% |

The orbital that holds the hole, or part of it, spans 19.8 atoms and lies near the valence band's edge, so the hole has gone to the band. From this start the defect doesn't localise that carrier, so this isn't counted as a charge state of its own. The carrier is taken as free, which leaves out any weaker binding.

##### Charge +1

VASP printed this energy after each step of the relaxation, in eV, and then these last iterations.

```
   1 F= -.65797471E+03 E0= -.65797471E+03  d E =-.213412E-06  mag=     1.0022
   1 F= -.65815427E+03 E0= -.65815427E+03  d E =-.658154E+03  mag=     1.0014
   2 F= -.65817638E+03 E0= -.65817638E+03  d E =-.658176E+03  mag=     1.0005
   3 F= -.65818644E+03 E0= -.65818644E+03  d E =-.658186E+03  mag=     1.0003
   4 F= -.65818864E+03 E0= -.65818864E+03  d E =-.658189E+03  mag=     1.0002
   5 F= -.65819045E+03 E0= -.65819045E+03  d E =-.658190E+03  mag=     1.0001
   1 F= -.65819120E+03 E0= -.65819120E+03  d E =-.736447E-07  mag=     1.0000

       N       E                     dE             d eps       ncg     rms          rms(c)
...
DAV:   3    -0.658190184635E+03    0.32493E-01   -0.12625E-01  1016   0.888E-01    0.463E-01
DAV:   4    -0.658191031266E+03   -0.84663E-03   -0.53141E-02  1432   0.914E-01    0.390E-01
DAV:   5    -0.658191581361E+03   -0.55010E-03   -0.75456E-03  1128   0.310E-01    0.325E-01
DAV:   6    -0.658191337261E+03    0.24410E-03   -0.47963E-04   784   0.173E-01    0.197E-01
DAV:   7    -0.658191204125E+03    0.13314E-03   -0.12653E-03  1024   0.140E-01    0.706E-02
DAV:   8    -0.658191195862E+03    0.82626E-05   -0.29629E-04   544   0.805E-02
   1 F= -.65819120E+03 E0= -.65819120E+03  d E =-.736447E-07  mag=     1.0000

  free  energy   TOTEN  =      -658.19119586 eV
  energy  without entropy=     -658.19119579  energy(sigma->0) =     -658.19119583
```

It started from the perfect crystal's positions, with the bonds round one or two ions bent to hold the extra charge, slightly shaken. In 7 steps F fell by 0.22 eV, E0 ended at −658.1912 eV, and the largest force ended at 0.017 eV/Å. The cell's moment is 1.00 μB. The relaxation and the second sampling of k took 16 min of wall time on 16 CPU cores.

Its atoms are S 1 to 3, Cl 4 to 15, Zn 16 to 35, Se 36 to 52 and Sb 53 to 56. These are the relaxed atoms nearest to the defect, and any others that moved far or hold much spin, with the moments that VASP found in their spheres.

| Atom | From the defect (Å) | Offset x, y, z (Å) | Moved (Å) | Moment (μB) |
|---|---|---|---|---|
| Se36 (the defect's) | 0.00 | 0.00 0.00 0.00 | 0.03 | 0.00 |
| Zn16 | 2.41 | 0.02 1.02 −2.18 | 0.09 | 0.00 |
| Zn24 | 2.43 | 2.02 0.79 1.08 | 0.08 | 0.00 |
| Zn19 | 2.43 | −2.03 0.79 1.08 | 0.10 | 0.00 |
| Zn20 | 2.43 | 0.00 −2.43 −0.03 | 0.12 | 0.00 |
| Cl4 | 3.75 | −1.96 0.28 −3.18 | 0.09 | 0.01 |
| Cl7 | 3.76 | 1.98 0.28 −3.18 | 0.09 | 0.01 |
| Cl8 | 3.82 | 2.00 −0.03 3.25 | 0.09 | 0.01 |
| Cl5 | 3.83 | −2.03 −0.03 3.24 | 0.10 | 0.01 |
| Cl6 | 3.88 | 0.00 −3.19 −2.20 | 0.07 | 0.00 |
| S1 | 3.92 | 3.92 0.00 0.00 | 0.03 | 0.00 |
| S3 | 3.93 | −3.93 0.00 0.00 | 0.04 | 0.00 |
| Se51 | 3.94 | 1.96 3.21 1.16 | 0.02 | 0.00 |
| Se47 | 3.94 | −1.96 3.21 1.16 | 0.03 | 0.00 |

VASP's levels round the last filled one were these, in eV.

```
 spin component 1
 k-point     1 :       0.2300    0.2700    0.5000
  band No.  band energies     occupation
    227       0.6837      1.00000
    228       0.7294      1.00000
    229       0.7974      1.00000
    230       1.0451      1.00000
    231       1.2324      1.00000
    232       1.3617      1.00000
    233       4.0317      0.00000
    234       4.0571      0.00000
    235       4.1182      0.00000
    236       4.2751      0.00000
    237       4.2831      0.00000
    238       4.3944      0.00000
 spin component 2
 k-point     1 :       0.2300    0.2700    0.5000
  band No.  band energies     occupation
    226       0.6136      1.00000
    227       0.7095      1.00000
    228       0.8006      1.00000
    229       0.8215      1.00000
    230       1.0879      1.00000
    231       1.3418      1.00000
    232       1.4999      0.00000
    233       4.0650      0.00000
    234       4.1101      0.00000
    235       4.1572      0.00000
    236       4.3034      0.00000
    237       4.3113      0.00000
```

The mean potential at the atoms differs from the perfect cell's so that +0.022 eV is added to each, and the perfect cell's highest filled level, 1.482 eV, is taken away. The shares are from VASP's projections on the atoms.

| Spin | Band | Level (eV) | Filling | Atoms spanned | Largest shares |
|---|---|---|---|---|---|
| up | 232 | −0.10 | 1.00 | 20.2 | Se40 8%, Se44 8%, Se52 8% |
| up | 233 | 2.57 | 0.00 | 14.5 | Sb56 12%, Sb55 11%, Sb53 11% |
| down | 231 | −0.12 | 1.00 | 18.2 | Se48 8%, Se52 8%, Se44 8% |
| down | 232 | 0.04 | 0.00 | 19.6 | Se40 8%, Se44 8%, Se52 8% |

The orbital that holds the hole, or part of it, spans 19.6 atoms and lies near the valence band's edge, so the hole has gone to the band. From this start the defect doesn't localise that carrier, so this isn't counted as a charge state of its own. The carrier is taken as free, which leaves out any weaker binding.

##### Charge 0

VASP printed this energy after each step of the relaxation, in eV, and then these last iterations.

```
   1 F= -.65664459E+03 E0= -.65664459E+03  d E =-.334582E-17
   1 F= -.65668672E+03 E0= -.65668672E+03  d E =-.656687E+03
   2 F= -.65669570E+03 E0= -.65669570E+03  d E =-.656696E+03
   3 F= -.65669944E+03 E0= -.65669944E+03  d E =-.656699E+03
   4 F= -.65670127E+03 E0= -.65670127E+03  d E =-.656701E+03
   5 F= -.65670176E+03 E0= -.65670176E+03  d E =-.656702E+03
   1 F= -.65670196E+03 E0= -.65670196E+03  d E =-.110008E-17

       N       E                     dE             d eps       ncg     rms          rms(c)
...
DAV:   3    -0.656702324292E+03    0.13333E-01   -0.42357E-02   544   0.634E-01    0.300E-01
DAV:   4    -0.656701975826E+03    0.34847E-03   -0.31426E-02   560   0.469E-01    0.207E-01
DAV:   5    -0.656702222988E+03   -0.24716E-03   -0.57510E-03   544   0.330E-01    0.221E-01
DAV:   6    -0.656702092173E+03    0.13082E-03   -0.82791E-04   480   0.135E-01    0.124E-01
DAV:   7    -0.656701955432E+03    0.13674E-03   -0.53188E-04   472   0.151E-01    0.407E-02
DAV:   8    -0.656701958523E+03   -0.30908E-05   -0.40316E-04   384   0.847E-02
   1 F= -.65670196E+03 E0= -.65670196E+03  d E =-.110008E-17

  free  energy   TOTEN  =      -656.70195852 eV
  energy  without entropy=     -656.70195852  energy(sigma->0) =     -656.70195852
```

At this charge every ion could keep its nominal one. It started from PET-MAD's structure, slightly shaken. In 7 steps F fell by 0.06 eV, E0 ended at −656.7020 eV, and the largest force ended at 0.013 eV/Å. Its electrons are even in number, and this run had no unpaired spins. The relaxation and the second sampling of k took 8 min of wall time on 16 CPU cores.

Its atoms are S 1 to 3, Cl 4 to 15, Zn 16 to 35, Se 36 to 52 and Sb 53 to 56. These are the relaxed atoms nearest to the defect, and any others that moved far.

| Atom | From the defect (Å) | Offset x, y, z (Å) | Moved (Å) |
|---|---|---|---|
| Se36 (the defect's) | 0.00 | 0.00 0.00 0.00 | 0.01 |
| Zn16 | 2.40 | 0.02 1.01 −2.18 | 0.10 |
| Zn24 | 2.43 | 2.02 0.79 1.09 | 0.09 |
| Zn19 | 2.43 | −2.03 0.79 1.09 | 0.10 |
| Zn20 | 2.43 | 0.01 −2.43 −0.03 | 0.09 |
| Cl4 | 3.72 | −1.96 0.24 −3.15 | 0.06 |
| Cl7 | 3.73 | 1.98 0.24 −3.15 | 0.06 |
| Cl8 | 3.81 | 2.01 −0.01 3.23 | 0.08 |
| Cl5 | 3.81 | −2.02 −0.01 3.23 | 0.07 |
| Cl6 | 3.89 | 0.01 −3.20 −2.20 | 0.05 |
| S3 | 3.92 | −3.92 −0.01 −0.01 | 0.02 |
| S1 | 3.92 | 3.92 0.00 0.00 | 0.01 |
| Se39 | 3.93 | −1.95 −3.21 1.16 | 0.02 |
| Se47 | 3.94 | −1.96 3.22 1.16 | 0.03 |

VASP's levels round the last filled one were these, in eV.

```
 k-point     1 :       0.2300    0.2700    0.5000
  band No.  band energies     occupation
    227       0.7615      2.00000
    228       0.8833      2.00000
    229       0.9111      2.00000
    230       1.1851      2.00000
    231       1.3308      2.00000
    232       1.4915      2.00000
    233       4.1017      0.00000
    234       4.1061      0.00000
    235       4.1809      0.00000
    236       4.3493      0.00000
    237       4.3898      0.00000
    238       4.4760      0.00000
```

The mean potential at the atoms differs from the perfect cell's so that −0.005 eV is added to each, and the perfect cell's highest filled level, 1.482 eV, is taken away. The shares are from VASP's projections on the atoms.

| Band | Level (eV) | Filling | Atoms spanned | Largest shares |
|---|---|---|---|---|
| 232 | 0.00 | 1.00 | 20.5 | Se40 8%, Se44 7%, Se52 7% |
| 233 | 2.61 | 0.00 | 12.6 | Se44 11%, Sb55 11%, Se52 11% |

E_defect − E_perfect = −656.7020 − (−650.7006) = −6.001 eV.

With the second sampling of k the same atoms gave this.

```
   1 F= -.65641065E+03 E0= -.65641065E+03  d E =-.101578E-14
```

There the difference is −656.4107 − (−650.4129) = −5.998 eV. The error bar is √(0.004² + 0.000²), which is rounded to 0.01 eV.

Against the pure elements, with E_F = 0, E_f = −6.001 − (−14.157) + (−7.876) = 0.28 ± 0.01 eV. It becomes 0.28 − (0.04) + (−0.23) = 0.01 eV when Cl-rich and 0.28 − (−0.45) + (−0.71) = 0.01 eV when Cl-poor.

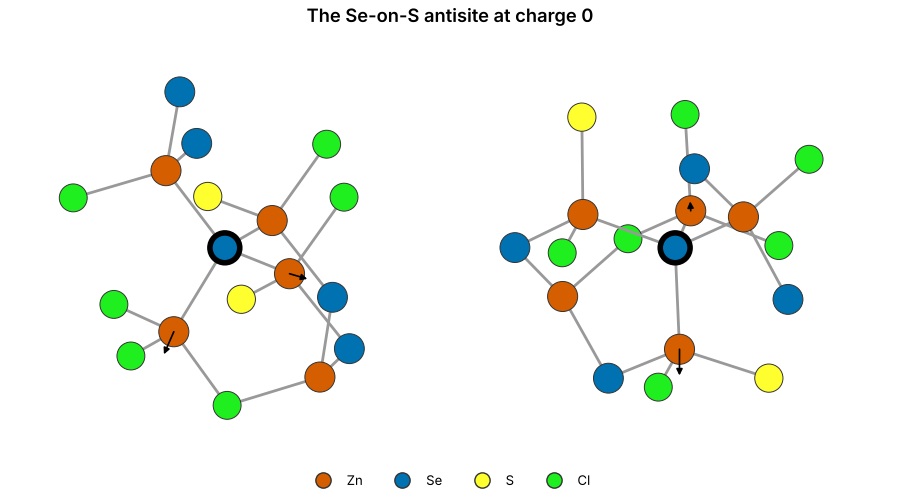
The relaxed atoms within 4.1 Å of the Se-on-S antisite at charge 0, in two views. The defect's own atom has a thick black ring. An arrow starts at an atom's new place and shows the move that brought it there, 6 times enlarged, where that is over 0.1 Å.

##### Its transition levels

Only charge 0 counts as a state of its own, so no level is found.

#### The Se-on-Cl antisite, on site Cl1

##### Charge +1

VASP printed this energy after each step of the relaxation, in eV, and then these last iterations.

```
   1 F= -.65796358E+03 E0= -.65796353E+03  d E =-.111597E-03  mag=     1.9948
   1 F= -.65826802E+03 E0= -.65826797E+03  d E =-.658268E+03  mag=     1.9978
   2 F= -.65836207E+03 E0= -.65836207E+03  d E =-.658362E+03  mag=     1.9999
   3 F= -.65839462E+03 E0= -.65839462E+03  d E =-.658395E+03  mag=     1.9998
   4 F= -.65841026E+03 E0= -.65841026E+03  d E =-.658410E+03  mag=     1.9998
   5 F= -.65841303E+03 E0= -.65841303E+03  d E =-.658413E+03  mag=     1.9999
   6 F= -.65841523E+03 E0= -.65841523E+03  d E =-.658415E+03  mag=     1.9999
   1 F= -.65841574E+03 E0= -.65841574E+03  d E =-.296992E-05  mag=     1.9999

       N       E                     dE             d eps       ncg     rms          rms(c)
DAV:   1    -0.658475469574E+03   -0.65848E+03   -0.27040E+00  1020   0.428E+00    0.310E+00
DAV:   2    -0.658432733012E+03    0.42737E-01   -0.22234E-01   980   0.257E+00    0.937E-01
DAV:   3    -0.658415090392E+03    0.17643E-01   -0.78214E-02  1012   0.637E-01    0.342E-01
DAV:   4    -0.658415604463E+03   -0.51407E-03   -0.26905E-02  1440   0.581E-01    0.287E-01
DAV:   5    -0.658415842963E+03   -0.23850E-03   -0.37443E-03  1096   0.219E-01    0.219E-01
DAV:   6    -0.658415742847E+03    0.10012E-03   -0.21675E-04   536   0.144E-01
   1 F= -.65841574E+03 E0= -.65841574E+03  d E =-.296992E-05  mag=     1.9999

  free  energy   TOTEN  =      -658.41574285 eV
  energy  without entropy=     -658.41573988  energy(sigma->0) =     -658.41574136
```

It started from the perfect crystal's positions, with the bonds round one or two ions bent to hold the extra charge, slightly shaken. In 8 steps F fell by 0.45 eV, E0 ended at −658.4157 eV, and the largest force ended at 0.031 eV/Å. The cell's moment is 2.00 μB. The relaxation and the second sampling of k took 21 min of wall time on 16 CPU cores.

Its atoms are S 1 to 4, Cl 5 to 15, Zn 16 to 35, Se 36 to 52 and Sb 53 to 56. These are the relaxed atoms nearest to the defect, and any others that moved far or hold much spin, with the moments that VASP found in their spheres.

| Atom | From the defect (Å) | Offset x, y, z (Å) | Moved (Å) | Moment (μB) |
|---|---|---|---|---|
| Se36 (the defect's) | 0.00 | 0.00 0.00 0.00 | 0.30 | 0.44 |
| Zn16 | 2.41 | 1.91 0.83 1.22 | 0.09 | 0.00 |
| Zn31 | 2.41 | −1.92 0.82 1.21 | 0.08 | 0.00 |
| Se38 | 3.29 | 0.02 −2.39 −2.26 | 0.05 | 0.04 |
| Se52 | 3.40 | −1.91 0.95 −2.65 | 0.08 | 0.08 |
| Se40 | 3.43 | 1.96 0.95 −2.65 | 0.08 | 0.08 |
| S4 | 3.88 | −1.95 −0.11 3.36 | 0.03 | 0.01 |
| S1 | 3.89 | 1.96 −0.11 3.36 | 0.03 | 0.01 |
| Cl9 | 3.90 | −1.99 3.13 1.21 | 0.05 | 0.01 |
| Cl12 | 3.91 | 2.00 3.13 1.22 | 0.04 | 0.01 |
| Cl15 | 3.96 | −1.92 −3.25 1.22 | 0.03 | 0.00 |
| Cl13 | 3.96 | −3.96 0.14 0.24 | 0.09 | 0.01 |
| Cl7 | 3.97 | 3.96 0.15 0.24 | 0.08 | 0.01 |
| Cl6 | 3.98 | 1.93 −3.26 1.23 | 0.03 | 0.00 |

VASP's levels round the last filled one were these, in eV.

```
 spin component 1
 k-point     1 :       0.2300    0.2700    0.5000
  band No.  band energies     occupation
    227       0.6803      1.00000
    228       0.7451      1.00000
    229       0.8157      1.00000
    230       1.0126      1.00000
    231       1.1987      1.00000
    232       1.3771      0.99998
    233       3.9788      0.00000
    234       4.0084      0.00000
    235       4.0840      0.00000
    236       4.2382      0.00000
    237       4.2631      0.00000
    238       4.3582      0.00000
 spin component 2
 k-point     1 :       0.2300    0.2700    0.5000
  band No.  band energies     occupation
    225       0.5870      1.00000
    226       0.7388      1.00000
    227       0.7818      1.00000
    228       0.8889      1.00000
    229       1.0480      1.00000
    230       1.2180      1.00000
    231       1.4920      0.00002
    232       1.8813      0.00000
    233       4.0334      0.00000
    234       4.0770      0.00000
    235       4.1458      0.00000
    236       4.2818      0.00000
```

The mean potential at the atoms differs from the perfect cell's so that +0.008 eV is added to each, and the perfect cell's highest filled level, 1.482 eV, is taken away. The shares are from VASP's projections on the atoms.

| Spin | Band | Level (eV) | Filling | Atoms spanned | Largest shares |
|---|---|---|---|---|---|
| up | 232 | −0.10 | 1.00 | 20.8 | Se52 9%, Se40 8%, Se41 7% |
| up | 233 | 2.51 | 0.00 | 13.7 | Sb53 14%, Sb56 12%, Sb54 11% |
| down | 230 | −0.26 | 1.00 | 19 | Se36 12%, Se45 8%, Se41 8% |
| down | 231 | 0.02 | 0.00 | 18 | Se48 10%, Se44 10%, Sb53 9% |
| down | 232 | 0.41 | 0.00 | 3.3 | Se36 54%, Se52 6%, Se40 6% |

The orbital that holds the hole, or part of it, spans 18 atoms and lies near the valence band's edge, so the hole has gone to the band. From this start the defect doesn't localise that carrier, so this isn't counted as a charge state of its own. The carrier is taken as free, which leaves out any weaker binding.

##### Charge +1, another start, started with one Sb oxidised by two

VASP printed this energy after each step of the relaxation, in eV, and then these last iterations.

```
   1 F= -.65358596E+03 E0= -.65358596E+03  d E =-.771582E-17
   1 F= -.65595741E+03 E0= -.65595741E+03  d E =-.655957E+03
   2 F= -.65720888E+03 E0= -.65720888E+03  d E =-.657209E+03
   3 F= -.65780149E+03 E0= -.65780149E+03  d E =-.657801E+03
   4 F= -.65809130E+03 E0= -.65809130E+03  d E =-.658091E+03
   5 F= -.65824090E+03 E0= -.65824090E+03  d E =-.658241E+03
   6 F= -.65829973E+03 E0= -.65829973E+03  d E =-.658300E+03
   7 F= -.65834591E+03 E0= -.65834591E+03  d E =-.658346E+03
   8 F= -.65836101E+03 E0= -.65836101E+03  d E =-.658361E+03
   9 F= -.65836790E+03 E0= -.65836790E+03  d E =-.658368E+03
  10 F= -.65837051E+03 E0= -.65837051E+03  d E =-.658371E+03
  11 F= -.65837165E+03 E0= -.65837165E+03  d E =-.658372E+03
  12 F= -.65837185E+03 E0= -.65837185E+03  d E =-.658372E+03
   1 F= -.65837221E+03 E0= -.65837221E+03  d E =-.476861E-12

       N       E                     dE             d eps       ncg     rms          rms(c)
DAV:   1    -0.658407224972E+03   -0.65841E+03   -0.10610E+00   616   0.365E+00    0.186E+00
DAV:   2    -0.658384044011E+03    0.23181E-01   -0.27107E-01   652   0.258E+00    0.715E-01
DAV:   3    -0.658377338996E+03    0.67050E-02   -0.17951E-01   640   0.105E+00    0.497E-01
DAV:   4    -0.658371664640E+03    0.56744E-02   -0.72919E-02   616   0.756E-01    0.193E-01
DAV:   5    -0.658372205292E+03   -0.54065E-03   -0.86722E-03   512   0.346E-01    0.121E-01
DAV:   6    -0.658372211591E+03   -0.62994E-05   -0.10542E-03   536   0.255E-01
   1 F= -.65837221E+03 E0= -.65837221E+03  d E =-.476861E-12

  free  energy   TOTEN  =      -658.37221159 eV
  energy  without entropy=     -658.37221159  energy(sigma->0) =     -658.37221159
```

It started from the atoms of charge 0, with that cation's neighbours drawn in. In 14 steps F fell by 4.79 eV, E0 ended at −658.3722 eV, and the largest force ended at 0.032 eV/Å. Its electrons are even in number, and this run had no unpaired spins. The relaxation and the second sampling of k took 17 min of wall time on 16 CPU cores.

Its atoms are S 1 to 4, Cl 5 to 15, Zn 16 to 35, Se 36 to 52 and Sb 53 to 56. These are the relaxed atoms nearest to the defect, and any others that moved far.

| Atom | From the defect (Å) | Offset x, y, z (Å) | Moved (Å) |
|---|---|---|---|
| Se36 (the defect's) | 0.00 | 0.00 0.00 0.00 | 0.33 |
| Zn31 | 2.39 | −1.86 0.90 1.19 | 0.12 |
| Zn16 | 2.39 | 1.87 0.90 1.19 | 0.15 |
| Se38 | 3.31 | 0.02 −2.40 −2.29 | 0.04 |
| Se52 | 3.37 | −1.83 1.00 −2.65 | 0.13 |
| Se40 | 3.42 | 1.89 1.00 −2.67 | 0.13 |
| S4 | 3.87 | −1.92 −0.04 3.36 | 0.04 |
| S1 | 3.89 | 1.97 −0.04 3.35 | 0.05 |
| Cl13 | 3.93 | −3.91 0.21 0.24 | 0.08 |
| Cl15 | 3.93 | −1.92 −3.21 1.22 | 0.02 |
| Cl6 | 3.94 | 1.95 −3.20 1.22 | 0.02 |
| Cl7 | 3.95 | 3.94 0.21 0.24 | 0.07 |
| Cl9 | 3.97 | −1.99 3.20 1.22 | 0.06 |
| Cl12 | 3.97 | 2.01 3.20 1.22 | 0.05 |

VASP's levels round the last filled one were these, in eV.

```
 k-point     1 :       0.2300    0.2700    0.5000
  band No.  band energies     occupation
    226       0.6817      2.00000
    227       0.7275      2.00000
    228       0.8208      2.00000
    229       0.9684      2.00000
    230       1.0433      2.00000
    231       1.3067      2.00000
    232       1.5145      0.00000
    233       3.9326      0.00000
    234       3.9810      0.00000
    235       4.0875      0.00000
    236       4.2201      0.00000
    237       4.2389      0.00000
```

The mean potential at the atoms differs from the perfect cell's so that +0.016 eV is added to each, and the perfect cell's highest filled level, 1.482 eV, is taken away. The shares are from VASP's projections on the atoms.

| Band | Level (eV) | Filling | Atoms spanned | Largest shares |
|---|---|---|---|---|
| 231 | −0.16 | 1.00 | 18 | Se44 10%, Se48 9%, Se36 9% |
| 232 | 0.05 | 0.00 | 11.1 | Se36 24%, Se52 9%, Se40 9% |
| 233 | 2.47 | 0.00 | 13.8 | Sb53 15%, Sb54 12%, Sb56 10% |

The orbital that holds the hole, or part of it, spans 11.1 atoms and lies near the valence band's edge, so the hole has gone to the band. From this start the defect doesn't localise that carrier, so this isn't counted as a charge state of its own. The carrier is taken as free, which leaves out any weaker binding.

##### Charge 0

VASP printed this energy after each step of the relaxation, in eV, and then these last iterations.

```
   1 F= -.65690090E+03 E0= -.65690090E+03  d E =-.120292E-22  mag=     1.0000
   1 F= -.65694833E+03 E0= -.65694833E+03  d E =-.656948E+03  mag=     1.0000
   2 F= -.65697079E+03 E0= -.65697079E+03  d E =-.656971E+03  mag=     1.0000
   3 F= -.65697252E+03 E0= -.65697252E+03  d E =-.656973E+03  mag=     1.0000
   4 F= -.65697475E+03 E0= -.65697475E+03  d E =-.656975E+03  mag=     1.0000
   1 F= -.65697484E+03 E0= -.65697484E+03  d E =-.873938E-26  mag=     1.0000

       N       E                     dE             d eps       ncg     rms          rms(c)
...
DAV:   3    -0.656976775573E+03    0.21694E-01   -0.75034E-02  1064   0.732E-01    0.373E-01
DAV:   4    -0.656975580544E+03    0.11950E-02   -0.37575E-02  1320   0.579E-01    0.250E-01
DAV:   5    -0.656975614332E+03   -0.33788E-04   -0.70595E-03  1136   0.327E-01    0.247E-01
DAV:   6    -0.656975247084E+03    0.36725E-03   -0.89949E-04  1088   0.243E-01    0.121E-01
DAV:   7    -0.656974881476E+03    0.36561E-03   -0.92010E-04  1096   0.250E-01    0.451E-02
DAV:   8    -0.656974840201E+03    0.41275E-04   -0.92972E-04  1056   0.164E-01
   1 F= -.65697484E+03 E0= -.65697484E+03  d E =-.873938E-26  mag=     1.0000

  free  energy   TOTEN  =      -656.97484020 eV
  energy  without entropy=     -656.97484020  energy(sigma->0) =     -656.97484020
```

It has 1 hole more than the nominal charges would give. It started from PET-MAD's structure, with the bonds round one or two ions bent to hold the extra charge, slightly shaken. In 6 steps F fell by 0.07 eV, E0 ended at −656.9748 eV, and the largest force ended at 0.034 eV/Å. The cell's moment is 1.00 μB. The relaxation and the second sampling of k took 11 min of wall time on 16 CPU cores.

Its atoms are S 1 to 4, Cl 5 to 15, Zn 16 to 35, Se 36 to 52 and Sb 53 to 56. These are the relaxed atoms nearest to the defect, and any others that moved far or hold much spin, with the moments that VASP found in their spheres.

| Atom | From the defect (Å) | Offset x, y, z (Å) | Moved (Å) | Moment (μB) |
|---|---|---|---|---|
| Se36 (the defect's) | 0.00 | 0.00 0.00 0.00 | 0.29 | 0.38 |
| Zn31 | 2.39 | −1.88 0.91 1.16 | 0.10 | 0.00 |
| Zn16 | 2.39 | 1.88 0.91 1.16 | 0.11 | 0.00 |
| Se38 | 3.36 | 0.01 −2.38 −2.38 | 0.06 | 0.01 |
| Se52 | 3.41 | −1.91 0.98 −2.65 | 0.04 | 0.04 |
| Se40 | 3.42 | 1.92 0.99 −2.66 | 0.04 | 0.04 |
| S1 | 3.84 | 1.95 −0.01 3.31 | 0.02 | 0.01 |
| S4 | 3.85 | −1.96 −0.01 3.31 | 0.02 | 0.01 |
| Cl6 | 3.89 | 1.92 −3.17 1.17 | 0.03 | 0.00 |
| Cl15 | 3.90 | −1.94 −3.17 1.16 | 0.02 | 0.00 |
| Cl7 | 3.94 | 3.93 0.20 0.22 | 0.03 | 0.00 |
| Cl13 | 3.95 | −3.94 0.20 0.22 | 0.04 | 0.00 |
| Cl12 | 3.96 | 2.00 3.22 1.16 | 0.05 | 0.00 |
| Cl9 | 3.97 | −2.02 3.21 1.15 | 0.06 | 0.00 |

VASP's levels round the last filled one were these, in eV.

```
 spin component 1
 k-point     1 :       0.2300    0.2700    0.5000
  band No.  band energies     occupation
    227       0.7517      1.00000
    228       0.8279      1.00000
    229       0.9154      1.00000
    230       1.1319      1.00000
    231       1.2827      1.00000
    232       1.4538      1.00000
    233       4.0274      0.00000
    234       4.0400      0.00000
    235       4.1327      0.00000
    236       4.3072      0.00000
    237       4.3401      0.00000
    238       4.3872      0.00000
 spin component 2
 k-point     1 :       0.2300    0.2700    0.5000
  band No.  band energies     occupation
    226       0.7747      1.00000
    227       0.8196      1.00000
    228       0.9373      1.00000
    229       1.1096      1.00000
    230       1.1982      1.00000
    231       1.4089      1.00000
    232       1.8815      0.00000
    233       4.0419      0.00000
    234       4.0640      0.00000
    235       4.1613      0.00000
    236       4.3208      0.00000
    237       4.3623      0.00000
```

The mean potential at the atoms differs from the perfect cell's so that −0.014 eV is added to each, and the perfect cell's highest filled level, 1.482 eV, is taken away. The shares are from VASP's projections on the atoms.

| Spin | Band | Level (eV) | Filling | Atoms spanned | Largest shares |
|---|---|---|---|---|---|
| up | 232 | −0.04 | 1.00 | 21.4 | Se52 8%, Se40 8%, Se48 7% |
| up | 233 | 2.53 | 0.00 | 13.9 | Sb53 13%, Sb54 12%, Sb56 11% |
| down | 231 | −0.09 | 1.00 | 20.3 | Se44 9%, Se48 9%, Se49 6% |
| down | 232 | 0.39 | 0.00 | 3.6 | Se36 51%, Se40 6%, Se52 6% |

E_defect − E_perfect = −656.9748 − (−650.7006) = −6.274 eV.

With the second sampling of k the same atoms gave this.

```
   1 F= -.65667207E+03 E0= -.65667207E+03  d E =-.134917E-18  mag=     1.0000
```

There the difference is −656.6721 − (−650.4129) = −6.259 eV. The error bar is √(0.015² + 0.000²), which is rounded to 0.02 eV.

Against the pure elements, with E_F = 0, E_f = −6.274 − (−14.157) + (−5.949) = 1.93 ± 0.02 eV. It becomes 1.93 − (0.04) + (−1.04) = 0.85 eV when Cl-rich and 1.93 − (−0.45) + (−1.28) = 1.10 eV when Cl-poor.

##### Charge −1

VASP printed this energy after each step of the relaxation, in eV, and then these last iterations.

```
   1 F= -.65464374E+03 E0= -.65464374E+03  d E =-.196484E-12
   1 F= -.65498980E+03 E0= -.65498980E+03  d E =-.654990E+03
   2 F= -.65506286E+03 E0= -.65506286E+03  d E =-.655063E+03
   3 F= -.65507265E+03 E0= -.65507265E+03  d E =-.655073E+03
   4 F= -.65507681E+03 E0= -.65507681E+03  d E =-.655077E+03
   5 F= -.65507748E+03 E0= -.65507748E+03  d E =-.655077E+03
   6 F= -.65507812E+03 E0= -.65507812E+03  d E =-.655078E+03
   1 F= -.65507840E+03 E0= -.65507840E+03  d E =-.791617E-14

       N       E                     dE             d eps       ncg     rms          rms(c)
...
DAV:   3    -0.655078185269E+03    0.19811E-01   -0.70806E-02   504   0.768E-01    0.443E-01
DAV:   4    -0.655078215282E+03   -0.30013E-04   -0.51428E-02   560   0.649E-01    0.232E-01
DAV:   5    -0.655078711570E+03   -0.49629E-03   -0.97569E-03   520   0.412E-01    0.275E-01
DAV:   6    -0.655078491515E+03    0.22006E-03   -0.91971E-04   568   0.231E-01    0.155E-01
DAV:   7    -0.655078363047E+03    0.12847E-03   -0.48705E-04   416   0.152E-01    0.576E-02
DAV:   8    -0.655078398551E+03   -0.35504E-04   -0.67819E-04   432   0.820E-02
   1 F= -.65507840E+03 E0= -.65507840E+03  d E =-.791617E-14

  free  energy   TOTEN  =      -655.07839855 eV
  energy  without entropy=     -655.07839855  energy(sigma->0) =     -655.07839855
```

At this charge every ion could keep its nominal one. It started from the perfect crystal's positions, slightly shaken. In 8 steps F fell by 0.43 eV, E0 ended at −655.0784 eV, and the largest force ended at 0.019 eV/Å. Its electrons are even in number, and this run had no unpaired spins. The relaxation and the second sampling of k took 7 min of wall time on 16 CPU cores.

Its atoms are S 1 to 4, Cl 5 to 15, Zn 16 to 35, Se 36 to 52 and Sb 53 to 56. These are the relaxed atoms nearest to the defect, and any others that moved far.

| Atom | From the defect (Å) | Offset x, y, z (Å) | Moved (Å) |
|---|---|---|---|
| Se36 (the defect's) | 0.00 | 0.00 0.00 0.00 | 0.36 |
| Zn16 | 2.33 | 1.80 0.90 1.16 | 0.22 |
| Zn31 | 2.33 | −1.80 0.90 1.16 | 0.20 |
| Se38 | 3.28 | 0.02 −2.32 −2.32 | 0.05 |
| Se52 | 3.37 | −1.96 1.03 −2.54 | 0.06 |
| Se40 | 3.39 | 1.99 1.03 −2.54 | 0.06 |
| Cl6 | 3.89 | 1.94 −3.15 1.22 | 0.03 |
| Cl15 | 3.90 | −1.94 −3.15 1.23 | 0.04 |
| S4 | 3.90 | −1.96 0.05 3.37 | 0.03 |
| S1 | 3.91 | 1.97 0.06 3.37 | 0.03 |
| Cl13 | 3.96 | −3.94 0.21 0.29 | 0.05 |
| Cl7 | 3.96 | 3.94 0.21 0.30 | 0.04 |
| Cl9 | 4.01 | −2.02 3.24 1.23 | 0.08 |
| Cl12 | 4.02 | 2.02 3.25 1.23 | 0.07 |

VASP's levels round the last filled one were these, in eV.

```
 k-point     1 :       0.2300    0.2700    0.5000
  band No.  band energies     occupation
    227       0.8133      2.00000
    228       1.0015      2.00000
    229       1.1719      2.00000
    230       1.1900      2.00000
    231       1.4161      2.00000
    232       1.9694      2.00000
    233       3.9975      0.00000
    234       4.0416      0.00000
    235       4.1192      0.00000
    236       4.2851      0.00000
    237       4.3414      0.00000
    238       4.3856      0.00000
```

The mean potential at the atoms differs from the perfect cell's so that −0.007 eV is added to each, and the perfect cell's highest filled level, 1.482 eV, is taken away. The shares are from VASP's projections on the atoms.

| Band | Level (eV) | Filling | Atoms spanned | Largest shares |
|---|---|---|---|---|
| 232 | 0.48 | 1.00 | 2.7 | Se36 60%, Se40 4%, Se52 4% |
| 233 | 2.51 | 0.00 | 12.8 | Sb55 18%, Sb54 10%, Sb56 10% |

VASP's potentials at the atoms were these, in eV.

```
       1 -92.4938       2 -92.6228       3 -92.6199       4 -92.4992       5 -97.0228
       6 -97.0136       7 -96.8673       8 -97.0446       9 -96.8272      10 -97.0896
      11 -97.0470      12 -96.8149      13 -96.8698      14 -97.0367      15 -97.0048
      16 -42.1643      17 -42.4778      18 -42.3557      19 -42.6674      20 -42.6244
      21 -42.6777      22 -42.4868      23 -42.3782      24 -42.6999      25 -42.6107
      26 -42.6799      27 -42.5024      28 -42.3796      29 -42.7397      30 -42.6084
      31 -42.1676      32 -42.4869      33 -42.3584      34 -42.6964      35 -42.6231
      36 -58.8900      37 -59.9961      38 -60.1484      39 -60.4387      40 -60.7418
      41 -60.0249      42 -60.1681      43 -60.4150      44 -60.7018      45 -60.0267
      46 -60.2124      47 -60.4196      48 -60.6969      49 -59.9980      50 -60.1761
      51 -60.4153      52 -60.7428      53 -96.3517      54 -96.3680      55 -96.4658
      56 -96.3751
```

The point-charge model gives +0.178 eV for the images. Beyond 5.04 Å the 35 far atoms' potentials differ from the model's by −0.046 V, with a scatter of 0.062 V. So E_corr = 0.178 − (−1)(−0.046) = +0.131 eV.

E_defect − E_perfect = −655.0784 − (−650.7006) = −4.378 eV.

With the second sampling of k the same atoms gave this.

```
   1 F= -.65480183E+03 E0= -.65480183E+03  d E =-.836184E-26
```

There the difference is −654.8018 − (−650.4129) = −4.389 eV. The error bar is √(0.011² + 0.062² + 0.000²), which is rounded to 0.06 eV.

Against the pure elements, with E_F = 0, E_f = −4.378 + (0.131) − (−14.157) + (−5.949) + (−1)(1.203) = 2.76 ± 0.06 eV. It becomes 2.76 − (0.04) + (−1.04) = 1.68 eV when Cl-rich and 2.76 − (−0.45) + (−1.28) = 1.92 eV when Cl-poor.

##### Its transition levels

Its lowest states cross where E_F = (2.76 − (1.93))/1 = 0.82 eV, from 0 to −1.

#### The S vacancy, on site S1

##### Charge +2

VASP printed this energy after each step of the relaxation, in eV, and then these last iterations.

```
   1 F= -.64118368E+03 E0= -.64117577E+03  d E =-.158195E-01
   1 F= -.64207279E+03 E0= -.64207279E+03  d E =-.642073E+03
   2 F= -.64273007E+03 E0= -.64273007E+03  d E =-.642730E+03
   3 F= -.64318587E+03 E0= -.64318587E+03  d E =-.643186E+03
   4 F= -.64340201E+03 E0= -.64340201E+03  d E =-.643402E+03
   5 F= -.64358852E+03 E0= -.64358852E+03  d E =-.643589E+03
   6 F= -.64372423E+03 E0= -.64372423E+03  d E =-.643724E+03
   7 F= -.64378628E+03 E0= -.64378628E+03  d E =-.643786E+03
   8 F= -.64381591E+03 E0= -.64381591E+03  d E =-.643816E+03
   9 F= -.64384128E+03 E0= -.64384128E+03  d E =-.643841E+03
  10 F= -.64383881E+03 E0= -.64383881E+03  d E =-.643839E+03
  11 F= -.64386294E+03 E0= -.64386294E+03  d E =-.643863E+03
  12 F= -.64386683E+03 E0= -.64386683E+03  d E =-.643867E+03
  13 F= -.64387170E+03 E0= -.64387170E+03  d E =-.643872E+03
  14 F= -.64387228E+03 E0= -.64387228E+03  d E =-.643872E+03
  15 F= -.64387380E+03 E0= -.64387380E+03  d E =-.643874E+03
   1 F= -.64387414E+03 E0= -.64387414E+03  d E =-.256323E-23

       N       E                     dE             d eps       ncg     rms          rms(c)
DAV:   1    -0.643929539929E+03   -0.64393E+03   -0.27246E+00   496   0.436E+00    0.313E+00
DAV:   2    -0.643890509452E+03    0.39030E-01   -0.21162E-01   512   0.230E+00    0.908E-01
DAV:   3    -0.643872932561E+03    0.17577E-01   -0.72950E-02   528   0.764E-01    0.308E-01
DAV:   4    -0.643874187777E+03   -0.12552E-02   -0.31051E-02   648   0.673E-01    0.290E-01
DAV:   5    -0.643874229897E+03   -0.42120E-04   -0.27358E-03   576   0.365E-01    0.228E-01
DAV:   6    -0.643874138234E+03    0.91663E-04   -0.33117E-04   312   0.132E-01
   1 F= -.64387414E+03 E0= -.64387414E+03  d E =-.256323E-23

  free  energy   TOTEN  =      -643.87413823 eV
  energy  without entropy=     -643.87413823  energy(sigma->0) =     -643.87413823
```

At this charge every ion could keep its nominal one. It started from the perfect crystal's positions, slightly shaken. In 17 steps F fell by 2.69 eV, E0 ended at −643.8741 eV, and the largest force ended at 0.031 eV/Å. Its electrons are even in number, and this run had no unpaired spins. The relaxation and the second sampling of k took 15 min of wall time on 16 CPU cores.

Its atoms are S 1 to 3, Cl 4 to 15, Zn 16 to 35, Se 36 to 51 and Sb 52 to 55. These are the relaxed atoms nearest to the defect, and any others that moved far.

| Atom | From the defect (Å) | Offset x, y, z (Å) | Moved (Å) |
|---|---|---|---|
| Zn20 | 2.97 | 0.01 −2.97 −0.07 | 0.63 |
| Zn19 | 3.03 | −2.52 0.97 1.38 | 0.69 |
| Zn24 | 3.04 | 2.53 0.97 1.37 | 0.69 |
| Cl7 | 3.42 | 1.85 0.17 −2.87 | 0.24 |
| Cl4 | 3.44 | −1.86 0.15 −2.89 | 0.22 |
| Cl8 | 3.59 | 1.73 −0.05 3.15 | 0.22 |
| Cl5 | 3.65 | −1.79 −0.06 3.18 | 0.18 |
| Zn16 | 3.73 | −0.01 1.42 −3.44 | 1.45 |
| Se38 | 3.93 | −1.98 −3.19 1.17 | 0.03 |
| Se42 | 3.94 | 2.00 −3.19 1.17 | 0.05 |
| Zn30 | 3.95 | 0.01 3.94 −0.15 | 0.18 |
| S3 | 3.96 | −3.96 0.01 −0.05 | 0.09 |
| Se46 | 3.96 | −1.94 3.25 1.15 | 0.06 |
| Se50 | 3.97 | 1.96 3.25 1.15 | 0.07 |
| Cl12 | 4.19 | −0.01 3.44 −2.40 | 0.32 |

VASP's levels round the last filled one were these, in eV.

```
 k-point     1 :       0.2300    0.2700    0.5000
  band No.  band energies     occupation
    223       0.6381      2.00000
    224       0.7855      2.00000
    225       0.8157      2.00000
    226       1.0506      2.00000
    227       1.1596      2.00000
    228       1.3375      2.00000
    229       3.7177      0.00000
    230       3.9119      0.00000
    231       4.0617      0.00000
    232       4.1044      0.00000
    233       4.2411      0.00000
    234       4.3192      0.00000
```

The mean potential at the atoms differs from the perfect cell's so that +0.162 eV is added to each, and the perfect cell's highest filled level, 1.482 eV, is taken away. The shares are from VASP's projections on the atoms.

| Band | Level (eV) | Filling | Atoms spanned | Largest shares |
|---|---|---|---|---|
| 228 | 0.02 | 1.00 | 19.2 | Se47 9%, Se43 8%, Se51 8% |
| 229 | 2.40 | 0.00 | 10.1 | Sb55 18%, Sb54 17%, Se39 15% |

VASP's potentials at the atoms were these, in eV.

```
       1 -92.8732       2 -92.8083       3 -92.8769       4 -97.1762       5 -97.3206
       6 -97.3860       7 -97.1560       8 -97.3207       9 -97.2087      10 -97.1642
      11 -97.1273      12 -97.2424      13 -97.1795      14 -97.1211      15 -97.2169
      16 -42.9455      17 -42.5579      18 -42.3640      19 -43.2053      20 -43.1622
      21 -42.8264      22 -42.5542      23 -42.2772      24 -43.2019      25 -42.7969
      26 -42.8458      27 -42.4437      28 -42.2389      29 -42.8337      30 -42.9287
      31 -42.8292      32 -42.4429      33 -42.2826      34 -42.8284      35 -42.8010
      36 -60.0425      37 -60.1389      38 -60.7270      39 -61.0320      40 -60.0653
      41 -60.1423      42 -60.7187      43 -60.6861      44 -59.9265      45 -60.1526
      46 -60.7148      47 -60.6882      48 -60.0736      49 -60.1521      50 -60.7135
      51 -60.6920      52 -96.3749      53 -96.3786      54 -96.5007      55 -96.5059
```

The point-charge model gives +0.711 eV for the images. Beyond 5.04 Å the 32 far atoms' potentials differ from the model's by +0.287 V, with a scatter of 0.145 V. So E_corr = 0.711 − (+2)(0.287) = +0.137 eV.

E_defect − E_perfect = −643.8741 − (−650.7006) = 6.827 eV.

With the second sampling of k the same atoms gave this.

```
   1 F= -.64359955E+03 E0= -.64359955E+03  d E =-.700733E-17
```

There the difference is −643.5996 − (−650.4129) = 6.813 eV. The error bar is √(0.013² + 0.290² + 0.001²), which is rounded to 0.29 eV.

Against the pure elements, with E_F = 0, E_f = 6.827 + (0.137) + (−7.876) + (+2)(1.203) = 1.49 ± 0.29 eV. It becomes 1.49 + (−0.23) = 1.27 eV when Cl-rich and 1.49 + (−0.71) = 0.78 eV when Cl-poor.

##### Charge +1

VASP printed this energy after each step of the relaxation, in eV, and then these last iterations.

```
   1 F= -.63993428E+03 E0= -.63993428E+03  d E =-.105974E-12  mag=     0.9999
   1 F= -.64027360E+03 E0= -.64027360E+03  d E =-.640274E+03  mag=     1.0000
   2 F= -.64035268E+03 E0= -.64035268E+03  d E =-.640353E+03  mag=     1.0000
   3 F= -.64039157E+03 E0= -.64039157E+03  d E =-.640392E+03  mag=     1.0000
   4 F= -.64043388E+03 E0= -.64043388E+03  d E =-.640434E+03  mag=     1.0000
   5 F= -.64044348E+03 E0= -.64044348E+03  d E =-.640443E+03  mag=     1.0000
   6 F= -.64047244E+03 E0= -.64047244E+03  d E =-.640472E+03  mag=     1.0000
   7 F= -.64047622E+03 E0= -.64047622E+03  d E =-.640476E+03  mag=     1.0000
   8 F= -.64047953E+03 E0= -.64047953E+03  d E =-.640480E+03  mag=     1.0000
   9 F= -.64048603E+03 E0= -.64048603E+03  d E =-.640486E+03  mag=     1.0000
  10 F= -.64049319E+03 E0= -.64049319E+03  d E =-.640493E+03  mag=     1.0000
  11 F= -.64050684E+03 E0= -.64050684E+03  d E =-.640507E+03  mag=     1.0000
  12 F= -.64050585E+03 E0= -.64050585E+03  d E =-.640506E+03  mag=     1.0000
  13 F= -.64056479E+03 E0= -.64056479E+03  d E =-.640565E+03  mag=     1.0000
  14 F= -.64056814E+03 E0= -.64056814E+03  d E =-.640568E+03  mag=     1.0000
  15 F= -.64058020E+03 E0= -.64058020E+03  d E =-.640580E+03  mag=     1.0000
  16 F= -.64058109E+03 E0= -.64058109E+03  d E =-.640581E+03  mag=     1.0000
  17 F= -.64058289E+03 E0= -.64058289E+03  d E =-.640583E+03  mag=     1.0000
  18 F= -.64058342E+03 E0= -.64058342E+03  d E =-.640583E+03  mag=     1.0000
   1 F= -.64058407E+03 E0= -.64058407E+03  d E =-.538059E-26  mag=     1.0000

       N       E                     dE             d eps       ncg     rms          rms(c)
...
DAV:   3    -0.640584832382E+03    0.11843E-01   -0.48196E-02  1048   0.542E-01    0.291E-01
DAV:   4    -0.640584517847E+03    0.31454E-03   -0.19527E-02  1256   0.417E-01    0.221E-01
DAV:   5    -0.640584516847E+03    0.99973E-06   -0.32322E-03  1160   0.231E-01    0.188E-01
DAV:   6    -0.640584283322E+03    0.23352E-03   -0.27254E-04   672   0.172E-01    0.979E-02
DAV:   7    -0.640584092011E+03    0.19131E-03   -0.63501E-04   880   0.138E-01    0.369E-02
DAV:   8    -0.640584069832E+03    0.22179E-04   -0.51428E-04   888   0.730E-02
   1 F= -.64058407E+03 E0= -.64058407E+03  d E =-.538059E-26  mag=     1.0000

  free  energy   TOTEN  =      -640.58406983 eV
  energy  without entropy=     -640.58406983  energy(sigma->0) =     -640.58406983
```

It has 1 electron more than the nominal charges would give. It started from the perfect crystal's positions, slightly shaken. In 20 steps F fell by 0.65 eV, E0 ended at −640.5841 eV, and the largest force ended at 0.023 eV/Å. The cell's moment is 1.00 μB. The relaxation and the second sampling of k took 30 min of wall time on 16 CPU cores.

Its atoms are S 1 to 3, Cl 4 to 15, Zn 16 to 35, Se 36 to 51 and Sb 52 to 55. These are the relaxed atoms nearest to the defect, and any others that moved far or hold much spin, with the moments that VASP found in their spheres.

| Atom | From the defect (Å) | Offset x, y, z (Å) | Moved (Å) | Moment (μB) |
|---|---|---|---|---|
| Zn16 | 2.02 | −0.30 1.04 −1.71 | 0.51 | 0.14 |
| Zn19 | 2.18 | −1.87 0.85 0.74 | 0.31 | 0.11 |
| Zn20 | 2.91 | 0.01 −2.91 −0.07 | 0.56 | 0.00 |
| Zn24 | 3.02 | 2.51 1.01 1.35 | 0.69 | 0.00 |
| Cl7 | 3.09 | 1.68 0.12 −2.60 | 0.59 | 0.03 |
| Cl5 | 3.39 | −1.75 0.04 2.90 | 0.36 | 0.01 |
| Cl8 | 3.59 | 1.73 −0.01 3.14 | 0.21 | 0.00 |
| Cl4 | 3.64 | −1.98 0.17 −3.05 | 0.07 | 0.05 |
| Se42 | 3.89 | 2.01 −3.13 1.14 | 0.09 | 0.00 |
| S3 | 3.90 | −3.90 0.04 −0.09 | 0.10 | 0.03 |
| Se38 | 3.90 | −2.00 −3.16 1.12 | 0.07 | 0.00 |
| Cl12 | 3.93 | −0.05 3.27 −2.17 | 0.07 | 0.03 |
| Se46 | 3.94 | −1.92 3.25 1.13 | 0.07 | 0.04 |
| Cl6 | 3.95 | −0.03 −3.22 −2.28 | 0.12 | 0.00 |

These pairs are much closer than any of their kind in the perfect crystal: Zn–Zn at 2.91 Å.

VASP's levels round the last filled one were these, in eV.

```
 spin component 1
 k-point     1 :       0.2300    0.2700    0.5000
  band No.  band energies     occupation
    224       0.8056      1.00000
    225       0.8269      1.00000
    226       1.0751      1.00000
    227       1.1679      1.00000
    228       1.3036      1.00000
    229       1.3742      1.00000
    230       3.9368      0.00000
    231       3.9573      0.00000
    232       4.0407      0.00000
    233       4.1828      0.00000
    234       4.2402      0.00000
    235       4.3536      0.00000
 spin component 2
 k-point     1 :       0.2300    0.2700    0.5000
  band No.  band energies     occupation
    223       0.6599      1.00000
    224       0.8079      1.00000
    225       0.8291      1.00000
    226       1.0847      1.00000
    227       1.1711      1.00000
    228       1.3604      1.00000
    229       2.4227      0.00000
    230       3.9460      0.00000
    231       3.9591      0.00000
    232       4.0598      0.00000
    233       4.1879      0.00000
    234       4.2631      0.00000
```

The mean potential at the atoms differs from the perfect cell's so that +0.159 eV is added to each, and the perfect cell's highest filled level, 1.482 eV, is taken away. The shares are from VASP's projections on the atoms.

| Spin | Band | Level (eV) | Filling | Atoms spanned | Largest shares |
|---|---|---|---|---|---|
| up | 229 | 0.05 | 1.00 | 25.8 | Se51 7%, Se47 6%, Se39 6% |
| up | 230 | 2.61 | 0.00 | 13.9 | Sb53 17%, Sb52 14%, Se43 8% |
| down | 228 | 0.04 | 1.00 | 19.3 | Se51 7%, Se47 7%, Se39 7% |
| down | 229 | 1.10 | 0.00 | 6.9 | Zn16 27%, Zn19 22%, Cl4 8% |

VASP's potentials at the atoms were these, in eV.

```
       1 -92.9401       2 -92.8560       3 -92.7711       4 -97.2721       5 -97.0496
       6 -97.4955       7 -97.2167       8 -97.3801       9 -97.2567      10 -97.2775
      11 -97.1179      12 -97.2040      13 -97.3159      14 -97.1127      15 -97.2794
      16 -42.8816      17 -42.4759      18 -42.2825      19 -42.8594      20 -43.2396
      21 -42.9650      22 -42.5546      23 -42.2878      24 -43.2971      25 -42.8614
      26 -42.9837      27 -42.4701      28 -42.2688      29 -42.8964      30 -42.8237
      31 -42.8598      32 -42.4534      33 -42.2784      34 -42.8594      35 -42.8381
      36 -59.9963      37 -60.1317      38 -60.7151      39 -60.7054      40 -60.0108
      41 -60.1506      42 -60.7615      43 -60.6951      44 -59.9656      45 -60.1399
      46 -60.6096      47 -60.7170      48 -59.9524      49 -60.1230      50 -60.7253
      51 -60.7037      52 -96.4274      53 -96.4368      54 -96.4431      55 -96.3926
```

The point-charge model gives +0.178 eV for the images. Beyond 5.04 Å the 32 far atoms' potentials differ from the model's by +0.192 V, with a scatter of 0.034 V. So E_corr = 0.178 − (+1)(0.192) = −0.015 eV.

E_defect − E_perfect = −640.5841 − (−650.7006) = 10.117 eV.

With the second sampling of k the same atoms gave this.

```
   1 F= -.64033085E+03 E0= -.64033085E+03  d E =-.204224E-13  mag=     1.0000
```

There the difference is −640.3309 − (−650.4129) = 10.082 eV. The error bar is √(0.035² + 0.034² + 0.001²), which is rounded to 0.05 eV.

Against the pure elements, with E_F = 0, E_f = 10.117 + (−0.015) + (−7.876) + (+1)(1.203) = 3.43 ± 0.05 eV. It becomes 3.43 + (−0.23) = 3.20 eV when Cl-rich and 3.43 + (−0.71) = 2.72 eV when Cl-poor.

##### Charge 0

VASP printed this energy after each step of the relaxation, in eV, and then these last iterations.

```
   1 F= -.63883823E+03 E0= -.63883823E+03  d E =-.369862E-12
   1 F= -.63890290E+03 E0= -.63890290E+03  d E =-.638903E+03
   2 F= -.63892126E+03 E0= -.63892126E+03  d E =-.638921E+03
   3 F= -.63893264E+03 E0= -.63893264E+03  d E =-.638933E+03
   4 F= -.63893678E+03 E0= -.63893678E+03  d E =-.638937E+03
   5 F= -.63893994E+03 E0= -.63893994E+03  d E =-.638940E+03
   6 F= -.63894165E+03 E0= -.63894165E+03  d E =-.638942E+03
   7 F= -.63894572E+03 E0= -.63894572E+03  d E =-.638946E+03
   8 F= -.63894889E+03 E0= -.63894889E+03  d E =-.638949E+03
   9 F= -.63895038E+03 E0= -.63895038E+03  d E =-.638950E+03
  10 F= -.63894906E+03 E0= -.63894906E+03  d E =-.638949E+03
  11 F= -.63895810E+03 E0= -.63895810E+03  d E =-.638958E+03
  12 F= -.63894645E+03 E0= -.63894645E+03  d E =-.638946E+03
  13 F= -.63896103E+03 E0= -.63896103E+03  d E =-.638961E+03
  14 F= -.63892098E+03 E0= -.63892098E+03  d E =-.638921E+03
  15 F= -.63896582E+03 E0= -.63896582E+03  d E =-.638966E+03
  16 F= -.63896923E+03 E0= -.63896923E+03  d E =-.638969E+03
  17 F= -.63898130E+03 E0= -.63898130E+03  d E =-.638981E+03
  18 F= -.63901999E+03 E0= -.63901999E+03  d E =-.639020E+03
  19 F= -.63903443E+03 E0= -.63903443E+03  d E =-.639034E+03
  20 F= -.63908959E+03 E0= -.63908959E+03  d E =-.639090E+03
  21 F= -.63912441E+03 E0= -.63912441E+03  d E =-.639124E+03
  22 F= -.63913745E+03 E0= -.63913745E+03  d E =-.639137E+03
  23 F= -.63914293E+03 E0= -.63914293E+03  d E =-.639143E+03
  24 F= -.63914636E+03 E0= -.63914636E+03  d E =-.639146E+03
   1 F= -.63914851E+03 E0= -.63914851E+03  d E =-.334759E-22

       N       E                     dE             d eps       ncg     rms          rms(c)
...
DAV:   3    -0.639144652873E+03    0.51363E-01   -0.20157E-01   524   0.160E+00    0.642E-01
DAV:   4    -0.639147893659E+03   -0.32408E-02   -0.82332E-02   656   0.114E+00    0.531E-01
DAV:   5    -0.639148802693E+03   -0.90903E-03   -0.82621E-03   568   0.412E-01    0.394E-01
DAV:   6    -0.639148564297E+03    0.23840E-03   -0.10323E-03   560   0.229E-01    0.225E-01
DAV:   7    -0.639148512445E+03    0.51852E-04   -0.16814E-03   464   0.114E-01    0.811E-02
DAV:   8    -0.639148507023E+03    0.54221E-05   -0.25513E-04   272   0.104E-01
   1 F= -.63914851E+03 E0= -.63914851E+03  d E =-.334759E-22

  free  energy   TOTEN  =      -639.14850702 eV
  energy  without entropy=     -639.14850702  energy(sigma->0) =     -639.14850702
```

It has 2 electrons more than the nominal charges would give. It started from PET-MAD's structure, slightly shaken. In 26 steps F fell by 0.31 eV, E0 ended at −639.1485 eV, and the largest force ended at 0.048 eV/Å. Its electrons are even in number, and this run had no unpaired spins. The relaxation and the second sampling of k took 12 min of wall time on 16 CPU cores.

Its atoms are S 1 to 3, Cl 4 to 15, Zn 16 to 35, Se 36 to 51 and Sb 52 to 55. These are the relaxed atoms nearest to the defect, and any others that moved far.

| Atom | From the defect (Å) | Offset x, y, z (Å) | Moved (Å) |
|---|---|---|---|
| Zn16 | 1.50 | 0.19 0.43 −1.42 | 0.88 |
| Zn24 | 1.87 | 1.66 0.44 0.73 | 0.52 |
| Zn20 | 1.91 | 0.18 −1.90 −0.08 | 0.48 |
| Zn19 | 3.06 | −2.56 0.94 1.39 | 0.73 |
| Cl4 | 3.24 | −1.79 −0.09 −2.70 | 0.53 |
| Cl12 | 3.37 | 0.01 2.75 −1.95 | 0.54 |
| Cl8 | 3.49 | 1.79 −0.04 2.99 | 0.25 |
| Cl7 | 3.61 | 1.95 0.05 −3.04 | 0.18 |
| Cl5 | 3.63 | −1.74 −0.06 3.19 | 0.23 |
| Se38 | 3.71 | −1.81 −3.07 1.03 | 0.22 |
| Se50 | 3.74 | 1.92 2.99 1.15 | 0.20 |
| Cl6 | 3.78 | 0.12 −3.11 −2.14 | 0.14 |
| Se42 | 3.88 | 1.94 −3.17 1.12 | 0.04 |
| S1 | 3.89 | 3.89 −0.01 −0.02 | 0.03 |

These pairs are much closer than any of their kind in the perfect crystal: Zn–Zn at 2.60 Å, Zn–Zn at 2.69 Å and Zn–Zn at 2.89 Å.

VASP's levels round the last filled one were these, in eV.

```
 k-point     1 :       0.2300    0.2700    0.5000
  band No.  band energies     occupation
    224       0.6205      2.00000
    225       0.6983      2.00000
    226       0.7604      2.00000
    227       0.9931      2.00000
    228       1.0984      2.00000
    229       1.2767      2.00000
    230       3.7226      0.00000
    231       3.8792      0.00000
    232       3.8936      0.00000
    233       4.0137      0.00000
    234       4.0924      0.00000
    235       4.1672      0.00000
```

The mean potential at the atoms differs from the perfect cell's so that +0.144 eV is added to each, and the perfect cell's highest filled level, 1.482 eV, is taken away. The shares are from VASP's projections on the atoms.

| Band | Level (eV) | Filling | Atoms spanned | Largest shares |
|---|---|---|---|---|
| 229 | −0.06 | 1.00 | 19.9 | Se47 8%, Se43 7%, Se51 7% |
| 230 | 2.38 | 0.00 | 15.3 | Zn24 16%, Zn20 14%, Zn16 6% |

E_defect − E_perfect = −639.1485 − (−650.7006) = 11.552 eV.

With the second sampling of k the same atoms gave this.

```
   1 F= -.63891529E+03 E0= -.63891529E+03  d E =-.562174E-21
```

There the difference is −638.9153 − (−650.4129) = 11.498 eV. The error bar is √(0.055² + 0.003²), which is rounded to 0.06 eV.

Against the pure elements, with E_F = 0, E_f = 11.552 + (−7.876) = 3.68 ± 0.06 eV. It becomes 3.68 + (−0.23) = 3.45 eV when Cl-rich and 3.68 + (−0.71) = 2.96 eV when Cl-poor.

##### Its transition levels

Its lowest states cross where E_F = (3.68 − (1.49))/2 = 1.09 eV, from +2 to 0.

#### The S interstitial, from void 7

##### Charge 0

VASP printed this energy after each step of the relaxation, in eV, and then these last iterations.

```
   1 F= -.65775357E+03 E0= -.65775357E+03  d E =-.326786E-19  mag=     0.0000
   1 F= -.65787266E+03 E0= -.65787266E+03  d E =-.657873E+03  mag=     0.0000
   2 F= -.65799902E+03 E0= -.65799902E+03  d E =-.657999E+03  mag=     0.0000
   3 F= -.65800706E+03 E0= -.65800706E+03  d E =-.658007E+03  mag=    -0.0000
   4 F= -.65804096E+03 E0= -.65804096E+03  d E =-.658041E+03  mag=    -0.0000
   5 F= -.65804634E+03 E0= -.65804634E+03  d E =-.658046E+03  mag=     0.0000
   6 F= -.65805020E+03 E0= -.65805020E+03  d E =-.658050E+03  mag=    -0.0000
   7 F= -.65805127E+03 E0= -.65805127E+03  d E =-.658051E+03  mag=    -0.0000
   8 F= -.65805252E+03 E0= -.65805252E+03  d E =-.658053E+03  mag=    -0.0000
   1 F= -.65805300E+03 E0= -.65805300E+03  d E =-.210675E-17  mag=     0.0000

       N       E                     dE             d eps       ncg     rms          rms(c)
...
DAV:   3    -0.658052528067E+03    0.22625E-01   -0.91587E-02  1088   0.764E-01    0.375E-01
DAV:   4    -0.658053124983E+03   -0.59692E-03   -0.32923E-02  1440   0.706E-01    0.285E-01
DAV:   5    -0.658053299665E+03   -0.17468E-03   -0.43191E-03  1168   0.276E-01    0.233E-01
DAV:   6    -0.658053110901E+03    0.18876E-03   -0.31665E-04   640   0.184E-01    0.117E-01
DAV:   7    -0.658052996292E+03    0.11461E-03   -0.99774E-04   896   0.149E-01    0.499E-02
DAV:   8    -0.658053000092E+03   -0.38000E-05   -0.44684E-04   720   0.734E-02
   1 F= -.65805300E+03 E0= -.65805300E+03  d E =-.210675E-17  mag=     0.0000

  free  energy   TOTEN  =      -658.05300009 eV
  energy  without entropy=     -658.05300009  energy(sigma->0) =     -658.05300009
```

It has 2 holes more than the nominal charges would give. It started from PET-MAD's structure, slightly shaken. In 10 steps F fell by 0.30 eV, E0 ended at −658.0530 eV, and the largest force ended at 0.022 eV/Å. The cell's moment is 0.00 μB. The relaxation and the second sampling of k took 18 min of wall time on 16 CPU cores.

Its atoms are S 1 to 5, Cl 6 to 17, Zn 18 to 37, Se 38 to 53 and Sb 54 to 57. These are the relaxed atoms nearest to the defect, and any others that moved far or hold much spin, with the moments that VASP found in their spheres.

| Atom | From the defect (Å) | Offset x, y, z (Å) | Moved (Å) | Moment (μB) |
|---|---|---|---|---|
| S5 (the defect's) | 0.00 | 0.00 0.00 0.00 |  | 0.00 |
| Se38 | 2.22 | 0.00 −2.21 −0.27 | 1.28 | 0.00 |
| Zn19 | 2.41 | −2.08 0.02 −1.22 | 0.33 | 0.00 |
| Zn20 | 2.42 | 0.01 −0.08 2.41 | 0.11 | 0.00 |
| Zn24 | 2.42 | 2.08 0.04 −1.22 | 0.36 | 0.00 |
| Cl10 | 3.51 | 2.15 2.33 −1.50 | 0.35 | 0.00 |
| Cl7 | 3.51 | −2.18 2.31 −1.50 | 0.34 | 0.00 |
| Se42 | 3.95 | 3.84 −0.92 0.05 | 0.07 | 0.00 |
| Se50 | 3.97 | −3.86 −0.92 0.05 | 0.07 | 0.00 |
| Se39 | 4.00 | −1.91 −1.25 3.28 | 0.19 | 0.00 |
| Se43 | 4.00 | 1.92 −1.26 3.28 | 0.19 | 0.00 |
| Se41 | 4.01 | 0.00 2.15 3.38 | 0.25 | 0.00 |
| Se44 | 4.09 | 1.95 −1.05 −3.44 | 0.11 | 0.00 |
| Sb54 | 4.10 | −2.00 −3.21 1.60 | 0.19 | 0.00 |

These pairs are much closer than any of their kind in the perfect crystal: Se–S at 2.22 Å.

VASP's levels round the last filled one were these, in eV. The second spin's were the same.

```
 spin component 1
 k-point     1 :       0.2300    0.2700    0.5000
  band No.  band energies     occupation
    230       0.9776      1.00000
    231       1.0653      1.00000
    232       1.2769      1.00000
    233       1.4955      1.00000
    234       1.6206      1.00000
    235       1.6833      1.00000
    236       3.9581      0.00000
    237       4.2961      0.00000
    238       4.4045      0.00000
    239       4.4346      0.00000
    240       4.5011      0.00000
    241       4.5693      0.00000
```

The mean potential at the atoms differs from the perfect cell's so that −0.147 eV is added to each, and the perfect cell's highest filled level, 1.482 eV, is taken away. The shares are from VASP's projections on the atoms.

| Band | Level (eV) | Filling | Atoms spanned | Largest shares |
|---|---|---|---|---|
| 235 | 0.05 | 1.00 | 15 | Se38 13%, Se45 13%, Se53 11% |
| 236 | 2.33 | 0.00 | 10.7 | Se38 20%, S5 15%, Se49 8% |

E_defect − E_perfect = −658.0530 − (−650.7006) = −7.352 eV.

With the second sampling of k the same atoms gave this.

```
   1 F= -.65778918E+03 E0= -.65778918E+03  d E =-.799488E-18  mag=    -0.0000
```

There the difference is −657.7892 − (−650.4129) = −7.376 eV. The error bar is √(0.024² + 0.001²), which is rounded to 0.03 eV.

Against the pure elements, with E_F = 0, E_f = −7.352 − (−7.876) = 0.52 ± 0.03 eV. It becomes 0.52 − (−0.23) = 0.75 eV when Cl-rich and 0.52 − (−0.71) = 1.24 eV when Cl-poor.

Another start, started with one Sb oxidised by two, ended at nearly the same energy, in 11 min of wall time on 16 CPU cores.

```
1 F= -.65805210E+03 E0= -.65805210E+03  d E =-.209331E-18
```

##### Charge −1

VASP printed this energy after each step of the relaxation, in eV, and then these last iterations.

```
   1 F= -.65362960E+03 E0= -.65362960E+03  d E =-.126562E-22  mag=     1.0000
   1 F= -.65457211E+03 E0= -.65457211E+03  d E =-.654572E+03  mag=     1.0000
   2 F= -.65446059E+03 E0= -.65446059E+03  d E =-.654461E+03  mag=     1.0000
   3 F= -.65486654E+03 E0= -.65486654E+03  d E =-.654867E+03  mag=     1.0000
   4 F= -.65490705E+03 E0= -.65490705E+03  d E =-.654907E+03  mag=     1.0000
   5 F= -.65495190E+03 E0= -.65495190E+03  d E =-.654952E+03  mag=     1.0000
   6 F= -.65495738E+03 E0= -.65495738E+03  d E =-.654957E+03  mag=     1.0000
   7 F= -.65496671E+03 E0= -.65496671E+03  d E =-.654967E+03  mag=     1.0000
   8 F= -.65496916E+03 E0= -.65496916E+03  d E =-.654969E+03  mag=     1.0000
   9 F= -.65497281E+03 E0= -.65497281E+03  d E =-.654973E+03  mag=     1.0000
  10 F= -.65497479E+03 E0= -.65497479E+03  d E =-.654975E+03  mag=     1.0000
  11 F= -.65497675E+03 E0= -.65497675E+03  d E =-.654977E+03  mag=     1.0000
  12 F= -.65497729E+03 E0= -.65497729E+03  d E =-.654977E+03  mag=     1.0000
  13 F= -.65497824E+03 E0= -.65497824E+03  d E =-.654978E+03  mag=     1.0000
  14 F= -.65497819E+03 E0= -.65497819E+03  d E =-.654978E+03  mag=     1.0000
  15 F= -.65497929E+03 E0= -.65497929E+03  d E =-.654979E+03  mag=     1.0000
   1 F= -.65497947E+03 E0= -.65497947E+03  d E =-.829537E-12  mag=     1.0000

       N       E                     dE             d eps       ncg     rms          rms(c)
DAV:   1    -0.655025394584E+03   -0.65503E+03   -0.18664E+00  1072   0.325E+00    0.281E+00
DAV:   2    -0.654993663694E+03    0.31731E-01   -0.16125E-01  1032   0.176E+00    0.849E-01
DAV:   3    -0.654978841837E+03    0.14822E-01   -0.57379E-02  1064   0.579E-01    0.292E-01
DAV:   4    -0.654979412313E+03   -0.57048E-03   -0.23857E-02  1392   0.527E-01    0.284E-01
DAV:   5    -0.654979580112E+03   -0.16780E-03   -0.27602E-03  1144   0.184E-01    0.226E-01
DAV:   6    -0.654979468343E+03    0.11177E-03   -0.16321E-04   568   0.998E-02
   1 F= -.65497947E+03 E0= -.65497947E+03  d E =-.829537E-12  mag=     1.0000

  free  energy   TOTEN  =      -654.97946834 eV
  energy  without entropy=     -654.97946834  energy(sigma->0) =     -654.97946834
```

It has 1 hole more than the nominal charges would give. It started from PET-MAD's structure, with the bonds round one or two ions bent to hold the extra charge, slightly shaken. In 17 steps F fell by 1.35 eV, E0 ended at −654.9795 eV, and the largest force ended at 0.020 eV/Å. The cell's moment is 1.00 μB. The relaxation and the second sampling of k took 18 min of wall time on 16 CPU cores.

Its atoms are S 1 to 5, Cl 6 to 17, Zn 18 to 37, Se 38 to 53 and Sb 54 to 57. These are the relaxed atoms nearest to the defect, and any others that moved far or hold much spin, with the moments that VASP found in their spheres.

| Atom | From the defect (Å) | Offset x, y, z (Å) | Moved (Å) | Moment (μB) |
|---|---|---|---|---|
| S5 (the defect's) | 0.00 | 0.00 0.00 0.00 |  | 0.23 |
| Zn19 | 2.33 | −1.95 −0.49 −1.17 | 0.34 | 0.00 |
| Zn24 | 2.33 | 1.96 −0.48 −1.16 | 0.35 | 0.00 |
| Zn20 | 2.34 | 0.00 −0.63 2.26 | 0.03 | 0.00 |
| Se38 | 2.78 | 0.01 −2.77 −0.24 | 1.29 | 0.36 |
| Cl7 | 3.39 | −2.37 1.80 −1.62 | 0.50 | 0.00 |
| Cl10 | 3.40 | 2.38 1.80 −1.62 | 0.52 | 0.00 |
| Sb56 | 3.72 | −1.94 2.55 1.88 | 0.34 | 0.00 |
| Sb57 | 3.73 | 1.96 2.56 1.89 | 0.34 | 0.00 |
| Se41 | 3.74 | 0.01 1.58 3.39 | 0.33 | 0.00 |
| Se50 | 4.09 | −3.82 −1.45 −0.03 | 0.09 | 0.00 |
| Se42 | 4.09 | 3.83 −1.45 −0.03 | 0.09 | 0.00 |
| Se43 | 4.14 | 1.90 −1.82 3.19 | 0.23 | 0.01 |
| Se39 | 4.14 | −1.89 −1.83 3.20 | 0.22 | 0.01 |

These pairs are much closer than any of their kind in the perfect crystal: Se–S at 2.78 Å.

VASP's levels round the last filled one were these, in eV.

```
 spin component 1
 k-point     1 :       0.2300    0.2700    0.5000
  band No.  band energies     occupation
    231       1.1236      1.00000
    232       1.2964      1.00000
    233       1.5291      1.00000
    234       1.6355      1.00000
    235       1.7264      1.00000
    236       2.1046      1.00000
    237       4.3462      0.00000
    238       4.3919      0.00000
    239       4.4986      0.00000
    240       4.5431      0.00000
    241       4.5855      0.00000
    242       4.7683      0.00000
 spin component 2
 k-point     1 :       0.2300    0.2700    0.5000
  band No.  band energies     occupation
    230       1.0144      1.00000
    231       1.1324      1.00000
    232       1.3196      1.00000
    233       1.5515      1.00000
    234       1.7128      1.00000
    235       1.7717      1.00000
    236       3.1704      0.00000
    237       4.3715      0.00000
    238       4.4176      0.00000
    239       4.5084      0.00000
    240       4.5604      0.00000
    241       4.6108      0.00000
```

The mean potential at the atoms differs from the perfect cell's so that −0.149 eV is added to each, and the perfect cell's highest filled level, 1.482 eV, is taken away. The shares are from VASP's projections on the atoms.

| Spin | Band | Level (eV) | Filling | Atoms spanned | Largest shares |
|---|---|---|---|---|---|
| up | 236 | 0.47 | 1.00 | 3.7 | Se38 43%, S5 29%, Se45 3% |
| up | 237 | 2.71 | 0.00 | 13.4 | Sb55 13%, Sb54 13%, Se41 12% |
| down | 235 | 0.14 | 1.00 | 14.3 | Se38 14%, Se45 12%, Se53 12% |
| down | 236 | 1.54 | 0.00 | 3.3 | Se38 46%, S5 29% |

VASP's potentials at the atoms were these, in eV.

```
       1 -92.6027       2 -92.5192       3 -92.5868       4 -92.5113       5 -92.0763
       6 -97.0755       7 -96.6982       8 -97.0983       9 -97.1021      10 -96.7007
      11 -97.0720      12 -97.1233      13 -96.7766      14 -97.0764      15 -97.1209
      16 -96.7762      17 -97.0535      18 -42.7786      19 -42.3366      20 -42.0903
      21 -42.5789      22 -42.6100      23 -42.7553      24 -42.3415      25 -41.9704
      26 -42.5778      27 -42.6172      28 -42.7426      29 -42.2330      30 -42.0135
      31 -42.6468      32 -42.6293      33 -42.7548      34 -42.2311      35 -41.9685
      36 -42.6462      37 -42.6146      38 -59.9937      39 -59.8484      40 -60.3928
      41 -60.4241      42 -59.7352      43 -59.8379      44 -60.3956      45 -59.9078
      46 -59.6386      47 -59.8592      48 -60.2932      49 -60.2277      50 -59.7270
      51 -59.8525      52 -60.2922      53 -59.8986      54 -95.9604      55 -95.9615
      56 -96.0147      57 -96.0197
```

The point-charge model gives +0.178 eV for the images. Beyond 5.04 Å the 32 far atoms' potentials differ from the model's by −0.216 V, with a scatter of 0.153 V. So E_corr = 0.178 − (−1)(−0.216) = −0.038 eV.

E_defect − E_perfect = −654.9795 − (−650.7006) = −4.279 eV.

With the second sampling of k the same atoms gave this.

```
   1 F= -.65471878E+03 E0= -.65471878E+03  d E =-.282276E-11  mag=     1.0000
```

There the difference is −654.7188 − (−650.4129) = −4.306 eV. The error bar is √(0.027² + 0.153² + 0.001²), which is rounded to 0.16 eV.

Against the pure elements, with E_F = 0, E_f = −4.279 + (−0.038) − (−7.876) + (−1)(1.203) = 2.36 ± 0.16 eV. It becomes 2.36 − (−0.23) = 2.58 eV when Cl-rich and 2.36 − (−0.71) = 3.07 eV when Cl-poor.

##### Charge −2

VASP printed this energy after each step of the relaxation, in eV, and then these last iterations.

```
   1 F= -.64940270E+03 E0= -.64940270E+03  d E =-.194962E-05
   1 F= -.65042527E+03 E0= -.65042527E+03  d E =-.650425E+03
   2 F= -.65134854E+03 E0= -.65134854E+03  d E =-.651349E+03
   3 F= -.65211259E+03 E0= -.65211259E+03  d E =-.652113E+03
   4 F= -.65224772E+03 E0= -.65224772E+03  d E =-.652248E+03
   5 F= -.65242843E+03 E0= -.65242843E+03  d E =-.652428E+03
   6 F= -.65242785E+03 E0= -.65242785E+03  d E =-.652428E+03
   7 F= -.65247226E+03 E0= -.65247226E+03  d E =-.652472E+03
   8 F= -.65247322E+03 E0= -.65247322E+03  d E =-.652473E+03
   9 F= -.65248660E+03 E0= -.65248660E+03  d E =-.652487E+03
  10 F= -.65248790E+03 E0= -.65248790E+03  d E =-.652488E+03
  11 F= -.65248992E+03 E0= -.65248992E+03  d E =-.652490E+03
   1 F= -.65249114E+03 E0= -.65249114E+03  d E =-.287706E-16

       N       E                     dE             d eps       ncg     rms          rms(c)
...
DAV:   4    -0.652492015610E+03   -0.75663E-02   -0.19137E-01   608   0.106E+00    0.706E-01
DAV:   5    -0.652492404032E+03   -0.38842E-03   -0.17982E-02   536   0.444E-01    0.602E-01
DAV:   6    -0.652491638214E+03    0.76582E-03   -0.22361E-03   632   0.343E-01    0.342E-01
DAV:   7    -0.652491122337E+03    0.51588E-03   -0.30399E-03   648   0.210E-01    0.881E-02
DAV:   8    -0.652491175454E+03   -0.53117E-04   -0.12646E-03   528   0.139E-01    0.108E-01
DAV:   9    -0.652491142209E+03    0.33245E-04   -0.17069E-04   280   0.702E-02
   1 F= -.65249114E+03 E0= -.65249114E+03  d E =-.287706E-16

  free  energy   TOTEN  =      -652.49114221 eV
  energy  without entropy=     -652.49114221  energy(sigma->0) =     -652.49114221
```

At this charge every ion could keep its nominal one. It started from PET-MAD's structure, slightly shaken. In 13 steps F fell by 3.09 eV, E0 ended at −652.4911 eV, and the largest force ended at 0.037 eV/Å. Its electrons are even in number, and this run had no unpaired spins. The relaxation and the second sampling of k took 9 min of wall time on 16 CPU cores.

Its atoms are S 1 to 5, Cl 6 to 17, Zn 18 to 37, Se 38 to 53 and Sb 54 to 57. These are the relaxed atoms nearest to the defect, and any others that moved far.

| Atom | From the defect (Å) | Offset x, y, z (Å) | Moved (Å) |
|---|---|---|---|
| S5 (the defect's) | 0.00 | 0.00 0.00 0.00 |  |
| Zn19 | 2.28 | −1.83 −0.83 −1.09 | 0.47 |
| Zn24 | 2.29 | 1.82 −0.87 −1.09 | 0.44 |
| Zn20 | 2.30 | −0.01 −0.99 2.08 | 0.09 |
| Cl10 | 3.27 | 2.38 1.44 −1.73 | 0.55 |
| Cl7 | 3.29 | −2.39 1.46 −1.72 | 0.53 |
| Se38 | 3.32 | −0.01 −3.30 −0.36 | 1.45 |
| Sb57 | 3.45 | 1.95 2.17 1.85 | 0.37 |
| Sb56 | 3.46 | −1.96 2.17 1.85 | 0.38 |
| Se41 | 3.56 | −0.01 1.22 3.35 | 0.37 |
| Se50 | 4.20 | −3.80 −1.79 −0.11 | 0.15 |
| Se42 | 4.20 | 3.79 −1.81 −0.10 | 0.12 |
| Se43 | 4.22 | 1.85 −2.20 3.08 | 0.27 |
| Se39 | 4.22 | −1.88 −2.19 3.08 | 0.26 |
| Sb54 | 4.70 | −1.90 −4.10 1.30 | 0.30 |
| Sb55 | 4.70 | 1.88 −4.11 1.30 | 0.31 |

VASP's levels round the last filled one were these, in eV.

```
 k-point     1 :       0.2300    0.2700    0.5000
  band No.  band energies     occupation
    231       1.2508      2.00000
    232       1.3718      2.00000
    233       1.6486      2.00000
    234       1.7657      2.00000
    235       1.8540      2.00000
    236       2.1131      2.00000
    237       4.4065      0.00000
    238       4.4719      0.00000
    239       4.5547      0.00000
    240       4.6217      0.00000
    241       4.6661      0.00000
    242       4.8497      0.00000
```

The mean potential at the atoms differs from the perfect cell's so that −0.157 eV is added to each, and the perfect cell's highest filled level, 1.482 eV, is taken away. The shares are from VASP's projections on the atoms.

| Band | Level (eV) | Filling | Atoms spanned | Largest shares |
|---|---|---|---|---|
| 234 | 0.13 | 1.00 | 11.8 | Se38 20%, Se53 11%, Se45 10% |
| 235 | 0.22 | 1.00 | 13.8 | Se53 14%, Se38 13%, Se45 12% |
| 236 | 0.47 | 1.00 | 4.3 | Se38 44%, S5 17%, Se45 5% |
| 237 | 2.77 | 0.00 | 35.9 | Sb54 7%, Sb55 5%, Sb57 5% |

VASP's potentials at the atoms were these, in eV.

```
       1 -92.6809       2 -92.5868       3 -92.7165       4 -92.5857       5 -91.4344
       6 -97.1813       7 -96.5602       8 -97.2353       9 -97.2198      10 -96.5223
      11 -97.1821      12 -97.2524      13 -96.7286      14 -97.2271      15 -97.2550
      16 -96.7159      17 -97.1907      18 -42.9093      19 -42.2441      20 -41.8653
      21 -42.6440      22 -42.7109      23 -42.8972      24 -42.2363      25 -41.9005
      26 -42.6348      27 -42.7453      28 -42.8989      29 -42.2802      30 -41.9934
      31 -42.7390      32 -42.7867      33 -42.8888      34 -42.2796      35 -41.8955
      36 -42.7320      37 -42.7459      38 -59.2792      39 -59.6781      40 -60.4329
      41 -60.2581      42 -59.6871      43 -59.6773      44 -60.4301      45 -59.7027
      46 -59.6456      47 -59.7924      48 -60.3869      49 -60.0995      50 -59.6835
      51 -59.7869      52 -60.3844      53 -59.6907      54 -95.7970      55 -95.7956
      56 -95.9128      57 -95.9120
```

The point-charge model gives +0.711 eV for the images. Beyond 5.04 Å the 32 far atoms' potentials differ from the model's by −0.250 V, with a scatter of 0.219 V. So E_corr = 0.711 − (−2)(−0.250) = +0.212 eV.

E_defect − E_perfect = −652.4911 − (−650.7006) = −1.790 eV.

With the second sampling of k the same atoms gave this.

```
   1 F= -.65225612E+03 E0= -.65225612E+03  d E =-.136004E-25
```

There the difference is −652.2561 − (−650.4129) = −1.843 eV. The error bar is √(0.053² + 0.438² + 0.003²), which is rounded to 0.44 eV.

Against the pure elements, with E_F = 0, E_f = −1.790 + (0.212) − (−7.876) + (−2)(1.203) = 3.89 ± 0.44 eV. It becomes 3.89 − (−0.23) = 4.12 eV when Cl-rich and 3.89 − (−0.71) = 4.60 eV when Cl-poor.

##### Its transition levels

Its lowest states cross where E_F = (3.89 − (0.52))/2 = 1.68 eV, from 0 to −2.

#### The S-on-Sb antisite, on site Sb1

##### Charge +3

VASP printed this energy after each step of the relaxation, in eV, and then these last iterations.

```
   1 F= -.63362680E+03 E0= -.63362637E+03  d E =-.849811E-03
   1 F= -.63490434E+03 E0= -.63490434E+03  d E =-.634904E+03
   2 F= -.63510285E+03 E0= -.63510285E+03  d E =-.635103E+03
   3 F= -.63526145E+03 E0= -.63526145E+03  d E =-.635261E+03
   4 F= -.63529918E+03 E0= -.63529918E+03  d E =-.635299E+03
   5 F= -.63532888E+03 E0= -.63532888E+03  d E =-.635329E+03
   6 F= -.63533418E+03 E0= -.63533418E+03  d E =-.635334E+03
   7 F= -.63533815E+03 E0= -.63533815E+03  d E =-.635338E+03
   1 F= -.63533955E+03 E0= -.63533955E+03  d E =-.902032E-19

       N       E                     dE             d eps       ncg     rms          rms(c)
...
DAV:   4    -0.635339807581E+03   -0.14699E-02   -0.13015E-01   656   0.109E+00    0.617E-01
DAV:   5    -0.635340527276E+03   -0.71970E-03   -0.17708E-02   512   0.415E-01    0.492E-01
DAV:   6    -0.635339929187E+03    0.59809E-03   -0.16160E-03   560   0.316E-01    0.284E-01
DAV:   7    -0.635339520025E+03    0.40916E-03   -0.24124E-03   608   0.297E-01    0.850E-02
DAV:   8    -0.635339573891E+03   -0.53866E-04   -0.13016E-03   512   0.161E-01    0.878E-02
DAV:   9    -0.635339554411E+03    0.19480E-04   -0.23551E-04   320   0.715E-02
   1 F= -.63533955E+03 E0= -.63533955E+03  d E =-.902032E-19

  free  energy   TOTEN  =      -635.33955441 eV
  energy  without entropy=     -635.33955441  energy(sigma->0) =     -635.33955441
```

It started from the perfect crystal's positions, slightly shaken. In 9 steps F fell by 1.71 eV, E0 ended at −635.3396 eV, and the largest force ended at 0.037 eV/Å. Its electrons are even in number, and this run had no unpaired spins. The relaxation and the second sampling of k took 7 min of wall time on 16 CPU cores.

Its atoms are S 1 to 5, Cl 6 to 17, Zn 18 to 37, Se 38 to 53 and Sb 54 to 56. These are the relaxed atoms nearest to the defect, and any others that moved far.

| Atom | From the defect (Å) | Offset x, y, z (Å) | Moved (Å) |
|---|---|---|---|
| S2 (the defect's) | 0.00 | 0.00 0.00 0.00 | 0.45 |
| Se39 | 2.25 | −0.01 1.80 1.35 | 0.08 |
| Se49 | 2.30 | 1.83 −1.06 0.90 | 0.26 |
| Se45 | 2.32 | −1.86 −1.06 0.90 | 0.26 |
| Se38 | 3.40 | 1.93 1.89 −2.05 | 0.12 |
| Se50 | 3.41 | −1.96 1.89 −2.06 | 0.12 |
| Zn20 | 3.50 | 1.95 2.90 0.16 | 0.08 |
| Zn35 | 3.50 | −1.97 2.89 0.15 | 0.08 |
| Cl13 | 3.75 | −0.01 −1.43 −3.47 | 0.16 |
| Zn30 | 3.91 | 1.87 −3.43 0.20 | 0.17 |
| Zn25 | 3.92 | −1.90 −3.42 0.20 | 0.17 |
| Sb54 | 3.95 | 3.90 0.20 −0.64 | 0.38 |
| Sb56 | 3.96 | −3.90 0.20 −0.63 | 0.38 |
| Zn19 | 4.30 | −0.01 2.56 −3.46 | 0.13 |

These pairs are much closer than any of their kind in the perfect crystal: Se–S at 2.25 Å, S–Se at 2.30 Å and S–Se at 2.32 Å.

VASP's levels round the last filled one were these, in eV.

```
 k-point     1 :       0.2300    0.2700    0.5000
  band No.  band energies     occupation
    226       0.3710      2.00000
    227       0.4794      2.00000
    228       0.5550      2.00000
    229       0.6013      2.00000
    230       0.7413      2.00000
    231       0.8429      2.00000
    232       1.0961      0.00000
    233       2.3526      0.00000
    234       2.9266      0.00000
    235       3.2785      0.00000
    236       3.5504      0.00000
    237       3.6997      0.00000
```

The mean potential at the atoms differs from the perfect cell's so that +0.184 eV is added to each, and the perfect cell's highest filled level, 1.482 eV, is taken away. The shares are from VASP's projections on the atoms.

| Band | Level (eV) | Filling | Atoms spanned | Largest shares |
|---|---|---|---|---|
| 231 | −0.46 | 1.00 | 20.8 | Se53 8%, Se41 8%, Se50 7% |
| 232 | −0.20 | 0.00 | 16.6 | Se41 11%, Se53 11%, Sb55 8% |
| 233 | 1.05 | 0.00 | 5.4 | S2 30%, Se45 23%, Se49 18% |
| 234 | 1.63 | 0.00 | 4.5 | S2 37%, Se49 23%, Se45 19% |
| 235 | 1.98 | 0.00 | 3.4 | Se39 43%, S2 32%, Se49 4% |
| 236 | 2.25 | 0.00 | 8.7 | Sb54 21%, Sb56 17%, Se49 12% |
| 237 | 2.40 | 0.00 | 8.9 | Sb56 22%, Sb54 18%, Se45 11% |

The orbital that holds the hole, or part of it, spans 16.6 atoms and lies near the valence band's edge, so the hole has gone to the band. From this start the defect doesn't localise that carrier, so this isn't counted as a charge state of its own. The carrier is taken as free, which leaves out any weaker binding.

##### Charge +2

VASP printed this energy after each step of the relaxation, in eV, and then these last iterations.

```
   1 F= -.63276984E+03 E0= -.63276984E+03  d E =-.497959E-09  mag=     1.0043
   1 F= -.63390983E+03 E0= -.63390983E+03  d E =-.633910E+03  mag=     1.0000
   2 F= -.63404712E+03 E0= -.63404712E+03  d E =-.634047E+03  mag=     1.0000
   3 F= -.63419466E+03 E0= -.63419466E+03  d E =-.634195E+03  mag=     1.0000
   4 F= -.63422177E+03 E0= -.63422177E+03  d E =-.634222E+03  mag=     1.0000
   5 F= -.63424792E+03 E0= -.63424792E+03  d E =-.634248E+03  mag=     1.0000
   6 F= -.63425240E+03 E0= -.63425240E+03  d E =-.634252E+03  mag=     1.0000
   7 F= -.63425674E+03 E0= -.63425674E+03  d E =-.634257E+03  mag=     1.0000
   8 F= -.63425868E+03 E0= -.63425868E+03  d E =-.634259E+03  mag=     1.0000
   9 F= -.63425980E+03 E0= -.63425980E+03  d E =-.634260E+03  mag=     1.0000
   1 F= -.63425990E+03 E0= -.63425990E+03  d E =-.807989E-13  mag=     1.0000

       N       E                     dE             d eps       ncg     rms          rms(c)
DAV:   1    -0.634290244899E+03   -0.63429E+03   -0.12760E+00   992   0.295E+00    0.193E+00
DAV:   2    -0.634268204841E+03    0.22040E-01   -0.11184E-01   992   0.171E+00    0.591E-01
DAV:   3    -0.634259769970E+03    0.84349E-02   -0.38475E-02  1020   0.455E-01    0.236E-01
DAV:   4    -0.634259828426E+03   -0.58457E-04   -0.12191E-02  1472   0.425E-01    0.176E-01
DAV:   5    -0.634259941623E+03   -0.11320E-03   -0.19529E-03  1136   0.158E-01    0.141E-01
DAV:   6    -0.634259898060E+03    0.43563E-04   -0.93627E-05   512   0.104E-01
   1 F= -.63425990E+03 E0= -.63425990E+03  d E =-.807989E-13  mag=     1.0000

  free  energy   TOTEN  =      -634.25989806 eV
  energy  without entropy=     -634.25989806  energy(sigma->0) =     -634.25989806
```

It started from the perfect crystal's positions, slightly shaken. In 11 steps F fell by 1.49 eV, E0 ended at −634.2599 eV, and the largest force ended at 0.022 eV/Å. The cell's moment is 1.00 μB. The relaxation and the second sampling of k took 18 min of wall time on 16 CPU cores.

Its atoms are S 1 to 5, Cl 6 to 17, Zn 18 to 37, Se 38 to 53 and Sb 54 to 56. These are the relaxed atoms nearest to the defect, and any others that moved far or hold much spin, with the moments that VASP found in their spheres.

| Atom | From the defect (Å) | Offset x, y, z (Å) | Moved (Å) | Moment (μB) |
|---|---|---|---|---|
| S2 (the defect's) | 0.00 | 0.00 0.00 0.00 | 0.47 | 0.00 |
| Se39 | 2.25 | −0.01 1.84 1.29 | 0.05 | 0.00 |
| Se49 | 2.29 | 1.82 −1.06 0.90 | 0.24 | 0.04 |
| Se45 | 2.31 | −1.84 −1.06 0.90 | 0.23 | 0.04 |
| Se38 | 3.45 | 1.93 1.92 −2.12 | 0.09 | 0.05 |
| Se50 | 3.46 | −1.95 1.92 −2.13 | 0.09 | 0.05 |
| Zn20 | 3.51 | 1.95 2.92 0.08 | 0.09 | 0.00 |
| Zn35 | 3.52 | −1.98 2.92 0.07 | 0.10 | 0.00 |
| Cl13 | 3.79 | −0.01 −1.42 −3.52 | 0.15 | 0.00 |
| Zn30 | 3.90 | 1.87 −3.42 0.16 | 0.15 | 0.00 |
| Zn25 | 3.91 | −1.90 −3.42 0.16 | 0.14 | 0.00 |
| Sb56 | 3.97 | −3.91 0.18 −0.65 | 0.33 | 0.02 |
| Sb54 | 3.97 | 3.91 0.18 −0.66 | 0.34 | 0.02 |
| Zn19 | 4.33 | 0.00 2.60 −3.47 | 0.12 | 0.01 |
| Se41 | 5.65 | 1.96 5.24 0.79 | 0.19 | 0.10 |

These pairs are much closer than any of their kind in the perfect crystal: Se–S at 2.25 Å, S–Se at 2.29 Å and S–Se at 2.31 Å.

VASP's levels round the last filled one were these, in eV.

```
 spin component 1
 k-point     1 :       0.2300    0.2700    0.5000
  band No.  band energies     occupation
    227       0.5061      1.00000
    228       0.5363      1.00000
    229       0.5983      1.00000
    230       0.7620      1.00000
    231       0.8764      1.00000
    232       1.0790      1.00000
    233       2.4812      0.00000
    234       3.0675      0.00000
    235       3.3565      0.00000
    236       3.5974      0.00000
    237       3.7501      0.00000
    238       3.9473      0.00000
 spin component 2
 k-point     1 :       0.2300    0.2700    0.5000
  band No.  band energies     occupation
    226       0.4726      1.00000
    227       0.5330      1.00000
    228       0.5578      1.00000
    229       0.6290      1.00000
    230       0.7887      1.00000
    231       0.9692      1.00000
    232       1.2830      0.00000
    233       2.5019      0.00000
    234       3.0905      0.00000
    235       3.3678      0.00000
    236       3.6465      0.00000
    237       3.7850      0.00000
```

The mean potential at the atoms differs from the perfect cell's so that +0.155 eV is added to each, and the perfect cell's highest filled level, 1.482 eV, is taken away. The shares are from VASP's projections on the atoms.

| Spin | Band | Level (eV) | Filling | Atoms spanned | Largest shares |
|---|---|---|---|---|---|
| up | 232 | −0.25 | 1.00 | 17.9 | Se41 10%, Se53 10%, Se46 7% |
| up | 233 | 1.15 | 0.00 | 5.6 | S2 30%, Se45 22%, Se49 19% |
| up | 234 | 1.74 | 0.00 | 4.5 | S2 36%, Se49 22%, Se45 19% |
| up | 235 | 2.03 | 0.00 | 3.7 | Se39 40%, S2 31%, Sb54 4% |
| up | 236 | 2.27 | 0.00 | 8.7 | Sb54 21%, Sb56 18%, Se49 12% |
| up | 237 | 2.42 | 0.00 | 8.8 | Sb56 22%, Sb54 18%, Se45 11% |
| down | 231 | −0.36 | 1.00 | 19.3 | Se53 9%, Se41 8%, Se50 8% |
| down | 232 | −0.04 | 0.00 | 15.5 | Se41 12%, Se53 12%, Sb55 9% |
| down | 233 | 1.18 | 0.00 | 5.6 | S2 30%, Se45 22%, Se49 19% |
| down | 234 | 1.76 | 0.00 | 4.5 | S2 36%, Se49 22%, Se45 20% |
| down | 235 | 2.04 | 0.00 | 3.6 | Se39 41%, S2 32%, Se49 4% |
| down | 236 | 2.32 | 0.00 | 8.7 | Sb54 21%, Sb56 17%, Se49 12% |
| down | 237 | 2.46 | 0.00 | 8.7 | Sb56 22%, Sb54 17%, Se45 12% |

The orbital that holds the hole, or part of it, spans 15.5 atoms and lies near the valence band's edge, so the hole has gone to the band. From this start the defect doesn't localise that carrier, so this isn't counted as a charge state of its own. The carrier is taken as free, which leaves out any weaker binding.

##### Charge +1

VASP printed this energy after each step of the relaxation, in eV, and then these last iterations.

```
   1 F= -.63163974E+03 E0= -.63163974E+03  d E =-.716980E-27
   1 F= -.63268934E+03 E0= -.63268934E+03  d E =-.632689E+03
   2 F= -.63280370E+03 E0= -.63280370E+03  d E =-.632804E+03
   3 F= -.63294591E+03 E0= -.63294591E+03  d E =-.632946E+03
   4 F= -.63296240E+03 E0= -.63296240E+03  d E =-.632962E+03
   5 F= -.63299113E+03 E0= -.63299113E+03  d E =-.632991E+03
   6 F= -.63299263E+03 E0= -.63299263E+03  d E =-.632993E+03
   7 F= -.63299637E+03 E0= -.63299637E+03  d E =-.632996E+03
   1 F= -.63299715E+03 E0= -.63299715E+03  d E =-.530378E-28

       N       E                     dE             d eps       ncg     rms          rms(c)
...
DAV:   3    -0.632994680285E+03    0.46240E-01   -0.18168E-01   552   0.111E+00    0.711E-01
DAV:   4    -0.632997043125E+03   -0.23628E-02   -0.12415E-01   552   0.824E-01    0.416E-01
DAV:   5    -0.632997464768E+03   -0.42164E-03   -0.16793E-02   520   0.581E-01    0.398E-01
DAV:   6    -0.632997262479E+03    0.20229E-03   -0.26684E-03   592   0.266E-01    0.243E-01
DAV:   7    -0.632997071803E+03    0.19068E-03   -0.10965E-03   560   0.234E-01    0.921E-02
DAV:   8    -0.632997146535E+03   -0.74733E-04   -0.93513E-04   512   0.107E-01
   1 F= -.63299715E+03 E0= -.63299715E+03  d E =-.530378E-28

  free  energy   TOTEN  =      -632.99714654 eV
  energy  without entropy=     -632.99714654  energy(sigma->0) =     -632.99714654
```

It started from the perfect crystal's positions, slightly shaken. In 9 steps F fell by 1.36 eV, E0 ended at −632.9972 eV, and the largest force ended at 0.025 eV/Å. Its electrons are even in number, and this run had no unpaired spins. The relaxation and the second sampling of k took 13 min of wall time on 16 CPU cores.

Its atoms are S 1 to 5, Cl 6 to 17, Zn 18 to 37, Se 38 to 53 and Sb 54 to 56. These are the relaxed atoms nearest to the defect, and any others that moved far.

| Atom | From the defect (Å) | Offset x, y, z (Å) | Moved (Å) |
|---|---|---|---|
| S2 (the defect's) | 0.00 | 0.00 0.00 0.00 | 0.49 |
| Se39 | 2.24 | −0.01 1.86 1.24 | 0.04 |
| Se49 | 2.29 | 1.82 −1.04 0.92 | 0.20 |
| Se45 | 2.30 | −1.83 −1.06 0.91 | 0.18 |
| Se50 | 3.52 | −1.93 1.97 −2.19 | 0.09 |
| Se38 | 3.53 | 1.93 1.98 −2.19 | 0.09 |
| Zn20 | 3.54 | 1.97 2.94 0.02 | 0.09 |
| Zn35 | 3.56 | −1.99 2.95 0.01 | 0.11 |
| Cl13 | 3.80 | −0.01 −1.35 −3.55 | 0.14 |
| Zn30 | 3.88 | 1.88 −3.40 0.11 | 0.11 |
| Zn25 | 3.89 | −1.87 −3.41 0.12 | 0.10 |
| Sb56 | 3.99 | −3.93 0.14 −0.65 | 0.24 |
| Sb54 | 4.00 | 3.94 0.15 −0.65 | 0.25 |
| Cl12 | 4.32 | −0.01 −2.00 3.83 | 0.03 |

These pairs are much closer than any of their kind in the perfect crystal: Se–S at 2.24 Å, S–Se at 2.29 Å and S–Se at 2.30 Å.

VASP's levels round the last filled one were these, in eV.

```
 k-point     1 :       0.2300    0.2700    0.5000
  band No.  band energies     occupation
    227       0.5398      2.00000
    228       0.6140      2.00000
    229       0.7049      2.00000
    230       0.8601      2.00000
    231       0.9982      2.00000
    232       1.2429      2.00000
    233       2.5723      0.00000
    234       3.1879      0.00000
    235       3.4372      0.00000
    236       3.6609      0.00000
    237       3.8041      0.00000
    238       4.0926      0.00000
```

The mean potential at the atoms differs from the perfect cell's so that +0.128 eV is added to each, and the perfect cell's highest filled level, 1.482 eV, is taken away. The shares are from VASP's projections on the atoms.

| Band | Level (eV) | Filling | Atoms spanned | Largest shares |
|---|---|---|---|---|
| 232 | −0.11 | 1.00 | 17.2 | Se41 11%, Se53 11%, Se46 7% |
| 233 | 1.22 | 0.00 | 5.7 | S2 29%, Se45 21%, Se49 19% |
| 234 | 1.83 | 0.00 | 4.6 | S2 36%, Se49 21%, Se45 20% |
| 235 | 2.08 | 0.00 | 4 | Se39 38%, S2 31%, Sb54 6% |
| 236 | 2.31 | 0.00 | 8.7 | Sb54 20%, Sb56 17%, Se49 13% |
| 237 | 2.45 | 0.00 | 9.2 | Sb56 21%, Sb54 17%, Se45 11% |

VASP's potentials at the atoms were these, in eV.

```
       1 -92.5928       2 -95.6134       3 -92.5815       4 -92.5824       5 -92.5810
       6 -97.1409       7 -97.0114       8 -97.0053       9 -97.1218      10 -97.0642
      11 -97.0048      12 -97.0932      13 -96.9737      14 -97.0031      15 -97.1265
      16 -97.0661      17 -97.0017      18 -42.7164      19 -42.4862      20 -42.5536
      21 -42.6335      22 -42.5489      23 -42.6886      24 -42.4999      25 -42.6092
      26 -42.6352      27 -42.5548      28 -42.6901      29 -42.6061      30 -42.6059
      31 -42.6248      32 -42.5538      33 -42.7130      34 -42.4955      35 -42.5536
      36 -42.6325      37 -42.5459      38 -60.0996      39 -61.3046      40 -60.3673
      41 -60.7482      42 -60.3347      43 -60.3717      44 -60.3710      45 -61.5978
      46 -60.3125      47 -60.3148      48 -60.4040      49 -61.6082      50 -60.1028
      51 -60.3680      52 -60.3715      53 -60.7404      54 -96.7662      55 -96.4995
      56 -96.7595
```

The point-charge model gives +0.178 eV for the images. Beyond 5.04 Å the 37 far atoms' potentials differ from the model's by +0.111 V, with a scatter of 0.072 V. So E_corr = 0.178 − (+1)(0.111) = +0.067 eV.

E_defect − E_perfect = −632.9972 − (−650.7006) = 17.703 eV.

With the second sampling of k the same atoms gave this.

```
   1 F= -.63277975E+03 E0= -.63277975E+03  d E =-.666321E-28
```

There the difference is −632.7798 − (−650.4129) = 17.633 eV. The error bar is √(0.070² + 0.072² + 0.001²), which is rounded to 0.10 eV.

Against the pure elements, with E_F = 0, E_f = 17.703 + (0.067) + (−25.542) − (−7.876) + (+1)(1.203) = 1.31 ± 0.10 eV. It becomes 1.31 + (−0.69) − (−0.23) = 0.85 eV when Cl-rich and 1.31 + (0.04) − (−0.71) = 2.06 eV when Cl-poor.

##### Charge 0

VASP printed this energy after each step of the relaxation, in eV, and then these last iterations.

```
   1 F= -.63100840E+03 E0= -.63100840E+03  d E =-.148261E-21  mag=     1.0000
   1 F= -.63101849E+03 E0= -.63101849E+03  d E =-.631018E+03  mag=     1.0000
   2 F= -.63108477E+03 E0= -.63108477E+03  d E =-.631085E+03  mag=     1.0000
   3 F= -.63108732E+03 E0= -.63108732E+03  d E =-.631087E+03  mag=     1.0000
   4 F= -.63109407E+03 E0= -.63109407E+03  d E =-.631094E+03  mag=     1.0000
   5 F= -.63109436E+03 E0= -.63109436E+03  d E =-.631094E+03  mag=     1.0000
   6 F= -.63109563E+03 E0= -.63109563E+03  d E =-.631096E+03  mag=     1.0000
   1 F= -.63109610E+03 E0= -.63109610E+03  d E =-.433048E-18  mag=     1.0000

       N       E                     dE             d eps       ncg     rms          rms(c)
...
DAV:   3    -0.631091251759E+03    0.69781E-01   -0.27106E-01  1016   0.139E+00    0.559E-01
DAV:   4    -0.631095928328E+03   -0.46766E-02   -0.89497E-02  1208   0.869E-01    0.656E-01
DAV:   5    -0.631096496227E+03   -0.56790E-03   -0.56540E-03  1184   0.343E-01    0.472E-01
DAV:   6    -0.631096198547E+03    0.29768E-03   -0.88723E-04  1168   0.207E-01    0.271E-01
DAV:   7    -0.631096090773E+03    0.10777E-03   -0.18656E-03   912   0.109E-01    0.832E-02
DAV:   8    -0.631096096839E+03   -0.60657E-05   -0.33881E-04   624   0.830E-02
   1 F= -.63109610E+03 E0= -.63109610E+03  d E =-.433048E-18  mag=     1.0000

  free  energy   TOTEN  =      -631.09609684 eV
  energy  without entropy=     -631.09609684  energy(sigma->0) =     -631.09609684
```

It started from PET-MAD's structure, slightly shaken. In 8 steps F fell by 0.09 eV, E0 ended at −631.0961 eV, and the largest force ended at 0.028 eV/Å. The cell's moment is 1.00 μB. The relaxation and the second sampling of k took 13 min of wall time on 16 CPU cores.

Its atoms are S 1 to 5, Cl 6 to 17, Zn 18 to 37, Se 38 to 53 and Sb 54 to 56. These are the relaxed atoms nearest to the defect, and any others that moved far or hold much spin, with the moments that VASP found in their spheres.

| Atom | From the defect (Å) | Offset x, y, z (Å) | Moved (Å) | Moment (μB) |
|---|---|---|---|---|
| S2 (the defect's) | 0.00 | 0.00 0.00 0.00 | 0.48 | 0.25 |
| Se39 | 2.22 | −0.22 1.79 1.30 | 0.13 | 0.01 |
| Se49 | 2.23 | 1.65 −1.13 1.00 | 0.07 | 0.01 |
| Se45 | 2.90 | −2.37 −1.21 1.16 | 0.19 | 0.30 |
| Zn20 | 3.39 | 1.71 2.92 0.15 | 0.07 | 0.00 |
| Se38 | 3.42 | 1.71 2.08 −2.11 | 0.05 | 0.02 |
| Zn35 | 3.59 | −2.22 2.83 0.08 | 0.16 | 0.00 |
| Se50 | 3.62 | −2.21 1.92 −2.14 | 0.17 | 0.00 |
| Sb54 | 3.70 | 3.66 0.03 −0.50 | 0.14 | 0.01 |
| Cl13 | 3.72 | −0.31 −1.25 −3.49 | 0.10 | 0.00 |
| Zn30 | 3.84 | 1.62 −3.48 0.16 | 0.07 | 0.00 |
| Zn25 | 4.10 | −2.25 −3.42 0.24 | 0.06 | 0.00 |
| Sb56 | 4.16 | −4.15 −0.07 −0.34 | 0.08 | −0.01 |
| Se43 | 4.27 | 3.62 1.85 1.31 | 0.06 | 0.01 |

These pairs are much closer than any of their kind in the perfect crystal: Se–S at 2.22 Å, S–Se at 2.23 Å and S–Se at 2.90 Å.

VASP's levels round the last filled one were these, in eV.

```
 spin component 1
 k-point     1 :       0.2300    0.2700    0.5000
  band No.  band energies     occupation
    228       0.7215      1.00000
    229       0.7705      1.00000
    230       0.9236      1.00000
    231       1.0843      1.00000
    232       1.3019      1.00000
    233       1.5707      1.00000
    234       3.4059      0.00000
    235       3.8467      0.00000
    236       4.0306      0.00000
    237       4.1316      0.00000
    238       4.2754      0.00000
    239       4.3324      0.00000
 spin component 2
 k-point     1 :       0.2300    0.2700    0.5000
  band No.  band energies     occupation
    227       0.6396      1.00000
    228       0.7467      1.00000
    229       0.7903      1.00000
    230       1.0266      1.00000
    231       1.1319      1.00000
    232       1.3366      1.00000
    233       2.3740      0.00000
    234       3.5302      0.00000
    235       3.8801      0.00000
    236       4.0841      0.00000
    237       4.1563      0.00000
    238       4.2979      0.00000
```

The mean potential at the atoms differs from the perfect cell's so that +0.126 eV is added to each, and the perfect cell's highest filled level, 1.482 eV, is taken away. The shares are from VASP's projections on the atoms.

| Spin | Band | Level (eV) | Filling | Atoms spanned | Largest shares |
|---|---|---|---|---|---|
| up | 233 | 0.21 | 1.00 | 6.1 | S2 28%, Se45 26%, Se38 6% |
| up | 234 | 2.05 | 0.00 | 5.4 | S2 31%, Se49 25%, Se39 14% |
| up | 235 | 2.49 | 0.00 | 6 | Sb54 34%, Se49 19%, Se42 8% |
| down | 232 | −0.02 | 1.00 | 18.5 | Se41 9%, Se53 9%, Se46 9% |
| down | 233 | 1.02 | 0.00 | 3.8 | Se45 40%, S2 31%, Se41 4% |
| down | 234 | 2.17 | 0.00 | 6.2 | S2 30%, Se49 22%, Se39 12% |

E_defect − E_perfect = −631.0961 − (−650.7006) = 19.605 eV.

With the second sampling of k the same atoms gave this.

```
   1 F= -.63085183E+03 E0= -.63085183E+03  d E =-.341496E-18  mag=     1.0000
```

There the difference is −630.8518 − (−650.4129) = 19.561 eV. The error bar is √(0.044² + 0.001²), which is rounded to 0.05 eV.

Against the pure elements, with E_F = 0, E_f = 19.605 + (−25.542) − (−7.876) = 1.94 ± 0.05 eV. It becomes 1.94 + (−0.69) − (−0.23) = 1.48 eV when Cl-rich and 1.94 + (0.04) − (−0.71) = 2.69 eV when Cl-poor.

Another start, from the atoms of charge −1, ended at nearly the same energy, in 15 min of wall time on 16 CPU cores.

```
1 F= -.63108859E+03 E0= -.63108859E+03  d E =-.190721E-23  mag=     1.0000
```

##### Charge −1, from the atoms of charge 0

VASP printed this energy after each step of the relaxation, in eV, and then these last iterations.

```
   1 F= -.62852843E+03 E0= -.62852843E+03  d E =-.123224E-22
   1 F= -.62869503E+03 E0= -.62869503E+03  d E =-.628695E+03
   2 F= -.62883302E+03 E0= -.62883302E+03  d E =-.628833E+03
   3 F= -.62895326E+03 E0= -.62895326E+03  d E =-.628953E+03
   4 F= -.62898688E+03 E0= -.62898688E+03  d E =-.628987E+03
   5 F= -.62900646E+03 E0= -.62900646E+03  d E =-.629006E+03
   6 F= -.62901472E+03 E0= -.62901472E+03  d E =-.629015E+03
   7 F= -.62902363E+03 E0= -.62902363E+03  d E =-.629024E+03
   8 F= -.62902724E+03 E0= -.62902724E+03  d E =-.629027E+03
   9 F= -.62903393E+03 E0= -.62903393E+03  d E =-.629034E+03
  10 F= -.62903639E+03 E0= -.62903639E+03  d E =-.629036E+03
  11 F= -.62903823E+03 E0= -.62903823E+03  d E =-.629038E+03
  12 F= -.62903955E+03 E0= -.62903955E+03  d E =-.629040E+03
  13 F= -.62904099E+03 E0= -.62904099E+03  d E =-.629041E+03
  14 F= -.62904228E+03 E0= -.62904228E+03  d E =-.629042E+03
  15 F= -.62904129E+03 E0= -.62904129E+03  d E =-.629041E+03
  16 F= -.62904365E+03 E0= -.62904365E+03  d E =-.629044E+03
   1 F= -.62904370E+03 E0= -.62904370E+03  d E =-.414003E-12

       N       E                     dE             d eps       ncg     rms          rms(c)
DAV:   1    -0.629074730625E+03   -0.62907E+03   -0.12577E+00   568   0.302E+00    0.235E+00
DAV:   2    -0.629053769981E+03    0.20961E-01   -0.13276E-01   536   0.158E+00    0.703E-01
DAV:   3    -0.629043105119E+03    0.10665E-01   -0.39707E-02   544   0.505E-01    0.291E-01
DAV:   4    -0.629043580907E+03   -0.47579E-03   -0.23395E-02   680   0.476E-01    0.211E-01
DAV:   5    -0.629043775911E+03   -0.19500E-03   -0.34988E-03   528   0.215E-01    0.203E-01
DAV:   6    -0.629043695178E+03    0.80734E-04   -0.24287E-04   312   0.133E-01
   1 F= -.62904370E+03 E0= -.62904370E+03  d E =-.414003E-12

  free  energy   TOTEN  =      -629.04369518 eV
  energy  without entropy=     -629.04369518  energy(sigma->0) =     -629.04369518
```

It started from an earlier relaxed structure of charge 0, whose atoms had ended in other places. In 18 steps F fell by 0.52 eV, E0 ended at −629.0437 eV, and the largest force ended at 0.016 eV/Å. Its electrons are even in number, and this run had no unpaired spins. The relaxation and the second sampling of k took 8 min of wall time on 16 CPU cores.

Its atoms are S 1 to 5, Cl 6 to 17, Zn 18 to 37, Se 38 to 53 and Sb 54 to 56. These are the relaxed atoms nearest to the defect, and any others that moved far.

| Atom | From the defect (Å) | Offset x, y, z (Å) | Moved (Å) |
|---|---|---|---|
| S2 (the defect's) | 0.00 | 0.00 0.00 0.00 | 0.73 |
| Se49 | 2.23 | 1.27 −1.29 1.31 | 0.22 |
| Se39 | 2.24 | −0.55 1.66 1.40 | 0.43 |
| Sb54 | 3.21 | 3.20 −0.12 −0.10 | 0.21 |
| Zn20 | 3.25 | 1.34 2.93 0.42 | 0.14 |
| Se38 | 3.39 | 1.32 2.44 −1.94 | 0.29 |
| Se45 | 3.40 | −2.76 −1.28 1.53 | 0.34 |
| Cl13 | 3.54 | −0.66 −1.14 −3.28 | 0.09 |
| Zn35 | 3.75 | −2.57 2.71 0.30 | 0.36 |
| Se50 | 3.82 | −2.60 1.97 −1.98 | 0.26 |
| Zn30 | 3.84 | 1.27 −3.60 0.38 | 0.25 |
| Se43 | 4.02 | 3.24 1.81 1.56 | 0.20 |
| Zn19 | 4.30 | −0.71 2.94 −3.05 | 0.08 |
| Zn25 | 4.33 | −2.62 −3.41 0.48 | 0.07 |
| Sb56 | 4.48 | −4.47 −0.23 0.05 | 0.39 |
| Se53 | 5.52 | 5.22 −1.36 1.18 | 0.31 |

These pairs are much closer than any of their kind in the perfect crystal: S–Se at 2.23 Å and Se–S at 2.24 Å.

VASP's levels round the last filled one were these, in eV.

```
 k-point     1 :       0.2300    0.2700    0.5000
  band No.  band energies     occupation
    228       0.8330      2.00000
    229       0.9090      2.00000
    230       1.1320      2.00000
    231       1.2266      2.00000
    232       1.3750      2.00000
    233       1.7817      2.00000
    234       3.6746      0.00000
    235       4.0112      0.00000
    236       4.1043      0.00000
    237       4.2136      0.00000
    238       4.3600      0.00000
    239       4.4905      0.00000
```

The mean potential at the atoms differs from the perfect cell's so that +0.125 eV is added to each, and the perfect cell's highest filled level, 1.482 eV, is taken away. The shares are from VASP's projections on the atoms.

| Band | Level (eV) | Filling | Atoms spanned | Largest shares |
|---|---|---|---|---|
| 233 | 0.42 | 1.00 | 5.2 | Se45 34%, S2 25%, Se38 7% |
| 234 | 2.32 | 0.00 | 6.7 | S2 29%, Se49 18%, Se39 14% |

VASP's potentials at the atoms were these, in eV.

```
       1 -92.8442       2 -93.3702       3 -92.7859       4 -92.8367       5 -92.8403
       6 -97.4228       7 -97.0645       8 -97.3478       9 -97.2849      10 -97.0066
      11 -97.3547      12 -97.3659      13 -97.0120      14 -97.3514      15 -97.4647
      16 -97.0891      17 -97.3217      18 -43.0280      19 -42.3500      20 -42.2824
      21 -42.8796      22 -42.8552      23 -43.0150      24 -42.3430      25 -42.1171
      26 -42.8402      27 -42.8453      28 -43.0519      29 -42.4227      30 -42.4584
      31 -42.8552      32 -42.8616      33 -43.0689      34 -42.4323      35 -42.4086
      36 -42.8969      37 -42.8630      38 -59.5691      39 -60.7350      40 -60.5458
      41 -60.6017      42 -59.8951      43 -60.1493      44 -60.5782      45 -59.5578
      46 -59.9196      47 -60.1730      48 -60.5627      49 -61.3998      50 -59.8070
      51 -60.1434      52 -60.5433      53 -60.7066      54 -96.5114      55 -96.4168
      56 -96.0868
```

The point-charge model gives +0.178 eV for the images. Beyond 5.04 Å the 36 far atoms' potentials differ from the model's by +0.075 V, with a scatter of 0.068 V. So E_corr = 0.178 − (−1)(0.075) = +0.253 eV.

E_defect − E_perfect = −629.0437 − (−650.7006) = 21.657 eV.

With the second sampling of k the same atoms gave this.

```
   1 F= -.62881945E+03 E0= -.62881945E+03  d E =-.190416E-25
```

There the difference is −628.8194 − (−650.4129) = 21.593 eV. The error bar is √(0.064² + 0.068² + 0.000²), which is rounded to 0.10 eV.

Against the pure elements, with E_F = 0, E_f = 21.657 + (0.253) + (−25.542) − (−7.876) + (−1)(1.203) = 3.04 ± 0.10 eV. It becomes 3.04 + (−0.69) − (−0.23) = 2.58 eV when Cl-rich and 3.04 + (0.04) − (−0.71) = 3.79 eV when Cl-poor.

Another start ended at nearly the same energy, in 8 min of wall time on 16 CPU cores.

```
1 F= -.62903652E+03 E0= -.62903652E+03  d E =-.359011E-26
```

##### Its transition levels

Its lowest states cross where E_F = (1.94 − (1.31))/1 = 0.63 eV, from +1 to 0 and E_F = (3.04 − (1.94))/1 = 1.10 eV, from 0 to −1.

#### The S-on-Se antisite, on site Se3

##### Charge +2, started with one Sb oxidised by two

VASP printed this energy after each step of the relaxation, in eV, and then these last iterations.

```
   1 F= -.64307339E+03 E0= -.64307339E+03  d E =-.501933E-24
   1 F= -.64535478E+03 E0= -.64535478E+03  d E =-.645355E+03
   2 F= -.64642433E+03 E0= -.64642433E+03  d E =-.646424E+03
   3 F= -.64685512E+03 E0= -.64685512E+03  d E =-.646855E+03
   4 F= -.64705569E+03 E0= -.64705569E+03  d E =-.647056E+03
   5 F= -.64719262E+03 E0= -.64719262E+03  d E =-.647193E+03
   6 F= -.64723561E+03 E0= -.64723561E+03  d E =-.647236E+03
   7 F= -.64739307E+03 E0= -.64739307E+03  d E =-.647393E+03
   8 F= -.64742563E+03 E0= -.64742563E+03  d E =-.647426E+03
   9 F= -.64744259E+03 E0= -.64744259E+03  d E =-.647443E+03
  10 F= -.64744878E+03 E0= -.64744878E+03  d E =-.647449E+03
  11 F= -.64745379E+03 E0= -.64745379E+03  d E =-.647454E+03
  12 F= -.64745546E+03 E0= -.64745546E+03  d E =-.647455E+03
  13 F= -.64745739E+03 E0= -.64745739E+03  d E =-.647457E+03
   1 F= -.64745794E+03 E0= -.64745794E+03  d E =-.317398E-06

       N       E                     dE             d eps       ncg     rms          rms(c)
DAV:   1    -0.647558065724E+03   -0.64756E+03   -0.30826E+00   600   0.531E+00    0.373E+00
DAV:   2    -0.647480626500E+03    0.77439E-01   -0.42365E-01   600   0.342E+00    0.106E+00
DAV:   3    -0.647457372079E+03    0.23254E-01   -0.11509E-01   520   0.793E-01    0.435E-01
DAV:   4    -0.647457926364E+03   -0.55429E-03   -0.47469E-02   584   0.714E-01    0.367E-01
DAV:   5    -0.647458049256E+03   -0.12289E-03   -0.53641E-03   640   0.477E-01    0.283E-01
DAV:   6    -0.647457937618E+03    0.11164E-03   -0.78720E-04   456   0.126E-01
   1 F= -.64745794E+03 E0= -.64745794E+03  d E =-.317398E-06

  free  energy   TOTEN  =      -647.45793762 eV
  energy  without entropy=     -647.45793730  energy(sigma->0) =     -647.45793746
```

It started from the atoms of charge 0, with that cation's neighbours drawn in. In 15 steps F fell by 4.38 eV, E0 ended at −647.4579 eV, and the largest force ended at 0.034 eV/Å. Its electrons are even in number, and this run had no unpaired spins. The relaxation and the second sampling of k took 19 min of wall time on 16 CPU cores.

Its atoms are S 1 to 5, Cl 6 to 17, Zn 18 to 37, Se 38 to 52 and Sb 53 to 56. These are the relaxed atoms nearest to the defect, and any others that moved far.

| Atom | From the defect (Å) | Offset x, y, z (Å) | Moved (Å) |
|---|---|---|---|
| S2 (the defect's) | 0.00 | 0.00 0.00 0.00 | 0.10 |
| Zn19 | 2.31 | 0.01 0.81 2.17 | 0.18 |
| Zn22 | 2.34 | 1.88 0.84 −1.12 | 0.15 |
| Zn37 | 2.35 | −1.88 0.84 −1.12 | 0.14 |
| Zn31 | 2.35 | 0.01 −2.35 −0.11 | 0.04 |
| Cl7 | 3.76 | −0.01 3.13 2.08 | 0.16 |
| Cl13 | 3.79 | −0.01 −3.16 2.09 | 0.09 |
| Cl17 | 3.80 | −1.90 0.06 −3.28 | 0.12 |
| Cl8 | 3.80 | 1.91 0.06 −3.28 | 0.11 |
| S3 | 3.87 | −1.94 −3.16 −1.12 | 0.08 |
| S4 | 3.88 | 1.95 −3.16 −1.12 | 0.08 |
| Se43 | 3.89 | 3.89 0.01 0.00 | 0.10 |
| S5 | 3.89 | −1.93 3.18 −1.13 | 0.12 |
| Se51 | 3.89 | −3.89 0.00 −0.01 | 0.10 |

VASP's levels round the last filled one were these, in eV.

```
 k-point     1 :       0.2300    0.2700    0.5000
  band No.  band energies     occupation
    226       0.5334      2.00000
    227       0.5984      2.00000
    228       0.6361      2.00000
    229       0.6970      2.00000
    230       0.9317      2.00000
    231       1.2143      2.00000
    232       1.3480      0.00000
    233       3.9778      0.00000
    234       4.0400      0.00000
    235       4.0541      0.00000
    236       4.1616      0.00000
    237       4.1967      0.00000
```

The mean potential at the atoms differs from the perfect cell's so that +0.062 eV is added to each, and the perfect cell's highest filled level, 1.482 eV, is taken away. The shares are from VASP's projections on the atoms.

| Band | Level (eV) | Filling | Atoms spanned | Largest shares |
|---|---|---|---|---|
| 231 | −0.21 | 1.00 | 17.9 | Se52 8%, Se40 8%, Se48 8% |
| 232 | −0.07 | 0.00 | 19.6 | Se40 8%, Se44 8%, Se52 8% |

The orbital that holds the hole, or part of it, spans 19.6 atoms and lies near the valence band's edge, so the hole has gone to the band. From this start the defect doesn't localise that carrier, so this isn't counted as a charge state of its own. The carrier is taken as free, which leaves out any weaker binding.

##### Charge 0

VASP printed this energy after each step of the relaxation, in eV, and then these last iterations.

```
   1 F= -.64456251E+03 E0= -.64456251E+03  d E =-.833409E-14
   1 F= -.64462378E+03 E0= -.64462378E+03  d E =-.644624E+03
   2 F= -.64463424E+03 E0= -.64463424E+03  d E =-.644634E+03
   3 F= -.64463932E+03 E0= -.64463932E+03  d E =-.644639E+03
   4 F= -.64464250E+03 E0= -.64464250E+03  d E =-.644643E+03
   5 F= -.64464344E+03 E0= -.64464344E+03  d E =-.644643E+03
   1 F= -.64464380E+03 E0= -.64464380E+03  d E =-.460355E-19

       N       E                     dE             d eps       ncg     rms          rms(c)
...
DAV:   3    -0.644643903228E+03    0.16376E-01   -0.59484E-02   552   0.691E-01    0.386E-01
DAV:   4    -0.644643787042E+03    0.11619E-03   -0.40149E-02   592   0.569E-01    0.235E-01
DAV:   5    -0.644644173494E+03   -0.38645E-03   -0.82823E-03   520   0.318E-01    0.273E-01
DAV:   6    -0.644643934978E+03    0.23852E-03   -0.74651E-04   568   0.243E-01    0.145E-01
DAV:   7    -0.644643786865E+03    0.14811E-03   -0.51764E-04   488   0.178E-01    0.466E-02
DAV:   8    -0.644643803167E+03   -0.16302E-04   -0.59434E-04   424   0.844E-02
   1 F= -.64464380E+03 E0= -.64464380E+03  d E =-.460355E-19

  free  energy   TOTEN  =      -644.64380317 eV
  energy  without entropy=     -644.64380317  energy(sigma->0) =     -644.64380317
```

At this charge every ion could keep its nominal one. It started from PET-MAD's structure, slightly shaken. In 7 steps F fell by 0.08 eV, E0 ended at −644.6438 eV, and the largest force ended at 0.018 eV/Å. Its electrons are even in number, and this run had no unpaired spins. The relaxation and the second sampling of k took 5 min of wall time on 16 CPU cores.

Its atoms are S 1 to 5, Cl 6 to 17, Zn 18 to 37, Se 38 to 52 and Sb 53 to 56. These are the relaxed atoms nearest to the defect, and any others that moved far.

| Atom | From the defect (Å) | Offset x, y, z (Å) | Moved (Å) |
|---|---|---|---|
| S2 (the defect's) | 0.00 | 0.00 0.00 0.00 | 0.01 |
| Zn37 | 2.33 | −1.88 0.83 −1.10 | 0.09 |
| Zn22 | 2.34 | 1.89 0.83 −1.10 | 0.09 |
| Zn31 | 2.35 | −0.01 −2.34 −0.11 | 0.10 |
| Zn19 | 2.37 | 0.00 0.78 2.23 | 0.11 |
| Cl7 | 3.73 | −0.02 3.12 2.04 | 0.06 |
| Cl13 | 3.76 | −0.01 −3.16 2.04 | 0.04 |
| Cl8 | 3.79 | 1.89 0.04 −3.28 | 0.06 |
| Cl17 | 3.80 | −1.91 0.04 −3.28 | 0.07 |
| S4 | 3.88 | 1.94 −3.17 −1.13 | 0.03 |
| S1 | 3.88 | 1.93 3.18 −1.12 | 0.03 |
| Se43 | 3.89 | 3.89 0.00 0.01 | 0.02 |
| S5 | 3.89 | −1.95 3.17 −1.12 | 0.03 |
| S3 | 3.89 | −1.95 −3.17 −1.13 | 0.03 |

VASP's levels round the last filled one were these, in eV.

```
 k-point     1 :       0.2300    0.2700    0.5000
  band No.  band energies     occupation
    227       0.7328      2.00000
    228       0.8716      2.00000
    229       0.8885      2.00000
    230       1.1668      2.00000
    231       1.3139      2.00000
    232       1.4745      2.00000
    233       4.0837      0.00000
    234       4.0875      0.00000
    235       4.1605      0.00000
    236       4.3247      0.00000
    237       4.3671      0.00000
    238       4.4677      0.00000
```

The mean potential at the atoms differs from the perfect cell's so that +0.004 eV is added to each, and the perfect cell's highest filled level, 1.482 eV, is taken away. The shares are from VASP's projections on the atoms.

| Band | Level (eV) | Filling | Atoms spanned | Largest shares |
|---|---|---|---|---|
| 232 | 0.00 | 1.00 | 20.2 | Se40 8%, Se44 7%, Se52 7% |
| 233 | 2.61 | 0.00 | 13.1 | Sb53 12%, Se44 11%, Sb55 11% |

E_defect − E_perfect = −644.6438 − (−650.7006) = 6.057 eV.

With the second sampling of k the same atoms gave this.

```
   1 F= -.64436590E+03 E0= -.64436590E+03  d E =-.137922E-12
```

There the difference is −644.3659 − (−650.4129) = 6.047 eV. The error bar is √(0.010² + 0.000²), which is rounded to 0.01 eV.

Against the pure elements, with E_F = 0, E_f = 6.057 + (−14.157) − (−7.876) = −0.22 ± 0.01 eV. It becomes −0.22 + (0.04) − (−0.23) = 0.04 eV when Cl-rich and −0.22 + (−0.45) − (−0.71) = 0.04 eV when Cl-poor.

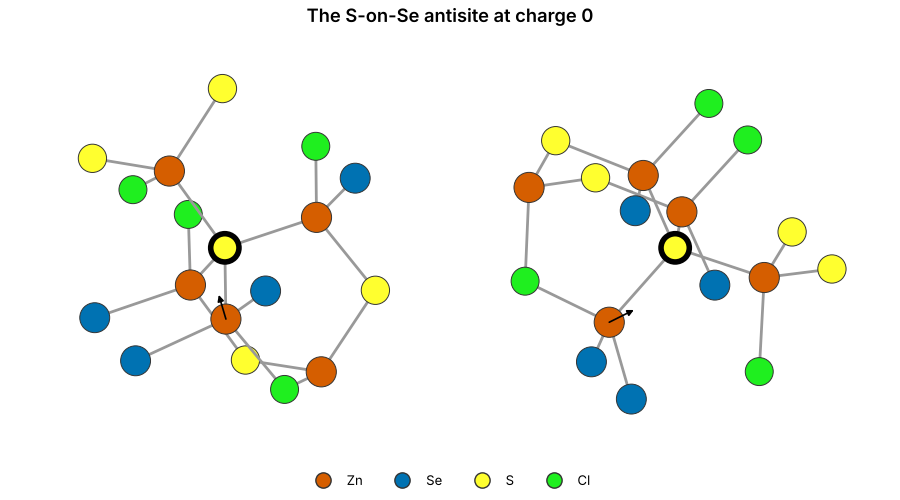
The relaxed atoms within 4.1 Å of the S-on-Se antisite at charge 0, in two views. The defect's own atom has a thick black ring. An arrow starts at an atom's new place and shows the move that brought it there, 6 times enlarged, where that is over 0.1 Å.

##### Its transition levels

Only charge 0 counts as a state of its own, so no level is found.

#### The S-on-Cl antisite, on site Cl1

##### Charge +1

VASP printed this energy after each step of the relaxation, in eV, and then these last iterations.

```
   1 F= -.65155274E+03 E0= -.65155273E+03  d E =-.501484E-05  mag=     1.9991
   1 F= -.65158183E+03 E0= -.65158183E+03  d E =-.651582E+03  mag=     0.0001
   2 F= -.65196794E+03 E0= -.65196794E+03  d E =-.651968E+03  mag=    -0.0001
   3 F= -.65199198E+03 E0= -.65199198E+03  d E =-.651992E+03  mag=    -0.0005
   4 F= -.65203034E+03 E0= -.65203034E+03  d E =-.652030E+03  mag=    -0.0000
   5 F= -.65203325E+03 E0= -.65203325E+03  d E =-.652033E+03  mag=    -0.0001
   6 F= -.65203648E+03 E0= -.65203648E+03  d E =-.652036E+03  mag=    -0.0000
   1 F= -.65203683E+03 E0= -.65203683E+03  d E =-.155397E-08  mag=    -0.0000

       N       E                     dE             d eps       ncg     rms          rms(c)
...
DAV:   4    -0.652037149389E+03    0.48174E-03   -0.36105E-02  1080   0.548E-01    0.301E-01
DAV:   5    -0.652037325480E+03   -0.17609E-03   -0.64051E-03  1216   0.449E-01    0.259E-01
DAV:   6    -0.652037019850E+03    0.30563E-03   -0.74264E-04  1080   0.241E-01    0.138E-01
DAV:   7    -0.652036715325E+03    0.30453E-03   -0.92289E-04  1032   0.317E-01    0.437E-02
DAV:   8    -0.652036819535E+03   -0.10421E-03   -0.15325E-03  1008   0.124E-01    0.651E-02
DAV:   9    -0.652036830787E+03   -0.11252E-04   -0.28987E-04   648   0.103E-01
   1 F= -.65203683E+03 E0= -.65203683E+03  d E =-.155397E-08  mag=    -0.0000

  free  energy   TOTEN  =      -652.03683079 eV
  energy  without entropy=     -652.03683079  energy(sigma->0) =     -652.03683079
```

It started from the perfect crystal's positions, with the bonds round one or two ions bent to hold the extra charge, slightly shaken. In 8 steps F fell by 0.48 eV, E0 ended at −652.0368 eV, and the largest force ended at 0.025 eV/Å. The cell's moment is 0.00 μB. The relaxation and the second sampling of k took 13 min of wall time on 16 CPU cores.

Its atoms are S 1 to 5, Cl 6 to 16, Zn 17 to 36, Se 37 to 52 and Sb 53 to 56. These are the relaxed atoms nearest to the defect, and any others that moved far or hold much spin, with the moments that VASP found in their spheres.

| Atom | From the defect (Å) | Offset x, y, z (Å) | Moved (Å) | Moment (μB) |
|---|---|---|---|---|
| S2 (the defect's) | 0.00 | 0.00 0.00 0.00 | 0.20 | 0.39 |
| Zn17 | 2.29 | 1.85 0.79 1.09 | 0.16 | 0.00 |
| Zn32 | 2.29 | −1.85 0.80 1.09 | 0.13 | 0.00 |
| Se38 | 3.39 | 0.02 −2.43 −2.36 | 0.04 | −0.02 |
| Se52 | 3.46 | −1.89 0.93 −2.74 | 0.09 | −0.02 |
| Se40 | 3.48 | 1.93 0.93 −2.74 | 0.09 | −0.02 |
| S5 | 3.78 | −1.94 −0.13 3.25 | 0.04 | 0.01 |
| S1 | 3.80 | 1.96 −0.13 3.25 | 0.04 | 0.01 |
| Cl10 | 3.84 | −1.97 3.10 1.11 | 0.03 | 0.00 |
| Cl13 | 3.85 | 1.99 3.10 1.11 | 0.03 | 0.00 |
| Cl14 | 3.91 | −3.91 0.12 0.13 | 0.06 | −0.01 |
| Cl8 | 3.92 | 3.92 0.13 0.14 | 0.06 | −0.01 |
| Cl16 | 3.96 | −1.92 −3.28 1.12 | 0.03 | 0.00 |
| Cl7 | 3.97 | 1.94 −3.28 1.12 | 0.02 | 0.00 |

VASP's levels round the last filled one were these, in eV.

```
 spin component 1
 k-point     1 :       0.2300    0.2700    0.5000
  band No.  band energies     occupation
    226       0.5799      1.00000
    227       0.6980      1.00000
    228       0.7292      1.00000
    229       0.7956      1.00000
    230       1.0209      1.00000
    231       1.2558      1.00000
    232       1.4301      0.00000
    233       3.9779      0.00000
    234       4.0264      0.00000
    235       4.0855      0.00000
    236       4.2291      0.00000
    237       4.2448      0.00000
 spin component 2
 k-point     1 :       0.2300    0.2700    0.5000
  band No.  band energies     occupation
    226       0.6659      1.00000
    227       0.6952      1.00000
    228       0.7824      1.00000
    229       0.9758      1.00000
    230       1.0902      1.00000
    231       1.2711      1.00000
    232       1.7038      0.00000
    233       3.9532      0.00000
    234       3.9955      0.00000
    235       4.0755      0.00000
    236       4.2214      0.00000
    237       4.2238      0.00000
```

The mean potential at the atoms differs from the perfect cell's so that +0.019 eV is added to each, and the perfect cell's highest filled level, 1.482 eV, is taken away. The shares are from VASP's projections on the atoms.

| Spin | Band | Level (eV) | Filling | Atoms spanned | Largest shares |
|---|---|---|---|---|---|
| up | 231 | −0.21 | 1.00 | 18.7 | Se40 8%, Se52 8%, Se48 8% |
| up | 232 | −0.03 | 0.00 | 20.2 | Se44 8%, Se48 8%, Se52 7% |
| down | 231 | −0.19 | 1.00 | 20.2 | Se44 9%, Se48 9%, Se49 7% |
| down | 232 | 0.24 | 0.00 | 3.3 | S2 54%, Se52 6%, Se40 5% |
| down | 233 | 2.49 | 0.00 | 13.3 | Sb53 16%, Sb56 12%, Sb54 11% |

The orbital that holds the hole, or part of it, spans 20.2 atoms and lies near the valence band's edge, so the hole has gone to the band. From this start the defect doesn't localise that carrier, so this isn't counted as a charge state of its own. The carrier is taken as free, which leaves out any weaker binding.

##### Charge +1, another start, started with one Sb oxidised by two

VASP printed this energy after each step of the relaxation, in eV, and then these last iterations.

```
   1 F= -.64737296E+03 E0= -.64737296E+03  d E =-.793156E-16
   1 F= -.64968989E+03 E0= -.64968989E+03  d E =-.649690E+03
   2 F= -.65087825E+03 E0= -.65087825E+03  d E =-.650878E+03
   3 F= -.65139500E+03 E0= -.65139500E+03  d E =-.651395E+03
   4 F= -.65165799E+03 E0= -.65165799E+03  d E =-.651658E+03
   5 F= -.65176787E+03 E0= -.65176787E+03  d E =-.651768E+03
   6 F= -.65175374E+03 E0= -.65175374E+03  d E =-.651754E+03
   7 F= -.65189833E+03 E0= -.65189833E+03  d E =-.651898E+03
   8 F= -.65193498E+03 E0= -.65193498E+03  d E =-.651935E+03
   9 F= -.65195151E+03 E0= -.65195151E+03  d E =-.651952E+03
  10 F= -.65195458E+03 E0= -.65195458E+03  d E =-.651955E+03
  11 F= -.65195700E+03 E0= -.65195700E+03  d E =-.651957E+03
   1 F= -.65195755E+03 E0= -.65195755E+03  d E =-.999805E-09

       N       E                     dE             d eps       ncg     rms          rms(c)
...
DAV:   3    -0.651957946250E+03    0.37124E-01   -0.20147E-01   552   0.116E+00    0.653E-01
DAV:   4    -0.651961930816E+03   -0.39846E-02   -0.16230E-01   648   0.128E+00    0.712E-01
DAV:   5    -0.651957301260E+03    0.46296E-02   -0.69398E-02   600   0.606E-01    0.317E-01
DAV:   6    -0.651957740522E+03   -0.43926E-03   -0.42527E-03   512   0.286E-01    0.246E-01
DAV:   7    -0.651957581484E+03    0.15904E-03   -0.13573E-03   552   0.173E-01    0.138E-01
DAV:   8    -0.651957554419E+03    0.27065E-04   -0.69819E-04   400   0.868E-02
   1 F= -.65195755E+03 E0= -.65195755E+03  d E =-.999805E-09

  free  energy   TOTEN  =      -651.95755442 eV
  energy  without entropy=     -651.95755442  energy(sigma->0) =     -651.95755442
```

It started from the atoms of charge 0, with that cation's neighbours drawn in. In 13 steps F fell by 4.58 eV, E0 ended at −651.9575 eV, and the largest force ended at 0.034 eV/Å. Its electrons are even in number, and this run had no unpaired spins. The relaxation and the second sampling of k took 7 min of wall time on 16 CPU cores.

Its atoms are S 1 to 5, Cl 6 to 16, Zn 17 to 36, Se 37 to 52 and Sb 53 to 56. These are the relaxed atoms nearest to the defect, and any others that moved far.

| Atom | From the defect (Å) | Offset x, y, z (Å) | Moved (Å) |
|---|---|---|---|
| S2 (the defect's) | 0.00 | 0.00 0.00 0.00 | 0.25 |
| Zn32 | 2.26 | −1.79 0.81 1.11 | 0.20 |
| Zn17 | 2.26 | 1.79 0.80 1.12 | 0.22 |
| Se38 | 3.34 | 0.01 −2.41 −2.31 | 0.04 |
| Se52 | 3.43 | −1.86 0.97 −2.72 | 0.13 |
| Se40 | 3.45 | 1.89 0.97 −2.72 | 0.13 |
| S5 | 3.81 | −1.93 −0.11 3.29 | 0.05 |
| S1 | 3.83 | 1.95 −0.11 3.29 | 0.05 |
| Cl13 | 3.88 | 1.99 3.12 1.17 | 0.04 |
| Cl10 | 3.88 | −1.98 3.12 1.17 | 0.04 |
| Cl14 | 3.90 | −3.89 0.14 0.18 | 0.07 |
| Cl8 | 3.90 | 3.89 0.14 0.18 | 0.07 |
| Cl16 | 3.99 | −1.93 −3.29 1.16 | 0.03 |
| Cl7 | 3.99 | 1.94 −3.29 1.17 | 0.03 |

VASP's levels round the last filled one were these, in eV.

```
 k-point     1 :       0.2300    0.2700    0.5000
  band No.  band energies     occupation
    226       0.6441      2.00000
    227       0.6939      2.00000
    228       0.7697      2.00000
    229       0.9162      2.00000
    230       0.9990      2.00000
    231       1.2611      2.00000
    232       1.4257      0.00000
    233       3.9167      0.00000
    234       3.9690      0.00000
    235       4.0483      0.00000
    236       4.1795      0.00000
    237       4.1988      0.00000
```

The mean potential at the atoms differs from the perfect cell's so that +0.033 eV is added to each, and the perfect cell's highest filled level, 1.482 eV, is taken away. The shares are from VASP's projections on the atoms.

| Band | Level (eV) | Filling | Atoms spanned | Largest shares |
|---|---|---|---|---|
| 231 | −0.19 | 1.00 | 17.6 | S2 10%, Se44 9%, Se48 9% |
| 232 | −0.02 | 0.00 | 15 | S2 18%, Se40 9%, Se52 9% |
| 233 | 2.47 | 0.00 | 13.9 | Sb53 15%, Sb54 12%, Sb56 10% |

The orbital that holds the hole, or part of it, spans 15 atoms and lies near the valence band's edge, so the hole has gone to the band. From this start the defect doesn't localise that carrier, so this isn't counted as a charge state of its own. The carrier is taken as free, which leaves out any weaker binding.

##### Charge 0

VASP printed this energy after each step of the relaxation, in eV, and then these last iterations.

```
   1 F= -.65054546E+03 E0= -.65054546E+03  d E =-.314534E-23  mag=     1.0000
   1 F= -.65060122E+03 E0= -.65060122E+03  d E =-.650601E+03  mag=     1.0000
   2 F= -.65062205E+03 E0= -.65062205E+03  d E =-.650622E+03  mag=     1.0000
   3 F= -.65062525E+03 E0= -.65062525E+03  d E =-.650625E+03  mag=     1.0000
   4 F= -.65062765E+03 E0= -.65062765E+03  d E =-.650628E+03  mag=     1.0000
   5 F= -.65062801E+03 E0= -.65062801E+03  d E =-.650628E+03  mag=     1.0000
   1 F= -.65062825E+03 E0= -.65062825E+03  d E =-.199820E-17  mag=     1.0000

       N       E                     dE             d eps       ncg     rms          rms(c)
...
DAV:   4    -0.650628822167E+03    0.10871E-02   -0.27956E-02  1208   0.479E-01    0.250E-01
DAV:   5    -0.650628851155E+03   -0.28987E-04   -0.58238E-03  1064   0.297E-01    0.218E-01
DAV:   6    -0.650628437306E+03    0.41385E-03   -0.52753E-04   880   0.320E-01    0.953E-02
DAV:   7    -0.650628141021E+03    0.29628E-03   -0.12132E-03  1048   0.373E-01    0.581E-02
DAV:   8    -0.650628225690E+03   -0.84669E-04   -0.16696E-03  1008   0.125E-01    0.735E-02
DAV:   9    -0.650628245333E+03   -0.19643E-04   -0.36405E-04   672   0.139E-01
   1 F= -.65062825E+03 E0= -.65062825E+03  d E =-.199820E-17  mag=     1.0000

  free  energy   TOTEN  =      -650.62824533 eV
  energy  without entropy=     -650.62824533  energy(sigma->0) =     -650.62824533
```

It has 1 hole more than the nominal charges would give. It started from PET-MAD's structure, with the bonds round one or two ions bent to hold the extra charge, slightly shaken. In 7 steps F fell by 0.08 eV, E0 ended at −650.6282 eV, and the largest force ended at 0.019 eV/Å. The cell's moment is 1.00 μB. The relaxation and the second sampling of k took 8 min of wall time on 16 CPU cores.

Its atoms are S 1 to 5, Cl 6 to 16, Zn 17 to 36, Se 37 to 52 and Sb 53 to 56. These are the relaxed atoms nearest to the defect, and any others that moved far or hold much spin, with the moments that VASP found in their spheres.

| Atom | From the defect (Å) | Offset x, y, z (Å) | Moved (Å) | Moment (μB) |
|---|---|---|---|---|
| S2 (the defect's) | 0.00 | 0.00 0.00 0.00 | 0.21 | 0.33 |
| Zn32 | 2.26 | −1.81 0.81 1.09 | 0.18 | 0.00 |
| Zn17 | 2.26 | 1.81 0.84 1.07 | 0.18 | 0.00 |
| Se38 | 3.40 | 0.00 −2.42 −2.39 | 0.04 | 0.01 |
| Se52 | 3.43 | −1.90 0.92 −2.69 | 0.05 | 0.05 |
| Se40 | 3.44 | 1.91 0.92 −2.70 | 0.04 | 0.05 |
| S1 | 3.78 | 1.94 −0.08 3.24 | 0.05 | 0.01 |
| S5 | 3.80 | −1.95 −0.08 3.25 | 0.03 | 0.01 |
| Cl10 | 3.87 | −1.99 3.13 1.11 | 0.03 | 0.00 |
| Cl13 | 3.88 | 1.98 3.15 1.11 | 0.04 | 0.00 |
| Cl8 | 3.90 | 3.89 0.15 0.16 | 0.04 | 0.00 |
| Cl14 | 3.91 | −3.91 0.14 0.17 | 0.03 | 0.00 |
| Cl7 | 3.94 | 1.93 −3.25 1.11 | 0.02 | 0.00 |
| Cl16 | 3.95 | −1.95 −3.25 1.11 | 0.02 | 0.00 |

VASP's levels round the last filled one were these, in eV.

```
 spin component 1
 k-point     1 :       0.2300    0.2700    0.5000
  band No.  band energies     occupation
    227       0.7134      1.00000
    228       0.7732      1.00000
    229       0.8537      1.00000
    230       1.0842      1.00000
    231       1.2301      1.00000
    232       1.3944      1.00000
    233       3.9856      0.00000
    234       4.0056      0.00000
    235       4.0933      0.00000
    236       4.2708      0.00000
    237       4.3052      0.00000
    238       4.3582      0.00000
 spin component 2
 k-point     1 :       0.2300    0.2700    0.5000
  band No.  band energies     occupation
    226       0.7304      1.00000
    227       0.7813      1.00000
    228       0.8687      1.00000
    229       1.0541      1.00000
    230       1.1590      1.00000
    231       1.3644      1.00000
    232       1.7111      0.00000
    233       4.0032      0.00000
    234       4.0330      0.00000
    235       4.1263      0.00000
    236       4.2886      0.00000
    237       4.3249      0.00000
```

The mean potential at the atoms differs from the perfect cell's so that −0.002 eV is added to each, and the perfect cell's highest filled level, 1.482 eV, is taken away. The shares are from VASP's projections on the atoms.

| Spin | Band | Level (eV) | Filling | Atoms spanned | Largest shares |
|---|---|---|---|---|---|
| up | 232 | −0.09 | 1.00 | 21.2 | Se44 8%, Se48 8%, Se52 7% |
| up | 233 | 2.50 | 0.00 | 13.9 | Sb53 13%, Sb54 12%, Sb56 11% |
| down | 231 | −0.12 | 1.00 | 19.8 | Se44 9%, Se48 9%, Se49 7% |
| down | 232 | 0.23 | 0.00 | 5.1 | S2 42%, Se52 7%, Se40 7% |

E_defect − E_perfect = −650.6282 − (−650.7006) = 0.072 eV.

With the second sampling of k the same atoms gave this.

```
   1 F= -.65032261E+03 E0= -.65032261E+03  d E =-.137180E-12  mag=     1.0000
```

There the difference is −650.3226 − (−650.4129) = 0.090 eV. The error bar is √(0.018² + 0.000²), which is rounded to 0.02 eV.

Against the pure elements, with E_F = 0, E_f = 0.072 − (−7.876) + (−5.949) = 2.00 ± 0.02 eV. It becomes 2.00 − (−0.23) + (−1.04) = 1.19 eV when Cl-rich and 2.00 − (−0.71) + (−1.28) = 1.43 eV when Cl-poor.

##### Charge −1

VASP printed this energy after each step of the relaxation, in eV, and then these last iterations.

```
   1 F= -.64847686E+03 E0= -.64847686E+03  d E =-.288783E-18
   1 F= -.64881639E+03 E0= -.64881639E+03  d E =-.648816E+03
   2 F= -.64888398E+03 E0= -.64888398E+03  d E =-.648884E+03
   3 F= -.64890814E+03 E0= -.64890814E+03  d E =-.648908E+03
   4 F= -.64891011E+03 E0= -.64891011E+03  d E =-.648910E+03
   5 F= -.64891204E+03 E0= -.64891204E+03  d E =-.648912E+03
   6 F= -.64891255E+03 E0= -.64891255E+03  d E =-.648913E+03
   7 F= -.64891296E+03 E0= -.64891296E+03  d E =-.648913E+03
   1 F= -.64891299E+03 E0= -.64891299E+03  d E =-.123749E-20

       N       E                     dE             d eps       ncg     rms          rms(c)
DAV:   1    -0.648944836180E+03   -0.64894E+03   -0.13997E+00   572   0.375E+00    0.226E+00
DAV:   2    -0.648923865107E+03    0.20971E-01   -0.15493E-01   580   0.214E+00    0.692E-01
DAV:   3    -0.648912551326E+03    0.11314E-01   -0.39141E-02   528   0.592E-01    0.317E-01
DAV:   4    -0.648912943766E+03   -0.39244E-03   -0.29926E-02   560   0.484E-01    0.209E-01
DAV:   5    -0.648913078706E+03   -0.13494E-03   -0.46271E-03   560   0.409E-01    0.214E-01
DAV:   6    -0.648912987772E+03    0.90934E-04   -0.76135E-04   512   0.142E-01
   1 F= -.64891299E+03 E0= -.64891299E+03  d E =-.123749E-20

  free  energy   TOTEN  =      -648.91298777 eV
  energy  without entropy=     -648.91298777  energy(sigma->0) =     -648.91298777
```

At this charge every ion could keep its nominal one. It started from the perfect crystal's positions, slightly shaken. In 9 steps F fell by 0.44 eV, E0 ended at −648.9130 eV, and the largest force ended at 0.033 eV/Å. Its electrons are even in number, and this run had no unpaired spins. The relaxation and the second sampling of k took 9 min of wall time on 16 CPU cores.

Its atoms are S 1 to 5, Cl 6 to 16, Zn 17 to 36, Se 37 to 52 and Sb 53 to 56. These are the relaxed atoms nearest to the defect, and any others that moved far.

| Atom | From the defect (Å) | Offset x, y, z (Å) | Moved (Å) |
|---|---|---|---|
| S2 (the defect's) | 0.00 | 0.00 0.00 0.00 | 0.29 |
| Zn32 | 2.21 | −1.75 0.78 1.10 | 0.28 |
| Zn17 | 2.21 | 1.73 0.81 1.11 | 0.28 |
| Se38 | 3.32 | 0.00 −2.39 −2.31 | 0.04 |
| Se52 | 3.37 | −1.96 0.95 −2.57 | 0.06 |
| Se40 | 3.37 | 1.97 0.95 −2.56 | 0.07 |
| S1 | 3.85 | 1.95 −0.03 3.33 | 0.04 |
| S5 | 3.86 | −1.96 −0.04 3.32 | 0.04 |
| Cl10 | 3.91 | −2.01 3.13 1.19 | 0.07 |
| Cl13 | 3.92 | 1.99 3.15 1.20 | 0.06 |
| Cl8 | 3.92 | 3.91 0.14 0.27 | 0.02 |
| Cl14 | 3.93 | −3.92 0.13 0.26 | 0.03 |
| Cl7 | 3.95 | 1.93 −3.24 1.19 | 0.03 |
| Cl16 | 3.95 | −1.94 −3.23 1.20 | 0.04 |

VASP's levels round the last filled one were these, in eV.

```
 k-point     1 :       0.2300    0.2700    0.5000
  band No.  band energies     occupation
    227       0.7922      2.00000
    228       0.9330      2.00000
    229       1.0989      2.00000
    230       1.1590      2.00000
    231       1.3761      2.00000
    232       1.7739      2.00000
    233       3.9769      0.00000
    234       4.0089      0.00000
    235       4.0944      0.00000
    236       4.2583      0.00000
    237       4.3173      0.00000
    238       4.3618      0.00000
```

The mean potential at the atoms differs from the perfect cell's so that −0.002 eV is added to each, and the perfect cell's highest filled level, 1.482 eV, is taken away. The shares are from VASP's projections on the atoms.

| Band | Level (eV) | Filling | Atoms spanned | Largest shares |
|---|---|---|---|---|
| 232 | 0.29 | 1.00 | 3.2 | S2 55%, Se40 5%, Se52 5% |
| 233 | 2.49 | 0.00 | 13 | Sb55 17%, Sb56 10%, Sb54 10% |

VASP's potentials at the atoms were these, in eV.

```
       1 -92.4909       2 -90.7794       3 -92.6145       4 -92.6163       5 -92.4800
       6 -97.0337       7 -97.0022       8 -96.8269       9 -97.0524      10 -96.7756
      11 -97.0758      12 -97.0613      13 -96.7932      14 -96.8402      15 -97.0362
      16 -96.9936      17 -42.1242      18 -42.5001      19 -42.3863      20 -42.6554
      21 -42.6219      22 -42.6703      23 -42.5099      24 -42.4051      25 -42.6946
      26 -42.5894      27 -42.6773      28 -42.5123      29 -42.4052      30 -42.7332
      31 -42.5967      32 -42.1193      33 -42.5077      34 -42.3861      35 -42.6936
      36 -42.6150      37 -60.0205      38 -60.1805      39 -60.4398      40 -60.7589
      41 -60.0445      42 -60.2000      43 -60.4209      44 -60.7262      45 -60.0468
      46 -60.2281      47 -60.4141      48 -60.7282      49 -60.0224      50 -60.2011
      51 -60.4183      52 -60.7620      53 -96.3973      54 -96.4202      55 -96.4828
      56 -96.4199
```

The point-charge model gives +0.178 eV for the images. Beyond 5.04 Å the 35 far atoms' potentials differ from the model's by −0.034 V, with a scatter of 0.067 V. So E_corr = 0.178 − (−1)(−0.034) = +0.144 eV.

E_defect − E_perfect = −648.9130 − (−650.7006) = 1.788 eV.

With the second sampling of k the same atoms gave this.

```
   1 F= -.64863223E+03 E0= -.64863223E+03  d E =-.484059E-17
```

There the difference is −648.6322 − (−650.4129) = 1.781 eV. The error bar is √(0.007² + 0.067² + 0.000²), which is rounded to 0.07 eV.

Against the pure elements, with E_F = 0, E_f = 1.788 + (0.144) − (−7.876) + (−5.949) + (−1)(1.203) = 2.66 ± 0.07 eV. It becomes 2.66 − (−0.23) + (−1.04) = 1.84 eV when Cl-rich and 2.66 − (−0.71) + (−1.28) = 2.08 eV when Cl-poor.

##### Its transition levels

Its lowest states cross where E_F = (2.66 − (2.00))/1 = 0.66 eV, from 0 to −1.

#### The Cl vacancy, on site Cl2

##### Charge +1

VASP printed this energy after each step of the relaxation, in eV, and then these last iterations.

```
   1 F= -.64359400E+03 E0= -.64359400E+03  d E =-.164657E-15
   1 F= -.64404244E+03 E0= -.64404244E+03  d E =-.644042E+03
   2 F= -.64421524E+03 E0= -.64421524E+03  d E =-.644215E+03
   3 F= -.64423742E+03 E0= -.64423742E+03  d E =-.644237E+03
   4 F= -.64424995E+03 E0= -.64424995E+03  d E =-.644250E+03
   5 F= -.64425418E+03 E0= -.64425418E+03  d E =-.644254E+03
   6 F= -.64425794E+03 E0= -.64425794E+03  d E =-.644258E+03
   1 F= -.64425910E+03 E0= -.64425910E+03  d E =-.325236E-21

       N       E                     dE             d eps       ncg     rms          rms(c)
...
DAV:   3    -0.644254953083E+03    0.69931E-01   -0.34065E-01   536   0.173E+00    0.808E-01
DAV:   4    -0.644258567539E+03   -0.36145E-02   -0.14620E-01   712   0.185E+00    0.555E-01
DAV:   5    -0.644259747503E+03   -0.11800E-02   -0.21865E-02   536   0.563E-01    0.456E-01
DAV:   6    -0.644259220464E+03    0.52704E-03   -0.19045E-03   608   0.290E-01    0.240E-01
DAV:   7    -0.644259071440E+03    0.14902E-03   -0.21256E-03   592   0.183E-01    0.812E-02
DAV:   8    -0.644259095660E+03   -0.24220E-04   -0.66256E-04   440   0.146E-01
   1 F= -.64425910E+03 E0= -.64425910E+03  d E =-.325236E-21

  free  energy   TOTEN  =      -644.25909566 eV
  energy  without entropy=     -644.25909566  energy(sigma->0) =     -644.25909566
```

At this charge every ion could keep its nominal one. It started from the perfect crystal's positions, slightly shaken. In 8 steps F fell by 0.67 eV, E0 ended at −644.2591 eV, and the largest force ended at 0.044 eV/Å. Its electrons are even in number, and this run had no unpaired spins. The relaxation and the second sampling of k took 7 min of wall time on 16 CPU cores.

Its atoms are S 1 to 4, Cl 5 to 15, Zn 16 to 35, Se 36 to 51 and Sb 52 to 55. These are the relaxed atoms nearest to the defect, and any others that moved far.

| Atom | From the defect (Å) | Offset x, y, z (Å) | Moved (Å) |
|---|---|---|---|
| Zn19 | 2.77 | 0.00 0.97 −2.59 | 0.48 |
| Zn17 | 2.91 | 0.01 −2.89 0.33 | 0.55 |
| Sb54 | 3.39 | 0.02 1.19 3.18 | 0.08 |
| S4 | 3.74 | −1.97 0.02 −3.18 | 0.04 |
| S1 | 3.75 | 1.97 0.02 −3.18 | 0.03 |
| Se38 | 3.77 | 0.02 −3.17 −2.05 | 0.03 |
| Cl8 | 3.85 | 3.85 0.05 0.00 | 0.08 |
| Se46 | 3.85 | 0.01 3.28 −2.03 | 0.08 |
| Cl14 | 3.86 | −3.86 0.05 0.00 | 0.08 |
| Se48 | 3.87 | −1.99 −2.94 1.53 | 0.10 |
| Se36 | 3.89 | 2.02 −2.95 1.54 | 0.10 |
| Zn27 | 4.13 | 0.02 4.11 0.34 | 0.10 |
| Se40 | 4.18 | −1.95 3.39 1.48 | 0.03 |
| Se44 | 4.20 | 1.98 3.39 1.49 | 0.03 |

VASP's levels round the last filled one were these, in eV.

```
 k-point     1 :       0.2300    0.2700    0.5000
  band No.  band energies     occupation
    223       0.6372      2.00000
    224       0.7765      2.00000
    225       0.8140      2.00000
    226       1.0597      2.00000
    227       1.1502      2.00000
    228       1.3380      2.00000
    229       3.9079      0.00000
    230       3.9754      0.00000
    231       3.9984      0.00000
    232       4.1801      0.00000
    233       4.2313      0.00000
    234       4.3184      0.00000
```

The mean potential at the atoms differs from the perfect cell's so that +0.134 eV is added to each, and the perfect cell's highest filled level, 1.482 eV, is taken away. The shares are from VASP's projections on the atoms.

| Band | Level (eV) | Filling | Atoms spanned | Largest shares |
|---|---|---|---|---|
| 228 | −0.01 | 1.00 | 19.2 | Se39 8%, Se51 8%, Se43 7% |
| 229 | 2.56 | 0.00 | 14.9 | Sb52 13%, Sb55 11%, Sb53 10% |

VASP's potentials at the atoms were these, in eV.

```
       1 -92.9170       2 -92.7491       3 -92.7419       4 -92.9041       5 -97.2373
       6 -97.1716       7 -97.2440       8 -97.0817       9 -97.1637      10 -97.1983
      11 -97.1509      12 -97.1685      13 -97.2507      14 -97.0878      15 -97.1592
      16 -42.8937      17 -42.8058      18 -42.3561      19 -43.3100      20 -42.7848
      21 -42.8201      22 -42.4852      23 -42.3036      24 -42.7994      25 -42.7292
      26 -42.8249      27 -42.5249      28 -42.3069      29 -42.8054      30 -42.7296
      31 -42.8925      32 -42.4875      33 -42.3557      34 -42.7963      35 -42.7792
      36 -60.1245      37 -60.2156      38 -60.6664      39 -60.7214      40 -59.9932
      41 -60.1547      42 -60.5282      43 -60.7427      44 -60.0002      45 -60.1786
      46 -60.6510      47 -60.7488      48 -60.1170      49 -60.1583      50 -60.5376
      51 -60.7223      52 -96.4372      53 -96.4373      54 -96.4821      55 -96.4382
```

The point-charge model gives +0.178 eV for the images. Beyond 5.04 Å the 31 far atoms' potentials differ from the model's by +0.192 V, with a scatter of 0.059 V. So E_corr = 0.178 − (+1)(0.192) = −0.014 eV.

E_defect − E_perfect = −644.2591 − (−650.7006) = 6.442 eV.

With the second sampling of k the same atoms gave this.

```
   1 F= -.64395204E+03 E0= -.64395204E+03  d E =-.479739E-18
```

There the difference is −643.9520 − (−650.4129) = 6.461 eV. The error bar is √(0.019² + 0.059² + 0.002²), which is rounded to 0.06 eV.

Against the pure elements, with E_F = 0, E_f = 6.442 + (−0.014) + (−5.949) + (+1)(1.203) = 1.68 ± 0.06 eV. It becomes 1.68 + (−1.04) = 0.64 eV when Cl-rich and 1.68 + (−1.28) = 0.40 eV when Cl-poor.

Another start, from the atoms of charge 0, ended at nearly the same energy, in 13 min of wall time on 16 CPU cores.

```
1 F= -.64425777E+03 E0= -.64425777E+03  d E =-.832094E-22
```

##### Charge 0

VASP printed this energy after each step of the relaxation, in eV, and then these last iterations.

```
   1 F= -.64030541E+03 E0= -.64030541E+03  d E =-.449601E-09  mag=     1.0000
   1 F= -.64058719E+03 E0= -.64058719E+03  d E =-.640587E+03  mag=     1.0000
   2 F= -.64077604E+03 E0= -.64077604E+03  d E =-.640776E+03  mag=     1.0000
   3 F= -.64087597E+03 E0= -.64087597E+03  d E =-.640876E+03  mag=     1.0000
   4 F= -.64098729E+03 E0= -.64098729E+03  d E =-.640987E+03  mag=     1.0000
   5 F= -.64105203E+03 E0= -.64105203E+03  d E =-.641052E+03  mag=     1.0000
   6 F= -.64108021E+03 E0= -.64108021E+03  d E =-.641080E+03  mag=     1.0000
   7 F= -.64109136E+03 E0= -.64109136E+03  d E =-.641091E+03  mag=     1.0000
   8 F= -.64109965E+03 E0= -.64109965E+03  d E =-.641100E+03  mag=     1.0000
   9 F= -.64110572E+03 E0= -.64110572E+03  d E =-.641106E+03  mag=     1.0000
  10 F= -.64110896E+03 E0= -.64110896E+03  d E =-.641109E+03  mag=     1.0000
  11 F= -.64111408E+03 E0= -.64111408E+03  d E =-.641114E+03  mag=     1.0000
  12 F= -.64111647E+03 E0= -.64111647E+03  d E =-.641116E+03  mag=     1.0000
  13 F= -.64111823E+03 E0= -.64111823E+03  d E =-.641118E+03  mag=     1.0000
  14 F= -.64111878E+03 E0= -.64111878E+03  d E =-.641119E+03  mag=     1.0000
   1 F= -.64111939E+03 E0= -.64111939E+03  d E =-.331690E-15  mag=     1.0000

       N       E                     dE             d eps       ncg     rms          rms(c)
...
DAV:   2    -0.641137059444E+03    0.34253E-01   -0.22572E-01  1008   0.230E+00    0.950E-01
DAV:   3    -0.641119244733E+03    0.17815E-01   -0.64810E-02  1040   0.736E-01    0.371E-01
DAV:   4    -0.641119265856E+03   -0.21123E-04   -0.31635E-02  1400   0.822E-01    0.264E-01
DAV:   5    -0.641119648962E+03   -0.38311E-03   -0.59352E-03  1112   0.292E-01    0.247E-01
DAV:   6    -0.641119497549E+03    0.15141E-03   -0.38637E-04   728   0.166E-01    0.138E-01
DAV:   7    -0.641119391229E+03    0.10632E-03   -0.84376E-04  1016   0.155E-01
   1 F= -.64111939E+03 E0= -.64111939E+03  d E =-.331690E-15  mag=     1.0000

  free  energy   TOTEN  =      -641.11939123 eV
  energy  without entropy=     -641.11939123  energy(sigma->0) =     -641.11939123
```

It has 1 electron more than the nominal charges would give. It started from PET-MAD's structure, slightly shaken. In 16 steps F fell by 0.81 eV, E0 ended at −641.1194 eV, and the largest force ended at 0.018 eV/Å. The cell's moment is 1.00 μB. The relaxation and the second sampling of k took 46 min of wall time on 16 CPU cores.

Its atoms are S 1 to 4, Cl 5 to 15, Zn 16 to 35, Se 36 to 51 and Sb 52 to 55. These are the relaxed atoms nearest to the defect, and any others that moved far or hold much spin, with the moments that VASP found in their spheres.

| Atom | From the defect (Å) | Offset x, y, z (Å) | Moved (Å) | Moment (μB) |
|---|---|---|---|---|
| Zn17 | 1.88 | 0.02 −1.88 0.06 | 0.51 | 0.09 |
| Zn19 | 1.90 | 0.02 0.47 −1.85 | 0.43 | 0.14 |
| Sb54 | 3.35 | 0.02 1.28 3.09 | 0.10 | 0.00 |
| Se48 | 3.59 | −1.83 −2.76 1.39 | 0.30 | 0.03 |
| Se46 | 3.60 | 0.01 3.01 −1.96 | 0.19 | 0.01 |
| Se36 | 3.61 | 1.86 −2.76 1.40 | 0.30 | 0.03 |
| S4 | 3.67 | −1.94 −0.05 −3.12 | 0.09 | 0.03 |
| S1 | 3.69 | 1.96 −0.04 −3.13 | 0.08 | 0.03 |
| Se38 | 3.80 | 0.01 −3.18 −2.08 | 0.04 | 0.03 |
| Cl14 | 3.99 | −3.99 0.02 0.01 | 0.09 | 0.00 |
| Cl8 | 4.00 | 4.00 0.02 0.01 | 0.10 | 0.00 |
| Zn27 | 4.06 | 0.02 4.05 0.25 | 0.02 | 0.00 |
| Se40 | 4.16 | −1.95 3.37 1.47 | 0.02 | 0.00 |
| Se44 | 4.18 | 1.98 3.38 1.48 | 0.03 | 0.00 |

These pairs are much closer than any of their kind in the perfect crystal: Zn–Zn at 3.03 Å.

VASP's levels round the last filled one were these, in eV.

```
 spin component 1
 k-point     1 :       0.2300    0.2700    0.5000
  band No.  band energies     occupation
    224       0.7415      1.00000
    225       0.7761      1.00000
    226       0.9944      1.00000
    227       1.0514      1.00000
    228       1.2314      1.00000
    229       1.7857      1.00000
    230       3.7740      0.00000
    231       3.8305      0.00000
    232       4.0200      0.00000
    233       4.1115      0.00000
    234       4.2186      0.00000
    235       4.2807      0.00000
 spin component 2
 k-point     1 :       0.2300    0.2700    0.5000
  band No.  band energies     occupation
    223       0.6234      1.00000
    224       0.7555      1.00000
    225       0.7843      1.00000
    226       1.0060      1.00000
    227       1.0834      1.00000
    228       1.2544      1.00000
    229       2.7581      0.00000
    230       3.7827      0.00000
    231       3.8616      0.00000
    232       4.0462      0.00000
    233       4.1221      0.00000
    234       4.2387      0.00000
```

The mean potential at the atoms differs from the perfect cell's so that +0.116 eV is added to each, and the perfect cell's highest filled level, 1.482 eV, is taken away. The shares are from VASP's projections on the atoms.

| Spin | Band | Level (eV) | Filling | Atoms spanned | Largest shares |
|---|---|---|---|---|---|
| up | 229 | 0.42 | 1.00 | 10.1 | Zn19 23%, Zn17 14%, Se36 8% |
| up | 230 | 2.41 | 0.00 | 12.1 | Sb52 13%, Sb55 12%, Sb53 11% |
| up | 231 | 2.46 | 0.00 | 15.2 | Sb54 13%, Sb53 11%, Sb55 9% |
| down | 228 | −0.11 | 1.00 | 19.6 | Se39 7%, Se43 7%, Se51 7% |
| down | 229 | 1.39 | 0.00 | 8.6 | Zn19 25%, Zn17 20%, Se38 6% |
| down | 230 | 2.42 | 0.00 | 12 | Sb52 13%, Sb55 12%, Sb53 12% |
| down | 231 | 2.50 | 0.00 | 14.7 | Sb54 15%, Sb53 10%, Sb55 9% |

E_defect − E_perfect = −641.1194 − (−650.7006) = 9.581 eV.

With the second sampling of k the same atoms gave this.

```
   1 F= -.64081879E+03 E0= -.64081879E+03  d E =-.841174E-13  mag=     1.0000
```

There the difference is −640.8188 − (−650.4129) = 9.594 eV. The error bar is √(0.013² + 0.001²), which is rounded to 0.01 eV.

Against the pure elements, with E_F = 0, E_f = 9.581 + (−5.949) = 3.63 ± 0.01 eV. It becomes 3.63 + (−1.04) = 2.59 eV when Cl-rich and 3.63 + (−1.28) = 2.35 eV when Cl-poor.

Another start, from the atoms of charge +1, ended at nearly the same energy, in 14 min of wall time on 16 CPU cores.

```
1 F= -.64111848E+03 E0= -.64111848E+03  d E =-.335307E-16  mag=     1.0000
```

##### Charge −1

VASP printed this energy after each step of the relaxation, in eV, and then these last iterations.

```
   1 F= -.63728931E+03 E0= -.63728931E+03  d E =-.113710E-12
   1 F= -.63789975E+03 E0= -.63789975E+03  d E =-.637900E+03
   2 F= -.63845763E+03 E0= -.63845763E+03  d E =-.638458E+03
   3 F= -.63889159E+03 E0= -.63889159E+03  d E =-.638892E+03
   4 F= -.63881719E+03 E0= -.63881719E+03  d E =-.638817E+03
   5 F= -.63902477E+03 E0= -.63902477E+03  d E =-.639025E+03
   6 F= -.63907025E+03 E0= -.63907025E+03  d E =-.639070E+03
   7 F= -.63908945E+03 E0= -.63908945E+03  d E =-.639089E+03
   8 F= -.63909840E+03 E0= -.63909840E+03  d E =-.639098E+03
   9 F= -.63910471E+03 E0= -.63910471E+03  d E =-.639105E+03
  10 F= -.63910924E+03 E0= -.63910924E+03  d E =-.639109E+03
  11 F= -.63911177E+03 E0= -.63911177E+03  d E =-.639112E+03
  12 F= -.63911403E+03 E0= -.63911403E+03  d E =-.639114E+03
   1 F= -.63911464E+03 E0= -.63911464E+03  d E =-.493050E-12

       N       E                     dE             d eps       ncg     rms          rms(c)
...
DAV:   2    -0.639131088907E+03    0.35581E-01   -0.20347E-01   500   0.212E+00    0.900E-01
DAV:   3    -0.639113996262E+03    0.17093E-01   -0.67621E-02   536   0.669E-01    0.330E-01
DAV:   4    -0.639114588935E+03   -0.59267E-03   -0.28710E-02   736   0.614E-01    0.262E-01
DAV:   5    -0.639114862377E+03   -0.27344E-03   -0.39944E-03   544   0.232E-01    0.226E-01
DAV:   6    -0.639114702194E+03    0.16018E-03   -0.20876E-04   280   0.174E-01    0.126E-01
DAV:   7    -0.639114642020E+03    0.60174E-04   -0.94409E-04   440   0.118E-01
   1 F= -.63911464E+03 E0= -.63911464E+03  d E =-.493050E-12

  free  energy   TOTEN  =      -639.11464202 eV
  energy  without entropy=     -639.11464202  energy(sigma->0) =     -639.11464202
```

It has 2 electrons more than the nominal charges would give. It started from the perfect crystal's positions, slightly shaken. In 14 steps F fell by 1.83 eV, E0 ended at −639.1146 eV, and the largest force ended at 0.027 eV/Å. Its electrons are even in number, and this run had no unpaired spins. The relaxation and the second sampling of k took 18 min of wall time on 16 CPU cores.

Its atoms are S 1 to 4, Cl 5 to 15, Zn 16 to 35, Se 36 to 51 and Sb 52 to 55. These are the relaxed atoms nearest to the defect, and any others that moved far.

| Atom | From the defect (Å) | Offset x, y, z (Å) | Moved (Å) |
|---|---|---|---|
| Zn17 | 1.46 | 0.01 −1.46 0.14 | 0.90 |
| Zn19 | 1.51 | 0.02 0.36 −1.47 | 0.80 |
| Sb54 | 3.30 | 0.01 1.28 3.04 | 0.15 |
| Se46 | 3.56 | 0.01 2.97 −1.97 | 0.24 |
| Se48 | 3.59 | −1.78 −2.78 1.40 | 0.31 |
| Se36 | 3.60 | 1.81 −2.78 1.40 | 0.31 |
| S4 | 3.63 | −1.90 −0.05 −3.09 | 0.12 |
| S1 | 3.64 | 1.94 −0.05 −3.09 | 0.12 |
| Se38 | 3.77 | 0.01 −3.20 −1.99 | 0.06 |
| Cl14 | 3.99 | −3.99 −0.03 0.01 | 0.09 |
| Cl8 | 4.02 | 4.02 −0.03 0.01 | 0.12 |
| Zn27 | 4.04 | 0.02 4.03 0.19 | 0.07 |
| Se40 | 4.15 | −1.94 3.36 1.46 | 0.03 |
| Se44 | 4.17 | 1.97 3.37 1.46 | 0.03 |

These pairs are much closer than any of their kind in the perfect crystal: Zn–Zn at 2.43 Å.

VASP's levels round the last filled one were these, in eV.

```
 k-point     1 :       0.2300    0.2700    0.5000
  band No.  band energies     occupation
    224       0.7243      2.00000
    225       0.7926      2.00000
    226       0.9537      2.00000
    227       1.0326      2.00000
    228       1.1909      2.00000
    229       1.6147      2.00000
    230       3.7173      0.00000
    231       3.7759      0.00000
    232       4.0015      0.00000
    233       4.0382      0.00000
    234       4.1563      0.00000
    235       4.1966      0.00000
```

The mean potential at the atoms differs from the perfect cell's so that +0.091 eV is added to each, and the perfect cell's highest filled level, 1.482 eV, is taken away. The shares are from VASP's projections on the atoms.

| Band | Level (eV) | Filling | Atoms spanned | Largest shares |
|---|---|---|---|---|
| 229 | 0.22 | 1.00 | 10.7 | Zn19 21%, Zn17 16%, Se36 9% |
| 230 | 2.33 | 0.00 | 12.8 | Sb55 13%, Sb52 11%, Sb53 10% |
| 231 | 2.39 | 0.00 | 14.6 | Sb54 15%, Sb53 10%, Se51 9% |

VASP's potentials at the atoms were these, in eV.

```
       1 -92.4248       2 -92.7109       3 -92.7111       4 -92.4287       5 -97.2574
       6 -97.1262       7 -97.2082       8 -97.0898       9 -97.1411      10 -97.2932
      11 -97.1211      12 -97.1383      13 -97.2244      14 -97.0985      15 -97.1219
      16 -42.8215      17 -41.9804      18 -42.4550      19 -42.0636      20 -42.5507
      21 -42.9147      22 -42.5320      23 -42.5225      24 -42.7210      25 -42.7017
      26 -42.9178      27 -42.5551      28 -42.5200      29 -42.6843      30 -42.7057
      31 -42.8254      32 -42.5384      33 -42.4531      34 -42.7206      35 -42.5530
      36 -59.9723      37 -60.2625      38 -60.0935      39 -60.8752      40 -60.1896
      41 -60.3486      42 -60.4336      43 -60.8126      44 -60.1846      45 -60.3531
      46 -60.3715      47 -60.8071      48 -59.9677      49 -60.3411      50 -60.4402
      51 -60.8745      52 -96.6149      53 -96.6201      54 -96.7058      55 -96.6227
```

The point-charge model gives +0.178 eV for the images. Beyond 5.04 Å the 31 far atoms' potentials differ from the model's by +0.051 V, with a scatter of 0.101 V. So E_corr = 0.178 − (−1)(0.051) = +0.229 eV.

E_defect − E_perfect = −639.1146 − (−650.7006) = 11.586 eV.

With the second sampling of k the same atoms gave this.

```
   1 F= -.63881595E+03 E0= -.63881595E+03  d E =-.445243E-12
```

There the difference is −638.8160 − (−650.4129) = 11.597 eV. The error bar is √(0.011² + 0.101² + 0.001²), which is rounded to 0.10 eV.

Against the pure elements, with E_F = 0, E_f = 11.586 + (0.229) + (−5.949) + (−1)(1.203) = 4.66 ± 0.10 eV. It becomes 4.66 + (−1.04) = 3.62 eV when Cl-rich and 4.66 + (−1.28) = 3.38 eV when Cl-poor.

##### Its transition levels

Its lowest states cross where E_F = (4.66 − (1.68))/2 = 1.49 eV, from +1 to −1.

#### The Cl interstitial, from void 5

##### Charge +1, started with one Sb oxidised by two

VASP printed this energy after each step of the relaxation, in eV, and then these last iterations.

```
   1 F= -.65342514E+03 E0= -.65342514E+03  d E =-.150961E-17
   1 F= -.65580815E+03 E0= -.65580815E+03  d E =-.655808E+03
   2 F= -.65676059E+03 E0= -.65676059E+03  d E =-.656761E+03
   3 F= -.65716495E+03 E0= -.65716495E+03  d E =-.657165E+03
   4 F= -.65738615E+03 E0= -.65738615E+03  d E =-.657386E+03
   5 F= -.65757351E+03 E0= -.65757351E+03  d E =-.657574E+03
   6 F= -.65765929E+03 E0= -.65765929E+03  d E =-.657659E+03
   7 F= -.65775793E+03 E0= -.65775793E+03  d E =-.657758E+03
   8 F= -.65791593E+03 E0= -.65791593E+03  d E =-.657916E+03
   9 F= -.65789071E+03 E0= -.65789071E+03  d E =-.657891E+03
  10 F= -.65811090E+03 E0= -.65811090E+03  d E =-.658111E+03
  11 F= -.65823519E+03 E0= -.65823519E+03  d E =-.658235E+03
  12 F= -.65830332E+03 E0= -.65830332E+03  d E =-.658303E+03
  13 F= -.65834417E+03 E0= -.65834417E+03  d E =-.658344E+03
  14 F= -.65837671E+03 E0= -.65837671E+03  d E =-.658377E+03
  15 F= -.65838724E+03 E0= -.65838724E+03  d E =-.658387E+03
  16 F= -.65839461E+03 E0= -.65839461E+03  d E =-.658395E+03
  17 F= -.65839550E+03 E0= -.65839550E+03  d E =-.658396E+03
  18 F= -.65839751E+03 E0= -.65839751E+03  d E =-.658398E+03
   1 F= -.65839793E+03 E0= -.65839793E+03  d E =-.143664E-27

       N       E                     dE             d eps       ncg     rms          rms(c)
...
DAV:   3    -0.658396892722E+03    0.24697E-01   -0.10310E-01   552   0.782E-01    0.365E-01
DAV:   4    -0.658397718111E+03   -0.82539E-03   -0.38178E-02   616   0.584E-01    0.340E-01
DAV:   5    -0.658398073408E+03   -0.35530E-03   -0.53709E-03   592   0.287E-01    0.259E-01
DAV:   6    -0.658397889482E+03    0.18393E-03   -0.30929E-04   312   0.279E-01    0.130E-01
DAV:   7    -0.658397859753E+03    0.29729E-04   -0.13136E-03   528   0.225E-01    0.549E-02
DAV:   8    -0.658397928444E+03   -0.68691E-04   -0.86370E-04   440   0.913E-02
   1 F= -.65839793E+03 E0= -.65839793E+03  d E =-.143664E-27

  free  energy   TOTEN  =      -658.39792844 eV
  energy  without entropy=     -658.39792844  energy(sigma->0) =     -658.39792844
```

It has 2 holes more than the nominal charges would give. It started from the atoms of charge 0, with that cation's neighbours drawn in. In 20 steps F fell by 4.97 eV, E0 ended at −658.3979 eV, and the largest force ended at 0.037 eV/Å. Its electrons are even in number, and this run had no unpaired spins. The relaxation and the second sampling of k took 24 min of wall time on 16 CPU cores.

Its atoms are S 1 to 4, Cl 5 to 17, Zn 18 to 37, Se 38 to 53 and Sb 54 to 57. These are the relaxed atoms nearest to the defect, and any others that moved far.

| Atom | From the defect (Å) | Offset x, y, z (Å) | Moved (Å) |
|---|---|---|---|
| Cl17 (the defect's) | 0.00 | 0.00 0.00 0.00 |  |
| Se38 | 2.21 | −0.01 −1.79 −1.30 | 0.49 |
| Zn20 | 2.43 | 0.00 −0.57 2.36 | 0.95 |
| Se41 | 3.22 | 0.00 1.85 2.63 | 0.49 |
| Zn24 | 3.29 | 2.13 −0.94 −2.33 | 0.31 |
| Zn19 | 3.31 | −2.15 −0.95 −2.33 | 0.31 |
| Cl9 | 3.37 | 1.99 1.38 −2.35 | 0.09 |
| Cl6 | 3.38 | −2.02 1.37 −2.34 | 0.08 |
| Sb56 | 3.51 | −1.91 2.78 0.96 | 0.15 |
| Sb57 | 3.51 | 1.91 2.78 0.95 | 0.14 |
| Se43 | 3.82 | 2.05 −1.73 2.72 | 0.22 |
| Se39 | 3.83 | −2.06 −1.73 2.72 | 0.20 |
| Zn25 | 4.18 | 3.88 −0.64 1.42 | 0.10 |
| Zn35 | 4.18 | −3.88 −0.64 1.42 | 0.11 |

These pairs are much closer than any of their kind in the perfect crystal: Se–Cl at 2.21 Å.

VASP's levels round the last filled one were these, in eV.

```
 k-point     1 :       0.2300    0.2700    0.5000
  band No.  band energies     occupation
    230       0.8689      2.00000
    231       0.9414      2.00000
    232       0.9801      2.00000
    233       1.2578      2.00000
    234       1.3226      2.00000
    235       1.5194      2.00000
    236       3.1312      0.00000
    237       3.9358      0.00000
    238       4.1215      0.00000
    239       4.1883      0.00000
    240       4.3235      0.00000
    241       4.4461      0.00000
```

The mean potential at the atoms differs from the perfect cell's so that −0.132 eV is added to each, and the perfect cell's highest filled level, 1.482 eV, is taken away. The shares are from VASP's projections on the atoms.

| Band | Level (eV) | Filling | Atoms spanned | Largest shares |
|---|---|---|---|---|
| 235 | −0.10 | 1.00 | 20.9 | Se49 8%, Se46 8%, Se41 7% |
| 236 | 1.52 | 0.00 | 2.8 | Se38 50%, Cl17 33%, Se41 5% |
| 237 | 2.32 | 0.00 | 10.9 | Sb55 14%, Sb54 14%, Se45 13% |
| 238 | 2.51 | 0.00 | 13.5 | Se41 13%, Sb54 12%, Sb55 11% |

VASP's potentials at the atoms were these, in eV.

```
       1 -92.3634       2 -92.3586       3 -92.3444       4 -92.3489       5 -96.8768
       6 -96.8284       7 -96.7910       8 -96.8992       9 -96.8211      10 -96.8121
      11 -96.8662      12 -96.8304      13 -96.7935      14 -96.8628      15 -96.8358
      16 -96.8122      17 -98.4197      18 -42.4794      19 -42.4252      20 -42.4966
      21 -42.4028      22 -42.3880      23 -42.4735      24 -42.4252      25 -42.2084
      26 -42.4110      27 -42.3476      28 -42.4687      29 -42.2174      30 -42.1128
      31 -42.4242      32 -42.3155      33 -42.4646      34 -42.2263      35 -42.2095
      36 -42.4219      37 -42.3484      38 -61.4364      39 -60.1741      40 -60.2065
      41 -60.5803      42 -59.8817      43 -60.1708      44 -60.2081      45 -60.6373
      46 -59.7519      47 -59.9520      48 -60.1484      49 -60.5628      50 -59.8993
      51 -59.9418      52 -60.1555      53 -60.6362      54 -96.3359      55 -96.3327
      56 -96.2694      57 -96.2729
```

The point-charge model gives +0.178 eV for the images. Beyond 5.04 Å the 36 far atoms' potentials differ from the model's by −0.131 V, with a scatter of 0.026 V. So E_corr = 0.178 − (+1)(−0.131) = +0.309 eV.

E_defect − E_perfect = −658.3979 − (−650.7006) = −7.697 eV.

With the second sampling of k the same atoms gave this.

```
   1 F= -.65811556E+03 E0= -.65811556E+03  d E =-.123044E-16
```

There the difference is −658.1156 − (−650.4129) = −7.703 eV. The error bar is √(0.005² + 0.026² + 0.001²), which is rounded to 0.03 eV.

Against the pure elements, with E_F = 0, E_f = −7.697 + (0.309) − (−5.949) + (+1)(1.203) = −0.24 ± 0.03 eV. It becomes −0.24 − (−1.04) = 0.80 eV when Cl-rich and −0.24 − (−1.28) = 1.05 eV when Cl-poor.

##### Charge +1, another start

VASP printed this energy after each step of the relaxation, in eV, and then these last iterations.

```
   1 F= -.65699045E+03 E0= -.65699045E+03  d E =-.310071E-08  mag=     2.0000
   1 F= -.65724616E+03 E0= -.65724616E+03  d E =-.657246E+03  mag=     0.0090
   2 F= -.65762282E+03 E0= -.65762282E+03  d E =-.657623E+03  mag=     0.0051
   3 F= -.65773833E+03 E0= -.65773833E+03  d E =-.657738E+03  mag=     0.0014
   4 F= -.65780489E+03 E0= -.65780489E+03  d E =-.657805E+03  mag=     0.0010
   5 F= -.65781656E+03 E0= -.65781656E+03  d E =-.657817E+03  mag=    -0.0032
   6 F= -.65782496E+03 E0= -.65782496E+03  d E =-.657825E+03  mag=     0.0022
   7 F= -.65782873E+03 E0= -.65782873E+03  d E =-.657829E+03  mag=     0.0006
   8 F= -.65783298E+03 E0= -.65783298E+03  d E =-.657833E+03  mag=     0.0002
   9 F= -.65783674E+03 E0= -.65783674E+03  d E =-.657837E+03  mag=     0.0002
  10 F= -.65783985E+03 E0= -.65783985E+03  d E =-.657840E+03  mag=    -0.0002
  11 F= -.65784330E+03 E0= -.65784330E+03  d E =-.657843E+03  mag=    -0.0003
  12 F= -.65783516E+03 E0= -.65783516E+03  d E =-.657835E+03  mag=     0.0002
  13 F= -.65784800E+03 E0= -.65784800E+03  d E =-.657848E+03  mag=    -0.0005
  14 F= -.65784881E+03 E0= -.65784881E+03  d E =-.657849E+03  mag=    -0.0004
  15 F= -.65785089E+03 E0= -.65785089E+03  d E =-.657851E+03  mag=    -0.0005
   1 F= -.65785121E+03 E0= -.65785121E+03  d E =-.482283E-06  mag=     0.0000

       N       E                     dE             d eps       ncg     rms          rms(c)
DAV:   1    -0.657879116694E+03   -0.65788E+03   -0.12166E+00  1016   0.269E+00    0.204E+00
DAV:   2    -0.657858364819E+03    0.20752E-01   -0.99044E-02  1000   0.147E+00    0.612E-01
DAV:   3    -0.657850772607E+03    0.75922E-02   -0.37146E-02  1024   0.438E-01    0.219E-01
DAV:   4    -0.657851181975E+03   -0.40937E-03   -0.11576E-02  1232   0.343E-01    0.202E-01
DAV:   5    -0.657851239344E+03   -0.57369E-04   -0.13321E-03  1064   0.164E-01    0.141E-01
DAV:   6    -0.657851208560E+03    0.30784E-04   -0.11473E-04   544   0.819E-02
   1 F= -.65785121E+03 E0= -.65785121E+03  d E =-.482283E-06  mag=     0.0000

  free  energy   TOTEN  =      -657.85120856 eV
  energy  without entropy=     -657.85120808  energy(sigma->0) =     -657.85120832
```

It started from PET-MAD's structure, with the bonds round one or two ions bent to hold the extra charge, slightly shaken. In 17 steps F fell by 0.86 eV, E0 ended at −657.8512 eV, and the largest force ended at 0.031 eV/Å. The cell's moment is 0.00 μB. The relaxation and the second sampling of k took 11 min of wall time on 16 CPU cores.

Its atoms are S 1 to 4, Cl 5 to 17, Zn 18 to 37, Se 38 to 53 and Sb 54 to 57. These are the relaxed atoms nearest to the defect, and any others that moved far or hold much spin, with the moments that VASP found in their spheres.

| Atom | From the defect (Å) | Offset x, y, z (Å) | Moved (Å) | Moment (μB) |
|---|---|---|---|---|
| Cl17 (the defect's) | 0.00 | 0.00 0.00 0.00 |  | 0.19 |
| Zn20 | 2.29 | 0.16 −0.70 2.18 | 0.72 | −0.01 |
| Se38 | 2.74 | 0.23 −2.46 −1.20 | 0.74 | 0.37 |
| Zn19 | 3.03 | −1.81 −1.25 −2.07 | 0.14 | 0.00 |
| Cl6 | 3.18 | −1.95 1.08 −2.28 | 0.21 | 0.00 |
| Sb56 | 3.22 | −1.66 2.53 1.10 | 0.20 | 0.00 |
| Se41 | 3.31 | 0.20 1.66 2.85 | 0.63 | −0.04 |
| Cl9 | 3.31 | 2.22 1.04 −2.22 | 0.13 | 0.00 |
| Zn24 | 3.32 | 2.22 −1.29 −2.10 | 0.18 | 0.00 |
| Sb57 | 3.44 | 2.07 2.51 1.12 | 0.21 | 0.00 |
| Se39 | 3.85 | −1.80 −1.95 2.79 | 0.17 | −0.02 |
| Se43 | 3.96 | 2.18 −1.91 2.70 | 0.14 | −0.02 |
| Zn35 | 4.10 | −3.68 −0.89 1.58 | 0.14 | 0.00 |
| Se50 | 4.18 | −3.67 −1.87 −0.67 | 0.08 | −0.05 |

These pairs are much closer than any of their kind in the perfect crystal: Se–Cl at 2.74 Å.

VASP's levels round the last filled one were these, in eV.

```
 spin component 1
 k-point     1 :       0.2300    0.2700    0.5000
  band No.  band energies     occupation
    230       0.8070      1.00000
    231       0.9036      1.00000
    232       0.9962      1.00000
    233       1.1473      1.00000
    234       1.3150      1.00000
    235       1.4146      1.00000
    236       1.6266      0.00000
    237       4.0820      0.00000
    238       4.1831      0.00000
    239       4.2475      0.00000
    240       4.3645      0.00000
    241       4.4302      0.00000
 spin component 2
 k-point     1 :       0.2300    0.2700    0.5000
  band No.  band energies     occupation
    230       0.7857      1.00000
    231       0.8859      1.00000
    232       0.9882      1.00000
    233       1.2084      1.00000
    234       1.3369      1.00000
    235       1.4998      1.00000
    236       2.4363      0.00000
    237       4.0727      0.00000
    238       4.1498      0.00000
    239       4.2322      0.00000
    240       4.3391      0.00000
    241       4.4079      0.00000
```

The mean potential at the atoms differs from the perfect cell's so that −0.103 eV is added to each, and the perfect cell's highest filled level, 1.482 eV, is taken away. The shares are from VASP's projections on the atoms.

| Spin | Band | Level (eV) | Filling | Atoms spanned | Largest shares |
|---|---|---|---|---|---|
| up | 235 | −0.17 | 1.00 | 18.5 | Se46 12%, Se45 8%, Se53 7% |
| up | 236 | 0.04 | 0.00 | 18.9 | Se49 10%, Se53 8%, Se38 8% |
| up | 237 | 2.50 | 0.00 | 12.9 | Sb54 14%, Se45 12%, Se53 10% |
| down | 235 | −0.08 | 1.00 | 20.5 | Se49 8%, Se38 8%, Se53 8% |
| down | 236 | 0.85 | 0.00 | 2.7 | Se38 55%, Cl17 26% |
| down | 237 | 2.49 | 0.00 | 12.9 | Sb54 12%, Se45 12%, Se53 11% |

The orbital that holds the hole, or part of it, spans 18.9 atoms and lies near the valence band's edge, so the hole has gone to the band. Another start for this charge left no carrier in a band, and that one counts as the defect's own state. Its cell's energy is 0.55 eV lower than this.

##### Charge 0

VASP printed this energy after each step of the relaxation, in eV, and then these last iterations.

```
   1 F= -.65556798E+03 E0= -.65556798E+03  d E =-.725550E-13  mag=     1.0000
   1 F= -.65597238E+03 E0= -.65597238E+03  d E =-.655972E+03  mag=     1.0000
   2 F= -.65603841E+03 E0= -.65603841E+03  d E =-.656038E+03  mag=     1.0000
   3 F= -.65615459E+03 E0= -.65615459E+03  d E =-.656155E+03  mag=     1.0000
   4 F= -.65617511E+03 E0= -.65617511E+03  d E =-.656175E+03  mag=     1.0000
   5 F= -.65620010E+03 E0= -.65620010E+03  d E =-.656200E+03  mag=     1.0000
   6 F= -.65620753E+03 E0= -.65620753E+03  d E =-.656208E+03  mag=     1.0000
   7 F= -.65621582E+03 E0= -.65621582E+03  d E =-.656216E+03  mag=     1.0000
   8 F= -.65622714E+03 E0= -.65622714E+03  d E =-.656227E+03  mag=     1.0000
   9 F= -.65623518E+03 E0= -.65623518E+03  d E =-.656235E+03  mag=     1.0000
  10 F= -.65624260E+03 E0= -.65624260E+03  d E =-.656243E+03  mag=     1.0000
  11 F= -.65624595E+03 E0= -.65624595E+03  d E =-.656246E+03  mag=     1.0000
  12 F= -.65624824E+03 E0= -.65624824E+03  d E =-.656248E+03  mag=     1.0000
  13 F= -.65624998E+03 E0= -.65624998E+03  d E =-.656250E+03  mag=     1.0000
  14 F= -.65625152E+03 E0= -.65625152E+03  d E =-.656252E+03  mag=     1.0000
  15 F= -.65624522E+03 E0= -.65624522E+03  d E =-.656245E+03  mag=     1.0000
  16 F= -.65625335E+03 E0= -.65625335E+03  d E =-.656253E+03  mag=     1.0000
   1 F= -.65625427E+03 E0= -.65625427E+03  d E =-.371394E-12  mag=     1.0000

       N       E                     dE             d eps       ncg     rms          rms(c)
...
DAV:   4    -0.656254900434E+03   -0.43736E-02   -0.10863E-01  1304   0.110E+00    0.721E-01
DAV:   5    -0.656255713482E+03   -0.81305E-03   -0.11581E-02  1112   0.373E-01    0.519E-01
DAV:   6    -0.656254789819E+03    0.92366E-03   -0.13453E-03  1104   0.310E-01    0.256E-01
DAV:   7    -0.656254276500E+03    0.51332E-03   -0.30521E-03  1064   0.192E-01    0.100E-01
DAV:   8    -0.656254294355E+03   -0.17855E-04   -0.12481E-03  1048   0.122E-01    0.116E-01
DAV:   9    -0.656254267385E+03    0.26970E-04   -0.16750E-04   608   0.514E-02
   1 F= -.65625427E+03 E0= -.65625427E+03  d E =-.371394E-12  mag=     1.0000

  free  energy   TOTEN  =      -656.25426738 eV
  energy  without entropy=     -656.25426738  energy(sigma->0) =     -656.25426738
```

It has 1 hole more than the nominal charges would give. It started from PET-MAD's structure, with the bonds round one or two ions bent to hold the extra charge, slightly shaken. In 18 steps F fell by 0.69 eV, E0 ended at −656.2543 eV, and the largest force ended at 0.016 eV/Å. The cell's moment is 1.00 μB. The relaxation and the second sampling of k took 20 min of wall time on 16 CPU cores.

Its atoms are S 1 to 4, Cl 5 to 17, Zn 18 to 37, Se 38 to 53 and Sb 54 to 57. These are the relaxed atoms nearest to the defect, and any others that moved far or hold much spin, with the moments that VASP found in their spheres.

| Atom | From the defect (Å) | Offset x, y, z (Å) | Moved (Å) | Moment (μB) |
|---|---|---|---|---|
| Cl17 (the defect's) | 0.00 | 0.00 0.00 0.00 |  | 0.19 |
| Zn20 | 2.29 | 0.02 −0.75 2.17 | 0.70 | 0.00 |
| Se38 | 2.75 | 0.03 −2.45 −1.24 | 0.76 | 0.44 |
| Zn19 | 3.15 | −1.96 −1.29 −2.10 | 0.16 | 0.00 |
| Zn24 | 3.19 | 2.02 −1.29 −2.11 | 0.16 | 0.00 |
| Cl6 | 3.23 | −2.02 1.06 −2.29 | 0.13 | 0.00 |
| Cl9 | 3.25 | 2.06 1.06 −2.28 | 0.13 | 0.00 |
| Sb56 | 3.28 | −1.83 2.46 1.16 | 0.24 | 0.00 |
| Sb57 | 3.31 | 1.88 2.46 1.15 | 0.24 | 0.00 |
| Se41 | 3.31 | 0.03 1.60 2.90 | 0.65 | 0.01 |
| Se39 | 3.91 | −1.98 −1.98 2.73 | 0.12 | 0.00 |
| Se43 | 3.92 | 2.02 −1.98 2.71 | 0.10 | 0.00 |
| Zn35 | 4.25 | −3.86 −0.92 1.53 | 0.11 | 0.00 |
| Zn25 | 4.29 | 3.91 −0.92 1.51 | 0.11 | 0.00 |

These pairs are much closer than any of their kind in the perfect crystal: Se–Cl at 2.75 Å.

VASP's levels round the last filled one were these, in eV.

```
 spin component 1
 k-point     1 :       0.2300    0.2700    0.5000
  band No.  band energies     occupation
    231       0.9845      1.00000
    232       1.0641      1.00000
    233       1.2359      1.00000
    234       1.3940      1.00000
    235       1.4379      1.00000
    236       1.6043      1.00000
    237       4.1041      0.00000
    238       4.2100      0.00000
    239       4.2682      0.00000
    240       4.4278      0.00000
    241       4.4952      0.00000
    242       4.5616      0.00000
 spin component 2
 k-point     1 :       0.2300    0.2700    0.5000
  band No.  band energies     occupation
    230       0.8876      1.00000
    231       0.9945      1.00000
    232       1.1031      1.00000
    233       1.3204      1.00000
    234       1.4390      1.00000
    235       1.6318      1.00000
    236       2.6235      0.00000
    237       4.1323      0.00000
    238       4.2221      0.00000
    239       4.2905      0.00000
    240       4.4421      0.00000
    241       4.4983      0.00000
```

The mean potential at the atoms differs from the perfect cell's so that −0.126 eV is added to each, and the perfect cell's highest filled level, 1.482 eV, is taken away. The shares are from VASP's projections on the atoms.

| Spin | Band | Level (eV) | Filling | Atoms spanned | Largest shares |
|---|---|---|---|---|---|
| up | 236 | 0.00 | 1.00 | 20.4 | Se49 9%, Se41 7%, Se53 7% |
| up | 237 | 2.50 | 0.00 | 12.3 | Sb54 13%, Sb55 13%, Se45 12% |
| down | 235 | 0.02 | 1.00 | 20.2 | Se49 9%, Se38 8%, Se53 7% |
| down | 236 | 1.02 | 0.00 | 2.6 | Se38 57%, Cl17 25% |

E_defect − E_perfect = −656.2543 − (−650.7006) = −5.554 eV.

With the second sampling of k the same atoms gave this.

```
   1 F= -.65599614E+03 E0= -.65599614E+03  d E =-.745796E-20  mag=     1.0000
```

There the difference is −655.9961 − (−650.4129) = −5.583 eV. The error bar is √(0.030² + 0.003²), which is rounded to 0.03 eV.

Against the pure elements, with E_F = 0, E_f = −5.554 − (−5.949) = 0.40 ± 0.03 eV. It becomes 0.40 − (−1.04) = 1.44 eV when Cl-rich and 0.40 − (−1.28) = 1.68 eV when Cl-poor.

##### Charge −1

VASP printed this energy after each step of the relaxation, in eV, and then these last iterations.

```
   1 F= -.65415208E+03 E0= -.65415208E+03  d E =-.110151E-13
   1 F= -.65421902E+03 E0= -.65421902E+03  d E =-.654219E+03
   2 F= -.65428106E+03 E0= -.65428106E+03  d E =-.654281E+03
   3 F= -.65428712E+03 E0= -.65428712E+03  d E =-.654287E+03
   4 F= -.65429615E+03 E0= -.65429615E+03  d E =-.654296E+03
   5 F= -.65429854E+03 E0= -.65429854E+03  d E =-.654299E+03
   6 F= -.65430067E+03 E0= -.65430067E+03  d E =-.654301E+03
   1 F= -.65430120E+03 E0= -.65430120E+03  d E =-.333509E-20

       N       E                     dE             d eps       ncg     rms          rms(c)
...
DAV:   4    -0.654301210501E+03   -0.27203E-02   -0.92708E-02   568   0.759E-01    0.553E-01
DAV:   5    -0.654301798813E+03   -0.58831E-03   -0.10383E-02   600   0.455E-01    0.424E-01
DAV:   6    -0.654301376678E+03    0.42213E-03   -0.12024E-03   632   0.300E-01    0.253E-01
DAV:   7    -0.654301115269E+03    0.26141E-03   -0.18781E-03   608   0.271E-01    0.824E-02
DAV:   8    -0.654301213304E+03   -0.98036E-04   -0.14465E-03   504   0.126E-01    0.102E-01
DAV:   9    -0.654301199192E+03    0.14112E-04   -0.18323E-04   280   0.624E-02
   1 F= -.65430120E+03 E0= -.65430120E+03  d E =-.333509E-20

  free  energy   TOTEN  =      -654.30119919 eV
  energy  without entropy=     -654.30119919  energy(sigma->0) =     -654.30119919
```

At this charge every ion could keep its nominal one. It started from PET-MAD's structure, slightly shaken. In 8 steps F fell by 0.15 eV, E0 ended at −654.3012 eV, and the largest force ended at 0.023 eV/Å. Its electrons are even in number, and this run had no unpaired spins. The relaxation and the second sampling of k took 5 min of wall time on 16 CPU cores.

Its atoms are S 1 to 4, Cl 5 to 17, Zn 18 to 37, Se 38 to 53 and Sb 54 to 57. These are the relaxed atoms nearest to the defect, and any others that moved far.

| Atom | From the defect (Å) | Offset x, y, z (Å) | Moved (Å) |
|---|---|---|---|
| Cl17 (the defect's) | 0.00 | 0.00 0.00 0.00 |  |
| Zn20 | 2.28 | 0.25 −0.87 2.10 | 0.58 |
| Zn19 | 2.59 | −1.42 −1.37 −1.68 | 0.29 |
| Cl6 | 3.08 | −1.83 0.95 −2.28 | 0.23 |
| Sb56 | 3.09 | −1.59 2.32 1.28 | 0.26 |
| Cl9 | 3.24 | 2.23 0.83 −2.20 | 0.16 |
| Zn24 | 3.26 | 2.17 −1.54 −1.88 | 0.22 |
| Se38 | 3.27 | 0.36 −3.01 −1.23 | 1.13 |
| Se41 | 3.33 | 0.31 1.43 2.99 | 0.64 |
| Sb57 | 3.40 | 2.17 2.29 1.26 | 0.26 |
| Se39 | 3.89 | −1.67 −2.16 2.77 | 0.08 |
| Se43 | 4.06 | 2.23 −2.12 2.65 | 0.14 |
| Zn35 | 4.08 | −3.58 −1.06 1.65 | 0.14 |
| Se50 | 4.09 | −3.52 −2.00 −0.60 | 0.09 |

VASP's levels round the last filled one were these, in eV.

```
 k-point     1 :       0.2300    0.2700    0.5000
  band No.  band energies     occupation
    231       1.0385      2.00000
    232       1.2220      2.00000
    233       1.3698      2.00000
    234       1.5187      2.00000
    235       1.5875      2.00000
    236       1.8187      2.00000
    237       4.2633      0.00000
    238       4.3630      0.00000
    239       4.4107      0.00000
    240       4.4659      0.00000
    241       4.5622      0.00000
    242       4.6153      0.00000
```

The mean potential at the atoms differs from the perfect cell's so that −0.139 eV is added to each, and the perfect cell's highest filled level, 1.482 eV, is taken away. The shares are from VASP's projections on the atoms.

| Band | Level (eV) | Filling | Atoms spanned | Largest shares |
|---|---|---|---|---|
| 236 | 0.20 | 1.00 | 14.7 | Se38 14%, Se53 13%, Sb55 8% |
| 237 | 2.64 | 0.00 | 10.5 | Sb54 21%, Sb57 13%, Se45 12% |

VASP's potentials at the atoms were these, in eV.

```
       1 -92.5230       2 -92.5248       3 -92.6109       4 -92.4888       5 -97.1276
       6 -96.5263       7 -97.0384       8 -97.1361       9 -96.7258      10 -97.0737
      11 -97.1060      12 -96.7979      13 -97.0818      14 -97.1334      15 -96.7989
      16 -97.0501      17 -96.4183      18 -42.7918      19 -42.1908      20 -42.1209
      21 -42.5277      22 -42.5352      23 -42.7425      24 -42.2330      25 -42.1020
      26 -42.5947      27 -42.5843      28 -42.7602      29 -42.2991      30 -42.1013
      31 -42.5833      32 -42.6237      33 -42.7587      34 -42.2985      35 -42.0530
      36 -42.5865      37 -42.5542      38 -59.4367      39 -59.9624      40 -60.1799
      41 -60.3385      42 -59.7993      43 -59.9763      44 -60.2479      45 -60.3237
      46 -59.7392      47 -59.7867      48 -60.3298      49 -60.3219      50 -59.7778
      51 -59.8776      52 -60.3422      53 -60.1408      54 -96.1763      55 -96.1465
      56 -96.0488      57 -96.1374
```

The point-charge model gives +0.178 eV for the images. Beyond 5.04 Å the 35 far atoms' potentials differ from the model's by −0.184 V, with a scatter of 0.057 V. So E_corr = 0.178 − (−1)(−0.184) = −0.006 eV.

E_defect − E_perfect = −654.3012 − (−650.7006) = −3.601 eV.

With the second sampling of k the same atoms gave this.

```
   1 F= -.65410265E+03 E0= -.65410265E+03  d E =-.137171E-13
```

There the difference is −654.1027 − (−650.4129) = −3.690 eV. The error bar is √(0.089² + 0.057² + 0.001²), which is rounded to 0.11 eV.

Against the pure elements, with E_F = 0, E_f = −3.601 + (−0.006) − (−5.949) + (−1)(1.203) = 1.14 ± 0.11 eV. It becomes 1.14 − (−1.04) = 2.18 eV when Cl-rich and 1.14 − (−1.28) = 2.42 eV when Cl-poor.

##### Its transition levels

Its lowest states cross where E_F = (0.40 − (−0.24))/1 = 0.63 eV, from +1 to 0 and E_F = (1.14 − (0.40))/1 = 0.74 eV, from 0 to −1.

#### The Cl-on-Se antisite, on site Se1

##### Charge +1

VASP printed this energy after each step of the relaxation, in eV, and then these last iterations.

```
   1 F= -.64500307E+03 E0= -.64500307E+03  d E =-.859590E-25
   1 F= -.64529340E+03 E0= -.64529340E+03  d E =-.645293E+03
   2 F= -.64529643E+03 E0= -.64529643E+03  d E =-.645296E+03
   3 F= -.64534953E+03 E0= -.64534953E+03  d E =-.645350E+03
   4 F= -.64534865E+03 E0= -.64534865E+03  d E =-.645349E+03
   5 F= -.64535626E+03 E0= -.64535626E+03  d E =-.645356E+03
   1 F= -.64535674E+03 E0= -.64535674E+03  d E =-.516326E-13

       N       E                     dE             d eps       ncg     rms          rms(c)
...
DAV:   3    -0.645355376969E+03    0.44651E-01   -0.17932E-01   512   0.103E+00    0.550E-01
DAV:   4    -0.645356881316E+03   -0.15043E-02   -0.73728E-02   592   0.799E-01    0.427E-01
DAV:   5    -0.645357192892E+03   -0.31158E-03   -0.78180E-03   576   0.393E-01    0.341E-01
DAV:   6    -0.645356886528E+03    0.30636E-03   -0.90539E-04   584   0.220E-01    0.193E-01
DAV:   7    -0.645356698673E+03    0.18785E-03   -0.11070E-03   512   0.180E-01    0.635E-02
DAV:   8    -0.645356742673E+03   -0.44000E-04   -0.81858E-04   496   0.968E-02
   1 F= -.64535674E+03 E0= -.64535674E+03  d E =-.516326E-13

  free  energy   TOTEN  =      -645.35674267 eV
  energy  without entropy=     -645.35674267  energy(sigma->0) =     -645.35674267
```

At this charge every ion could keep its nominal one. It started from the perfect crystal's positions, slightly shaken. In 7 steps F fell by 0.35 eV, E0 ended at −645.3567 eV, and the largest force ended at 0.033 eV/Å. Its electrons are even in number, and this run had no unpaired spins. The relaxation and the second sampling of k took 7 min of wall time on 16 CPU cores.

Its atoms are S 1 to 4, Cl 5 to 17, Zn 18 to 37, Se 38 to 52 and Sb 53 to 56. These are the relaxed atoms nearest to the defect, and any others that moved far.

| Atom | From the defect (Å) | Offset x, y, z (Å) | Moved (Å) |
|---|---|---|---|
| Cl8 (the defect's) | 0.00 | 0.00 0.00 0.00 | 0.34 |
| Zn19 | 2.46 | −2.06 0.41 −1.27 | 0.16 |
| Zn24 | 2.47 | 2.06 0.43 −1.28 | 0.18 |
| Zn20 | 2.54 | 0.00 0.52 2.48 | 0.14 |
| Cl10 | 3.60 | 1.89 2.71 −1.43 | 0.06 |
| Cl6 | 3.61 | −1.92 2.70 −1.43 | 0.05 |
| Sb54 | 3.62 | 1.92 −2.49 1.80 | 0.08 |
| Sb53 | 3.62 | −1.92 −2.49 1.80 | 0.08 |
| Se41 | 3.88 | 3.87 −0.35 0.05 | 0.04 |
| Se49 | 3.89 | −3.88 −0.35 0.05 | 0.04 |
| Se38 | 3.99 | −1.96 −0.51 3.44 | 0.02 |
| Se42 | 3.99 | 1.95 −0.51 3.45 | 0.01 |
| Se39 | 4.03 | −1.93 −0.51 −3.50 | 0.03 |
| Se43 | 4.03 | 1.93 −0.51 −3.50 | 0.03 |

VASP's levels round the last filled one were these, in eV.

```
 k-point     1 :       0.2300    0.2700    0.5000
  band No.  band energies     occupation
    227       0.6404      2.00000
    228       0.7027      2.00000
    229       0.7773      2.00000
    230       1.0542      2.00000
    231       1.1072      2.00000
    232       1.3097      2.00000
    233       3.7214      0.00000
    234       3.9239      0.00000
    235       4.0605      0.00000
    236       4.2056      0.00000
    237       4.2688      0.00000
    238       4.3586      0.00000
```

The mean potential at the atoms differs from the perfect cell's so that +0.009 eV is added to each, and the perfect cell's highest filled level, 1.482 eV, is taken away. The shares are from VASP's projections on the atoms.

| Band | Level (eV) | Filling | Atoms spanned | Largest shares |
|---|---|---|---|---|
| 232 | −0.16 | 1.00 | 18.6 | Se45 10%, Se40 8%, Se44 8% |
| 233 | 2.25 | 0.00 | 7.5 | Sb53 18%, Sb54 18%, Se44 18% |
| 234 | 2.45 | 0.00 | 12.1 | Sb55 16%, Sb56 16%, Se40 10% |

VASP's potentials at the atoms were these, in eV.

```
       1 -92.5390       2 -92.5296       3 -92.5071       4 -92.5315       5 -97.0089
       6 -97.1001       7 -96.9612       8 -97.7320       9 -97.0003      10 -97.1167
      11 -96.9411      12 -96.9878      13 -96.9242      14 -96.9175      15 -97.0040
      16 -96.9288      17 -96.9417      18 -42.6073      19 -42.7005      20 -42.6743
      21 -42.5973      22 -42.5501      23 -42.6038      24 -42.7035      25 -42.3540
      26 -42.5980      27 -42.5171      28 -42.6124      29 -42.3942      30 -42.2946
      31 -42.5833      32 -42.4788      33 -42.6083      34 -42.3955      35 -42.3562
      36 -42.5892      37 -42.5154      38 -60.3139      39 -60.4120      40 -60.7670
      41 -60.0629      42 -60.3169      43 -60.4210      44 -60.8237      45 -59.9941
      46 -60.1474      47 -60.3172      48 -60.7274      49 -60.0697      50 -60.1491
      51 -60.3127      52 -60.8317      53 -96.4910      54 -96.4910      55 -96.4571
      56 -96.4564
```

The point-charge model gives +0.178 eV for the images. Beyond 5.04 Å the 33 far atoms' potentials differ from the model's by +0.026 V, with a scatter of 0.066 V. So E_corr = 0.178 − (+1)(0.026) = +0.152 eV.

E_defect − E_perfect = −645.3567 − (−650.7006) = 5.344 eV.

With the second sampling of k the same atoms gave this.

```
   1 F= -.64509673E+03 E0= -.64509673E+03  d E =-.186258E-14
```

There the difference is −645.0967 − (−650.4129) = 5.316 eV. The error bar is √(0.028² + 0.066² + 0.001²), which is rounded to 0.07 eV.

Against the pure elements, with E_F = 0, E_f = 5.344 + (0.152) + (−14.157) − (−5.949) + (+1)(1.203) = −1.51 ± 0.07 eV. It becomes −1.51 + (0.04) − (−1.04) = −0.43 eV when Cl-rich and −1.51 + (−0.45) − (−1.28) = −0.67 eV when Cl-poor.

##### Charge 0

VASP printed this energy after each step of the relaxation, in eV, and then these last iterations.

```
   1 F= -.64147580E+03 E0= -.64147580E+03  d E =-.121637E-15  mag=     1.0000
   1 F= -.64205203E+03 E0= -.64205203E+03  d E =-.642052E+03  mag=     1.0000
   2 F= -.64210666E+03 E0= -.64210666E+03  d E =-.642107E+03  mag=     1.0000
   3 F= -.64220325E+03 E0= -.64220325E+03  d E =-.642203E+03  mag=     1.0000
   4 F= -.64220847E+03 E0= -.64220847E+03  d E =-.642208E+03  mag=     1.0000
   5 F= -.64223213E+03 E0= -.64223213E+03  d E =-.642232E+03  mag=     1.0000
   6 F= -.64223465E+03 E0= -.64223465E+03  d E =-.642235E+03  mag=     1.0000
   7 F= -.64223835E+03 E0= -.64223835E+03  d E =-.642238E+03  mag=     1.0000
   8 F= -.64223942E+03 E0= -.64223942E+03  d E =-.642239E+03  mag=     1.0000
   9 F= -.64224047E+03 E0= -.64224047E+03  d E =-.642240E+03  mag=     1.0000
   1 F= -.64224105E+03 E0= -.64224105E+03  d E =-.255010E-24  mag=     1.0000

       N       E                     dE             d eps       ncg     rms          rms(c)
...
DAV:   3    -0.642242117989E+03    0.21482E-01   -0.69715E-02  1048   0.681E-01    0.406E-01
DAV:   4    -0.642241409709E+03    0.70828E-03   -0.39583E-02  1472   0.693E-01    0.254E-01
DAV:   5    -0.642241723765E+03   -0.31406E-03   -0.78007E-03  1088   0.274E-01    0.277E-01
DAV:   6    -0.642241429681E+03    0.29408E-03   -0.53912E-04   912   0.189E-01    0.155E-01
DAV:   7    -0.642241100828E+03    0.32885E-03   -0.10116E-03  1040   0.230E-01    0.605E-02
DAV:   8    -0.642241054192E+03    0.46636E-04   -0.57045E-04   928   0.109E-01
   1 F= -.64224105E+03 E0= -.64224105E+03  d E =-.255010E-24  mag=     1.0000

  free  energy   TOTEN  =      -642.24105419 eV
  energy  without entropy=     -642.24105419  energy(sigma->0) =     -642.24105419
```

It has 1 electron more than the nominal charges would give. It started from PET-MAD's structure, with the bonds round one or two ions bent to hold the extra charge, slightly shaken. In 11 steps F fell by 0.77 eV, E0 ended at −642.2410 eV, and the largest force ended at 0.021 eV/Å. The cell's moment is 1.00 μB. The relaxation and the second sampling of k took 12 min of wall time on 16 CPU cores.

Its atoms are S 1 to 4, Cl 5 to 17, Zn 18 to 37, Se 38 to 52 and Sb 53 to 56. These are the relaxed atoms nearest to the defect, and any others that moved far or hold much spin, with the moments that VASP found in their spheres.

| Atom | From the defect (Å) | Offset x, y, z (Å) | Moved (Å) | Moment (μB) |
|---|---|---|---|---|
| Cl8 (the defect's) | 0.00 | 0.00 0.00 0.00 | 0.63 | 0.01 |
| Zn24 | 2.41 | 2.06 0.20 −1.23 | 0.20 | 0.00 |
| Zn19 | 2.41 | −2.06 0.20 −1.24 | 0.21 | 0.00 |
| Zn20 | 2.67 | 0.01 0.23 2.66 | 0.28 | 0.00 |
| Cl6 | 3.50 | −1.98 2.49 −1.44 | 0.11 | 0.00 |
| Cl10 | 3.50 | 1.98 2.49 −1.44 | 0.11 | 0.00 |
| Sb53 | 3.69 | −1.60 −2.81 1.77 | 0.35 | 0.11 |
| Sb54 | 3.70 | 1.61 −2.81 1.78 | 0.36 | 0.11 |
| Se41 | 3.90 | 3.84 −0.70 0.04 | 0.11 | 0.00 |
| Se49 | 3.91 | −3.84 −0.68 0.04 | 0.10 | 0.00 |
| Se39 | 4.04 | −1.92 −0.76 −3.47 | 0.05 | 0.00 |
| Se43 | 4.05 | 1.94 −0.75 −3.47 | 0.05 | 0.00 |
| Se38 | 4.07 | −1.94 −0.89 3.46 | 0.10 | 0.00 |
| Se42 | 4.07 | 1.95 −0.89 3.46 | 0.10 | 0.00 |
| Se52 | 5.59 | −3.92 2.41 3.17 | 0.10 | 0.13 |
| Se44 | 5.59 | 3.92 2.41 3.17 | 0.10 | 0.13 |

These pairs are much closer than any of their kind in the perfect crystal: Sb–Sb at 3.22 Å.

VASP's levels round the last filled one were these, in eV.

```
 spin component 1
 k-point     1 :       0.2300    0.2700    0.5000
  band No.  band energies     occupation
    228       0.8089      1.00000
    229       0.8829      1.00000
    230       0.9630      1.00000
    231       1.2261      1.00000
    232       1.4054      1.00000
    233       2.5653      1.00000
    234       4.0385      0.00000
    235       4.2230      0.00000
    236       4.3843      0.00000
    237       4.4528      0.00000
    238       4.5127      0.00000
    239       4.6000      0.00000
 spin component 2
 k-point     1 :       0.2300    0.2700    0.5000
  band No.  band energies     occupation
    227       0.7375      1.00000
    228       0.8517      1.00000
    229       0.9035      1.00000
    230       1.0092      1.00000
    231       1.2562      1.00000
    232       1.4368      1.00000
    233       3.2363      0.00000
    234       4.0795      0.00000
    235       4.2492      0.00000
    236       4.4293      0.00000
    237       4.5170      0.00000
    238       4.5661      0.00000
```

The mean potential at the atoms differs from the perfect cell's so that +0.004 eV is added to each, and the perfect cell's highest filled level, 1.482 eV, is taken away. The shares are from VASP's projections on the atoms.

| Spin | Band | Level (eV) | Filling | Atoms spanned | Largest shares |
|---|---|---|---|---|---|
| up | 233 | 1.09 | 1.00 | 6.5 | Se52 20%, Se44 20%, Sb54 19% |
| up | 234 | 2.56 | 0.00 | 12.2 | Sb56 13%, Sb55 13%, Se40 11% |
| down | 232 | −0.04 | 1.00 | 17.3 | Se52 10%, Se44 9%, Se45 9% |
| down | 233 | 1.76 | 0.00 | 6.2 | Sb53 20%, Sb54 20%, Se52 19% |

E_defect − E_perfect = −642.2410 − (−650.7006) = 8.460 eV.

With the second sampling of k the same atoms gave this.

```
   1 F= -.64202840E+03 E0= -.64202840E+03  d E =-.417917E-22  mag=     1.0000
```

There the difference is −642.0284 − (−650.4129) = 8.384 eV. The error bar is √(0.075² + 0.001²), which is rounded to 0.08 eV.

Against the pure elements, with E_F = 0, E_f = 8.460 + (−14.157) − (−5.949) = 0.25 ± 0.08 eV. It becomes 0.25 + (0.04) − (−1.04) = 1.33 eV when Cl-rich and 0.25 + (−0.45) − (−1.28) = 1.09 eV when Cl-poor.

##### Charge −1

VASP printed this energy after each step of the relaxation, in eV, and then these last iterations.

```
   1 F= -.63701211E+03 E0= -.63701206E+03  d E =-.102510E-03
   1 F= -.63810533E+03 E0= -.63810533E+03  d E =-.638105E+03
   2 F= -.63892939E+03 E0= -.63892939E+03  d E =-.638929E+03
   3 F= -.63917485E+03 E0= -.63917485E+03  d E =-.639175E+03
   4 F= -.63932046E+03 E0= -.63932046E+03  d E =-.639320E+03
   5 F= -.63937942E+03 E0= -.63937942E+03  d E =-.639379E+03
   6 F= -.63942815E+03 E0= -.63942815E+03  d E =-.639428E+03
   7 F= -.63945111E+03 E0= -.63945111E+03  d E =-.639451E+03
   8 F= -.63946403E+03 E0= -.63946403E+03  d E =-.639464E+03
   9 F= -.63947188E+03 E0= -.63947188E+03  d E =-.639472E+03
  10 F= -.63947752E+03 E0= -.63947752E+03  d E =-.639478E+03
  11 F= -.63948113E+03 E0= -.63948113E+03  d E =-.639481E+03
  12 F= -.63948471E+03 E0= -.63948471E+03  d E =-.639485E+03
  13 F= -.63948100E+03 E0= -.63948100E+03  d E =-.639481E+03
  14 F= -.63949109E+03 E0= -.63949109E+03  d E =-.639491E+03
  15 F= -.63949313E+03 E0= -.63949313E+03  d E =-.639493E+03
  16 F= -.63949639E+03 E0= -.63949639E+03  d E =-.639496E+03
  17 F= -.63949340E+03 E0= -.63949340E+03  d E =-.639493E+03
  18 F= -.63949810E+03 E0= -.63949810E+03  d E =-.639498E+03
   1 F= -.63949874E+03 E0= -.63949874E+03  d E =-.199564E-24

       N       E                     dE             d eps       ncg     rms          rms(c)
...
DAV:   4    -0.639498416825E+03   -0.70376E-02   -0.19499E-01   656   0.124E+00    0.784E-01
DAV:   5    -0.639499809327E+03   -0.13925E-02   -0.17506E-02   560   0.493E-01    0.632E-01
DAV:   6    -0.639499227726E+03    0.58160E-03   -0.19211E-03   624   0.334E-01    0.397E-01
DAV:   7    -0.639498785862E+03    0.44186E-03   -0.40869E-03   648   0.271E-01    0.136E-01
DAV:   8    -0.639498819865E+03   -0.34002E-04   -0.14605E-03   528   0.134E-01    0.156E-01
DAV:   9    -0.639498744956E+03    0.74909E-04   -0.32397E-04   352   0.689E-02
   1 F= -.63949874E+03 E0= -.63949874E+03  d E =-.199564E-24

  free  energy   TOTEN  =      -639.49874496 eV
  energy  without entropy=     -639.49874496  energy(sigma->0) =     -639.49874496
```

It has 2 electrons more than the nominal charges would give. It started from the perfect crystal's positions, slightly shaken. In 20 steps F fell by 2.49 eV, E0 ended at −639.4987 eV, and the largest force ended at 0.072 eV/Å. Its electrons are even in number, and this run had no unpaired spins. The relaxation and the second sampling of k took 9 min of wall time on 16 CPU cores.

Its atoms are S 1 to 4, Cl 5 to 17, Zn 18 to 37, Se 38 to 52 and Sb 53 to 56. These are the relaxed atoms nearest to the defect, and any others that moved far.

| Atom | From the defect (Å) | Offset x, y, z (Å) | Moved (Å) |
|---|---|---|---|
| Cl8 (the defect's) | 0.00 | 0.00 0.00 0.00 | 0.81 |
| Zn24 | 2.36 | 2.07 0.13 −1.13 | 0.28 |
| Zn19 | 2.36 | −2.06 0.13 −1.14 | 0.28 |
| Zn20 | 3.20 | 0.03 0.01 3.20 | 0.75 |
| Cl6 | 3.50 | −2.11 2.42 −1.38 | 0.26 |
| Cl10 | 3.50 | 2.11 2.42 −1.38 | 0.27 |
| Sb53 | 3.68 | −1.43 −2.91 1.73 | 0.53 |
| Sb54 | 3.72 | 1.49 −2.93 1.74 | 0.49 |
| Se49 | 3.91 | −3.83 −0.80 0.13 | 0.08 |
| Se41 | 3.91 | 3.83 −0.79 0.13 | 0.09 |
| Se43 | 3.99 | 1.95 −0.87 −3.38 | 0.10 |
| Se39 | 4.00 | −1.94 −0.87 −3.39 | 0.10 |
| Se40 | 4.24 | 0.02 2.34 3.53 | 0.26 |
| Se38 | 4.26 | −1.95 −1.20 3.59 | 0.24 |
| Sb55 | 4.29 | −2.03 3.18 2.05 | 0.37 |
| Sb56 | 4.32 | 2.08 3.19 2.05 | 0.38 |
| Se48 | 5.52 | 0.01 −4.39 3.34 | 0.34 |

These pairs are much closer than any of their kind in the perfect crystal: Sb–Sb at 2.93 Å.

VASP's levels round the last filled one were these, in eV.

```
 k-point     1 :       0.2300    0.2700    0.5000
  band No.  band energies     occupation
    228       1.0124      2.00000
    229       1.0669      2.00000
    230       1.1044      2.00000
    231       1.3439      2.00000
    232       1.5980      2.00000
    233       2.4138      2.00000
    234       4.2480      0.00000
    235       4.3160      0.00000
    236       4.4559      0.00000
    237       4.5225      0.00000
    238       4.6676      0.00000
    239       4.7736      0.00000
```

The mean potential at the atoms differs from the perfect cell's so that −0.003 eV is added to each, and the perfect cell's highest filled level, 1.482 eV, is taken away. The shares are from VASP's projections on the atoms.

| Band | Level (eV) | Filling | Atoms spanned | Largest shares |
|---|---|---|---|---|
| 232 | 0.11 | 1.00 | 13.1 | Se52 13%, Se44 11%, Se38 10% |
| 233 | 0.93 | 1.00 | 6.8 | Se52 21%, Se44 20%, Sb54 17% |
| 234 | 2.76 | 0.00 | 41 | Sb54 6%, Sb53 6%, Se42 3% |

VASP's potentials at the atoms were these, in eV.

```
       1 -92.8132       2 -92.7772       3 -92.7983       4 -92.7871       5 -97.2821
       6 -97.1119       7 -97.3402       8 -97.2945       9 -97.2807      10 -97.1108
      11 -97.2882      12 -97.2954      13 -97.0390      14 -97.2986      15 -97.3156
      16 -97.0430      17 -97.3010      18 -42.9536      19 -42.6742      20 -42.4302
      21 -42.8507      22 -42.8995      23 -42.9608      24 -42.6753      25 -41.9874
      26 -42.8487      27 -42.8578      28 -42.9716      29 -42.3875      30 -42.0647
      31 -42.8890      32 -42.8331      33 -42.9626      34 -42.3817      35 -41.9854
      36 -42.8898      37 -42.8656      38 -60.0047      39 -60.6718      40 -60.4914
      41 -59.8460      42 -60.0156      43 -60.6623      44 -59.5587      45 -59.7096
      46 -59.8633      47 -60.5218      48 -60.3140      49 -59.8254      50 -59.8791
      51 -60.5258      52 -59.5536      53 -95.5017      54 -95.5100      55 -95.9284
      56 -95.9381
```

The point-charge model gives +0.178 eV for the images. Beyond 5.04 Å the 33 far atoms' potentials differ from the model's by −0.055 V, with a scatter of 0.297 V. So E_corr = 0.178 − (−1)(−0.055) = +0.123 eV.

E_defect − E_perfect = −639.4987 − (−650.7006) = 11.202 eV.

With the second sampling of k the same atoms gave this.

```
   1 F= -.63932605E+03 E0= -.63932605E+03  d E =-.665914E-15
```

There the difference is −639.3261 − (−650.4129) = 11.087 eV. The error bar is √(0.115² + 0.297² + 0.002²), which is rounded to 0.32 eV.

Against the pure elements, with E_F = 0, E_f = 11.202 + (0.123) + (−14.157) − (−5.949) + (−1)(1.203) = 1.91 ± 0.32 eV. It becomes 1.91 + (0.04) − (−1.04) = 2.99 eV when Cl-rich and 1.91 + (−0.45) − (−1.28) = 2.75 eV when Cl-poor.

##### Its transition levels

Its lowest states cross where E_F = (1.91 − (−1.51))/2 = 1.71 eV, from +1 to −1.

#### The Cl-on-S antisite, on site S1

##### Charge +1, from the atoms of charge 0

VASP printed this energy after each step of the relaxation, in eV, and then these last iterations.

```
   1 F= -.65009899E+03 E0= -.65009899E+03  d E =-.218273E-25
   1 F= -.65069776E+03 E0= -.65069776E+03  d E =-.650698E+03
   2 F= -.65078138E+03 E0= -.65078138E+03  d E =-.650781E+03
   3 F= -.65084124E+03 E0= -.65084124E+03  d E =-.650841E+03
   4 F= -.65088775E+03 E0= -.65088775E+03  d E =-.650888E+03
   5 F= -.65092231E+03 E0= -.65092231E+03  d E =-.650922E+03
   6 F= -.65093269E+03 E0= -.65093269E+03  d E =-.650933E+03
   7 F= -.65094450E+03 E0= -.65094450E+03  d E =-.650945E+03
   8 F= -.65094899E+03 E0= -.65094899E+03  d E =-.650949E+03
   9 F= -.65095126E+03 E0= -.65095126E+03  d E =-.650951E+03
  10 F= -.65095281E+03 E0= -.65095281E+03  d E =-.650953E+03
   1 F= -.65095353E+03 E0= -.65095353E+03  d E =-.910806E-20

       N       E                     dE             d eps       ncg     rms          rms(c)
...
DAV:   3    -0.650951910796E+03    0.27669E-01   -0.10682E-01   492   0.902E-01    0.409E-01
DAV:   4    -0.650953256666E+03   -0.13459E-02   -0.41326E-02   616   0.772E-01    0.367E-01
DAV:   5    -0.650953673698E+03   -0.41703E-03   -0.46451E-03   568   0.331E-01    0.283E-01
DAV:   6    -0.650953545326E+03    0.12837E-03   -0.42982E-04   392   0.173E-01    0.143E-01
DAV:   7    -0.650953524459E+03    0.20867E-04   -0.12136E-03   456   0.103E-01    0.525E-02
DAV:   8    -0.650953533895E+03   -0.94360E-05   -0.28758E-04   296   0.810E-02
   1 F= -.65095353E+03 E0= -.65095353E+03  d E =-.910806E-20

  free  energy   TOTEN  =      -650.95353390 eV
  energy  without entropy=     -650.95353390  energy(sigma->0) =     -650.95353390
```

At this charge every ion could keep its nominal one. It started from an earlier relaxed structure of charge 0, whose atoms had ended in other places. In 12 steps F fell by 0.85 eV, E0 ended at −650.9535 eV, and the largest force ended at 0.020 eV/Å. Its electrons are even in number, and this run had no unpaired spins. The relaxation and the second sampling of k took 11 min of wall time on 16 CPU cores.

Its atoms are S 1 to 3, Cl 4 to 16, Zn 17 to 36, Se 37 to 52 and Sb 53 to 56. These are the relaxed atoms nearest to the defect, and any others that moved far.

| Atom | From the defect (Å) | Offset x, y, z (Å) | Moved (Å) |
|---|---|---|---|
| Cl4 (the defect's) | 0.00 | 0.00 0.00 0.00 | 0.09 |
| Zn21 | 2.43 | 0.00 −2.43 −0.06 | 0.14 |
| Zn20 | 2.45 | −2.07 0.82 1.02 | 0.14 |
| Zn25 | 2.46 | 2.09 0.82 1.01 | 0.15 |
| Cl5 | 3.65 | −1.90 0.22 −3.11 | 0.10 |
| Cl8 | 3.65 | 1.92 0.24 −3.09 | 0.10 |
| Cl9 | 3.67 | 1.93 0.01 3.12 | 0.04 |
| Cl6 | 3.68 | −1.95 0.00 3.13 | 0.04 |
| Zn17 | 3.81 | 0.01 1.47 −3.51 | 1.41 |
| Cl7 | 3.81 | 0.00 −3.08 −2.24 | 0.03 |
| Se39 | 3.88 | −1.97 −3.16 1.09 | 0.04 |
| Se43 | 3.88 | 1.98 −3.16 1.09 | 0.03 |
| Se47 | 3.90 | −1.93 3.23 1.02 | 0.05 |
| Se51 | 3.90 | 1.94 3.23 1.03 | 0.05 |

VASP's levels round the last filled one were these, in eV.

```
 k-point     1 :       0.2300    0.2700    0.5000
  band No.  band energies     occupation
    227       0.7171      2.00000
    228       0.8519      2.00000
    229       0.8809      2.00000
    230       1.1295      2.00000
    231       1.2611      2.00000
    232       1.4340      2.00000
    233       3.8188      0.00000
    234       4.0529      0.00000
    235       4.1487      0.00000
    236       4.2884      0.00000
    237       4.3260      0.00000
    238       4.3986      0.00000
```

The mean potential at the atoms differs from the perfect cell's so that +0.019 eV is added to each, and the perfect cell's highest filled level, 1.482 eV, is taken away. The shares are from VASP's projections on the atoms.

| Band | Level (eV) | Filling | Atoms spanned | Largest shares |
|---|---|---|---|---|
| 232 | −0.03 | 1.00 | 19.2 | Se48 10%, Se44 8%, Se52 8% |
| 233 | 2.36 | 0.00 | 9.9 | Sb55 18%, Sb56 18%, Se40 15% |

VASP's potentials at the atoms were these, in eV.

```
       1 -92.6515       2 -92.5880       3 -92.6433       4 -97.7756       5 -97.0839
       6 -97.0278       7 -97.0563       8 -97.0540       9 -97.0296      10 -97.0459
      11 -97.0583      12 -96.9490      13 -97.0772      14 -97.0387      15 -96.9449
      16 -97.0409      17 -42.8984      18 -42.4233      19 -42.3371      20 -42.8190
      21 -42.7267      22 -42.7018      23 -42.4279      24 -42.2598      25 -42.8245
      26 -42.6083      27 -42.6746      28 -42.3766      29 -42.2360      30 -42.6413
      31 -42.6830      32 -42.7038      33 -42.3731      34 -42.2590      35 -42.6391
      36 -42.6043      37 -59.9706      38 -60.1081      39 -60.4513      40 -60.9356
      41 -60.0107      42 -60.1073      43 -60.4478      44 -60.6213      45 -59.8945
      46 -60.1154      47 -60.4635      48 -60.6112      49 -60.0119      50 -60.1140
      51 -60.4624      52 -60.6272      53 -96.3390      54 -96.3387      55 -96.4683
      56 -96.4650
```

The point-charge model gives +0.178 eV for the images. Beyond 5.04 Å the 32 far atoms' potentials differ from the model's by +0.105 V, with a scatter of 0.126 V. So E_corr = 0.178 − (+1)(0.105) = +0.073 eV.

E_defect − E_perfect = −650.9535 − (−650.7006) = −0.253 eV.

With the second sampling of k the same atoms gave this.

```
   1 F= -.65067281E+03 E0= -.65067281E+03  d E =-.120931E-22
```

There the difference is −650.6728 − (−650.4129) = −0.260 eV. The error bar is √(0.007² + 0.126² + 0.001²), which is rounded to 0.13 eV.

Against the pure elements, with E_F = 0, E_f = −0.253 + (0.073) + (−7.876) − (−5.949) + (+1)(1.203) = −0.90 ± 0.13 eV. It becomes −0.90 + (−0.23) − (−1.04) = −0.09 eV when Cl-rich and −0.90 + (−0.71) − (−1.28) = −0.33 eV when Cl-poor.

##### Charge +1, another start

VASP printed this energy after each step of the relaxation, in eV, and then these last iterations.

```
   1 F= -.65006419E+03 E0= -.65006419E+03  d E =-.104730E-20
   1 F= -.65072076E+03 E0= -.65072076E+03  d E =-.650721E+03
   2 F= -.65078193E+03 E0= -.65078193E+03  d E =-.650782E+03
   3 F= -.65080430E+03 E0= -.65080430E+03  d E =-.650804E+03
   4 F= -.65080815E+03 E0= -.65080815E+03  d E =-.650808E+03
   5 F= -.65081098E+03 E0= -.65081098E+03  d E =-.650811E+03
   6 F= -.65081216E+03 E0= -.65081216E+03  d E =-.650812E+03
   1 F= -.65081304E+03 E0= -.65081304E+03  d E =-.470005E-14

       N       E                     dE             d eps       ncg     rms          rms(c)
...
DAV:   2    -0.650834609527E+03    0.38517E-01   -0.29549E-01   504   0.259E+00    0.105E+00
DAV:   3    -0.650812807082E+03    0.21802E-01   -0.77622E-02   528   0.896E-01    0.434E-01
DAV:   4    -0.650812737822E+03    0.69260E-04   -0.43368E-02   680   0.825E-01    0.296E-01
DAV:   5    -0.650813357686E+03   -0.61986E-03   -0.85293E-03   544   0.343E-01    0.280E-01
DAV:   6    -0.650813129246E+03    0.22844E-03   -0.65474E-04   480   0.190E-01    0.153E-01
DAV:   7    -0.650813040502E+03    0.88744E-04   -0.10418E-03   544   0.135E-01
   1 F= -.65081304E+03 E0= -.65081304E+03  d E =-.470005E-14

  free  energy   TOTEN  =      -650.81304050 eV
  energy  without entropy=     -650.81304050  energy(sigma->0) =     -650.81304050
```

At this charge every ion could keep its nominal one. It started from the perfect crystal's positions, slightly shaken. In 8 steps F fell by 0.75 eV, E0 ended at −650.8130 eV, and the largest force ended at 0.033 eV/Å. Its electrons are even in number, and this run had no unpaired spins. The relaxation and the second sampling of k took 5 min of wall time on 16 CPU cores.

Its atoms are S 1 to 3, Cl 4 to 16, Zn 17 to 36, Se 37 to 52 and Sb 53 to 56. These are the relaxed atoms nearest to the defect, and any others that moved far.

| Atom | From the defect (Å) | Offset x, y, z (Å) | Moved (Å) |
|---|---|---|---|
| Cl4 (the defect's) | 0.00 | 0.00 0.00 0.00 | 0.06 |
| Zn17 | 2.52 | 0.00 1.01 −2.31 | 0.27 |
| Zn25 | 2.57 | 2.16 0.80 1.15 | 0.24 |
| Zn20 | 2.58 | −2.15 0.82 1.17 | 0.25 |
| Zn21 | 2.60 | 0.01 −2.60 0.02 | 0.21 |
| Cl8 | 3.58 | 1.94 0.09 −3.00 | 0.10 |
| Cl5 | 3.58 | −1.94 0.07 −3.01 | 0.11 |
| Cl9 | 3.67 | 1.82 −0.05 3.19 | 0.13 |
| Cl6 | 3.70 | −1.84 −0.05 3.21 | 0.13 |
| Cl7 | 3.86 | −0.01 −3.19 −2.17 | 0.03 |
| Cl13 | 3.91 | −0.01 3.24 −2.19 | 0.07 |
| S3 | 3.92 | −3.92 −0.04 0.01 | 0.03 |
| Se47 | 3.92 | −1.95 3.20 1.17 | 0.06 |
| Se51 | 3.93 | 1.96 3.19 1.17 | 0.05 |

VASP's levels round the last filled one were these, in eV.

```
 k-point     1 :       0.2300    0.2700    0.5000
  band No.  band energies     occupation
    227       0.8211      2.00000
    228       0.9793      2.00000
    229       0.9922      2.00000
    230       1.2716      2.00000
    231       1.3769      2.00000
    232       1.5524      2.00000
    233       4.1593      0.00000
    234       4.1727      0.00000
    235       4.1851      0.00000
    236       4.3811      0.00000
    237       4.4172      0.00000
    238       4.5477      0.00000
```

The mean potential at the atoms differs from the perfect cell's so that +0.021 eV is added to each, and the perfect cell's highest filled level, 1.482 eV, is taken away. The shares are from VASP's projections on the atoms.

| Band | Level (eV) | Filling | Atoms spanned | Largest shares |
|---|---|---|---|---|
| 232 | 0.09 | 1.00 | 19.7 | Se48 8%, Se44 8%, Se52 7% |
| 233 | 2.70 | 0.00 | 16.6 | Se40 11%, Sb53 11%, Se48 10% |

VASP's potentials at the atoms were these, in eV.

```
       1 -92.7648       2 -92.6921       3 -92.7765       4 -98.1975       5 -97.3453
       6 -97.0878       7 -97.2323       8 -97.3279       9 -97.0735      10 -97.1317
      11 -97.1718      12 -96.9520      13 -97.3099      14 -97.1697      15 -96.9513
      16 -97.1694      17 -43.1267      18 -42.3570      19 -42.1265      20 -42.9737
      21 -42.9143      22 -42.8332      23 -42.3514      24 -42.1148      25 -42.9671
      26 -42.6943      27 -42.7989      28 -42.3077      29 -42.1023      30 -42.7139
      31 -42.7385      32 -42.8301      33 -42.3082      34 -42.1151      35 -42.7129
      36 -42.7019      37 -59.8497      38 -59.9601      39 -60.5309      40 -60.5437
      41 -59.8322      42 -59.9524      43 -60.5175      44 -60.5126      45 -59.7992
      46 -59.9571      47 -60.5178      48 -60.5105      49 -59.8324      50 -59.9587
      51 -60.5174      52 -60.5103      53 -96.2324      54 -96.2329      55 -96.2458
      56 -96.2482
```

The point-charge model gives +0.178 eV for the images. Beyond 5.04 Å the 32 far atoms' potentials differ from the model's by +0.027 V, with a scatter of 0.026 V. So E_corr = 0.178 − (+1)(0.027) = +0.150 eV.

E_defect − E_perfect = −650.8130 − (−650.7006) = −0.112 eV.

With the second sampling of k the same atoms gave this.

```
   1 F= -.65052817E+03 E0= -.65052817E+03  d E =-.890830E-17
```

There the difference is −650.5282 − (−650.4129) = −0.115 eV. The error bar is √(0.003² + 0.026² + 0.002²), which is rounded to 0.03 eV.

Against the pure elements, with E_F = 0, E_f = −0.112 + (0.150) + (−7.876) − (−5.949) + (+1)(1.203) = −0.69 ± 0.03 eV. It becomes −0.69 + (−0.23) − (−1.04) = 0.13 eV when Cl-rich and −0.69 + (−0.71) − (−1.28) = −0.12 eV when Cl-poor. The first start shown for this charge has a formation energy lower by 0.218 eV, and that one counts.

##### Charge 0

VASP printed this energy after each step of the relaxation, in eV, and then these last iterations.

```
   1 F= -.64646828E+03 E0= -.64646465E+03  d E =-.727002E-02  mag=     0.9982
   1 F= -.64661057E+03 E0= -.64661057E+03  d E =-.646611E+03  mag=     0.9999
   2 F= -.64700493E+03 E0= -.64700493E+03  d E =-.647005E+03  mag=     1.0001
   3 F= -.64713858E+03 E0= -.64713858E+03  d E =-.647139E+03  mag=     1.0000
   4 F= -.64722210E+03 E0= -.64722210E+03  d E =-.647222E+03  mag=     1.0001
   5 F= -.64725521E+03 E0= -.64725521E+03  d E =-.647255E+03  mag=     1.0000
   6 F= -.64727794E+03 E0= -.64727794E+03  d E =-.647278E+03  mag=     1.0000
   7 F= -.64728212E+03 E0= -.64728212E+03  d E =-.647282E+03  mag=     1.0000
   8 F= -.64729060E+03 E0= -.64729060E+03  d E =-.647291E+03  mag=     1.0000
   9 F= -.64729953E+03 E0= -.64729953E+03  d E =-.647300E+03  mag=     1.0000
  10 F= -.64733006E+03 E0= -.64733006E+03  d E =-.647330E+03  mag=     1.0000
  11 F= -.64735879E+03 E0= -.64735879E+03  d E =-.647359E+03  mag=     1.0000
  12 F= -.64742135E+03 E0= -.64742135E+03  d E =-.647421E+03  mag=     1.0001
  13 F= -.64751242E+03 E0= -.64751242E+03  d E =-.647512E+03  mag=     0.9999
  14 F= -.64735524E+03 E0= -.64735524E+03  d E =-.647355E+03  mag=     1.0001
  15 F= -.64758864E+03 E0= -.64758864E+03  d E =-.647589E+03  mag=     1.0000
  16 F= -.64761878E+03 E0= -.64761878E+03  d E =-.647619E+03  mag=     1.0000
  17 F= -.64764541E+03 E0= -.64764541E+03  d E =-.647645E+03  mag=     1.0000
  18 F= -.64765772E+03 E0= -.64765772E+03  d E =-.647658E+03  mag=     1.0000
  19 F= -.64766365E+03 E0= -.64766365E+03  d E =-.647664E+03  mag=     1.0000
  20 F= -.64766685E+03 E0= -.64766685E+03  d E =-.647667E+03  mag=     1.0000
   1 F= -.64766834E+03 E0= -.64766834E+03  d E =-.287194E-25  mag=     1.0000

       N       E                     dE             d eps       ncg     rms          rms(c)
...
DAV:   4    -0.647669500564E+03    0.15152E-02   -0.51555E-02  1416   0.796E-01    0.321E-01
DAV:   5    -0.647669607251E+03   -0.10669E-03   -0.10135E-02  1200   0.411E-01    0.307E-01
DAV:   6    -0.647669032544E+03    0.57471E-03   -0.10032E-03  1216   0.297E-01    0.152E-01
DAV:   7    -0.647668380472E+03    0.65207E-03   -0.10615E-03  1024   0.259E-01    0.542E-02
DAV:   8    -0.647668318489E+03    0.61983E-04   -0.15123E-03  1128   0.134E-01    0.917E-02
DAV:   9    -0.647668341291E+03   -0.22802E-04   -0.73131E-04   936   0.124E-01
   1 F= -.64766834E+03 E0= -.64766834E+03  d E =-.287194E-25  mag=     1.0000

  free  energy   TOTEN  =      -647.66834129 eV
  energy  without entropy=     -647.66834129  energy(sigma->0) =     -647.66834129
```

It has 1 electron more than the nominal charges would give. It started from PET-MAD's structure, with the bonds round one or two ions bent to hold the extra charge, slightly shaken. In 22 steps F fell by 1.20 eV, E0 ended at −647.6683 eV, and the largest force ended at 0.029 eV/Å. The cell's moment is 1.00 μB. The relaxation and the second sampling of k took 32 min of wall time on 16 CPU cores.

Its atoms are S 1 to 3, Cl 4 to 16, Zn 17 to 36, Se 37 to 52 and Sb 53 to 56. These are the relaxed atoms nearest to the defect, and any others that moved far or hold much spin, with the moments that VASP found in their spheres.

| Atom | From the defect (Å) | Offset x, y, z (Å) | Moved (Å) | Moment (μB) |
|---|---|---|---|---|
| Cl4 (the defect's) | 0.00 | 0.00 0.00 0.00 | 0.06 | 0.00 |
| Zn21 | 2.42 | −0.01 −2.42 −0.03 | 0.03 | 0.00 |
| Zn25 | 2.46 | 2.06 0.83 1.05 | 0.18 | 0.00 |
| Zn20 | 2.46 | −2.07 0.86 1.03 | 0.20 | 0.00 |
| Cl8 | 3.52 | 1.88 0.14 −2.97 | 0.17 | 0.00 |
| Cl5 | 3.54 | −1.97 0.10 −2.94 | 0.19 | 0.01 |
| Cl6 | 3.58 | −1.77 0.07 3.11 | 0.25 | 0.00 |
| Cl9 | 3.67 | 1.91 −0.02 3.13 | 0.07 | 0.00 |
| Zn17 | 3.77 | −0.08 1.32 −3.53 | 1.48 | 0.01 |
| Cl7 | 3.81 | −0.01 −3.10 −2.22 | 0.11 | 0.00 |
| Se43 | 3.87 | 1.96 −3.14 1.13 | 0.11 | 0.00 |
| Se39 | 3.89 | −1.98 −3.16 1.12 | 0.09 | 0.00 |
| S1 | 3.91 | 3.91 0.04 −0.07 | 0.11 | 0.00 |
| Se51 | 3.91 | 1.92 3.24 1.06 | 0.13 | 0.00 |
| Se49 | 6.61 | −3.94 −2.67 4.59 | 0.41 | 0.06 |
| Sb56 | 6.82 | 2.44 1.20 6.25 | 0.51 | 0.20 |

VASP's levels round the last filled one were these, in eV.

```
 spin component 1
 k-point     1 :       0.2300    0.2700    0.5000
  band No.  band energies     occupation
    228       0.9375      1.00000
    229       0.9640      1.00000
    230       1.1044      1.00000
    231       1.2258      1.00000
    232       1.4169      1.00000
    233       2.5673      1.00000
    234       4.0918      0.00000
    235       4.2108      0.00000
    236       4.2746      0.00000
    237       4.3815      0.00000
    238       4.4743      0.00000
    239       4.5682      0.00000
 spin component 2
 k-point     1 :       0.2300    0.2700    0.5000
  band No.  band energies     occupation
    227       0.8455      1.00000
    228       0.9490      1.00000
    229       0.9876      1.00000
    230       1.1689      1.00000
    231       1.2759      1.00000
    232       1.4496      1.00000
    233       3.2598      0.00000
    234       4.1304      0.00000
    235       4.2387      0.00000
    236       4.3165      0.00000
    237       4.4426      0.00000
    238       4.5326      0.00000
```

The mean potential at the atoms differs from the perfect cell's so that +0.003 eV is added to each, and the perfect cell's highest filled level, 1.482 eV, is taken away. The shares are from VASP's projections on the atoms.

| Spin | Band | Level (eV) | Filling | Atoms spanned | Largest shares |
|---|---|---|---|---|---|
| up | 233 | 1.09 | 1.00 | 7.1 | Sb56 28%, Se48 13%, Se40 12% |
| up | 234 | 2.61 | 0.00 | 15.2 | Sb54 14%, Sb55 11%, Sb53 11% |
| down | 232 | −0.03 | 1.00 | 17.8 | Se49 9%, Se48 8%, Se52 8% |
| down | 233 | 1.78 | 0.00 | 6.9 | Sb56 28%, Se48 15%, Sb53 15% |

E_defect − E_perfect = −647.6683 − (−650.7006) = 3.032 eV.

With the second sampling of k the same atoms gave this.

```
   1 F= -.64741770E+03 E0= -.64741770E+03  d E =-.149970E-11  mag=     1.0000
```

There the difference is −647.4177 − (−650.4129) = 2.995 eV. The error bar is √(0.037² + 0.001²), which is rounded to 0.04 eV.

Against the pure elements, with E_F = 0, E_f = 3.032 + (−7.876) − (−5.949) = 1.11 ± 0.04 eV. It becomes 1.11 + (−0.23) − (−1.04) = 1.92 eV when Cl-rich and 1.11 + (−0.71) − (−1.28) = 1.68 eV when Cl-poor.

Another start, from the atoms of charge +1, ended at nearly the same energy, in 46 min of wall time on 16 CPU cores.

```
1 F= -.64766647E+03 E0= -.64766647E+03  d E =-.121288E-11  mag=     1.0000
```

##### Charge −1

VASP printed this energy after each step of the relaxation, in eV, and then these last iterations.

```
   1 F= -.64205120E+03 E0= -.64205120E+03  d E =-.516936E-06
   1 F= -.64243654E+03 E0= -.64243654E+03  d E =-.642437E+03
   2 F= -.64250989E+03 E0= -.64250989E+03  d E =-.642510E+03
   3 F= -.64255238E+03 E0= -.64255238E+03  d E =-.642552E+03
   4 F= -.64259994E+03 E0= -.64259994E+03  d E =-.642600E+03
   5 F= -.64281610E+03 E0= -.64281610E+03  d E =-.642816E+03
   6 F= -.64276611E+03 E0= -.64276611E+03  d E =-.642766E+03
   7 F= -.64298402E+03 E0= -.64298402E+03  d E =-.642984E+03
   8 F= -.64328984E+03 E0= -.64328984E+03  d E =-.643290E+03
   9 F= -.64350249E+03 E0= -.64350249E+03  d E =-.643502E+03
  10 F= -.64386418E+03 E0= -.64386418E+03  d E =-.643864E+03
  11 F= -.64407848E+03 E0= -.64407848E+03  d E =-.644078E+03
  12 F= -.64418155E+03 E0= -.64418155E+03  d E =-.644182E+03
  13 F= -.64423198E+03 E0= -.64423198E+03  d E =-.644232E+03
  14 F= -.64426626E+03 E0= -.64426626E+03  d E =-.644266E+03
  15 F= -.64429050E+03 E0= -.64429050E+03  d E =-.644290E+03
  16 F= -.64432503E+03 E0= -.64432503E+03  d E =-.644325E+03
  17 F= -.64437688E+03 E0= -.64437688E+03  d E =-.644377E+03
  18 F= -.64442927E+03 E0= -.64442927E+03  d E =-.644429E+03
  19 F= -.64448433E+03 E0= -.64448433E+03  d E =-.644484E+03
  20 F= -.64452093E+03 E0= -.64452093E+03  d E =-.644521E+03
  21 F= -.64453409E+03 E0= -.64453409E+03  d E =-.644534E+03
  22 F= -.64454643E+03 E0= -.64454643E+03  d E =-.644546E+03
  23 F= -.64455379E+03 E0= -.64455379E+03  d E =-.644554E+03
  24 F= -.64455709E+03 E0= -.64455709E+03  d E =-.644557E+03
  25 F= -.64455928E+03 E0= -.64455928E+03  d E =-.644559E+03
   1 F= -.64456070E+03 E0= -.64456070E+03  d E =-.606506E-18

       N       E                     dE             d eps       ncg     rms          rms(c)
...
DAV:   3    -0.644561045205E+03    0.56557E-01   -0.20287E-01   528   0.121E+00    0.708E-01
DAV:   4    -0.644560490650E+03    0.55456E-03   -0.10272E-01   688   0.111E+00    0.433E-01
DAV:   5    -0.644561557233E+03   -0.10666E-02   -0.18334E-02   536   0.485E-01    0.436E-01
DAV:   6    -0.644561045021E+03    0.51221E-03   -0.15935E-03   624   0.270E-01    0.239E-01
DAV:   7    -0.644560683939E+03    0.36108E-03   -0.16366E-03   592   0.167E-01    0.795E-02
DAV:   8    -0.644560696710E+03   -0.12770E-04   -0.81532E-04   496   0.130E-01
   1 F= -.64456070E+03 E0= -.64456070E+03  d E =-.606506E-18

  free  energy   TOTEN  =      -644.56069671 eV
  energy  without entropy=     -644.56069671  energy(sigma->0) =     -644.56069671
```

It has 2 electrons more than the nominal charges would give. It started from the perfect crystal's positions, slightly shaken. In 27 steps F fell by 2.51 eV, E0 ended at −644.5607 eV, and the largest force ended at 0.029 eV/Å. Its electrons are even in number, and this run had no unpaired spins. The relaxation and the second sampling of k took 25 min of wall time on 16 CPU cores.

Its atoms are S 1 to 3, Cl 4 to 16, Zn 17 to 36, Se 37 to 52 and Sb 53 to 56. These are the relaxed atoms nearest to the defect, and any others that moved far.

| Atom | From the defect (Å) | Offset x, y, z (Å) | Moved (Å) |
|---|---|---|---|
| Cl4 (the defect's) | 0.00 | 0.00 0.00 0.00 | 0.13 |
| Zn21 | 2.42 | 0.02 −2.42 −0.05 | 0.05 |
| Zn25 | 2.48 | 2.10 0.82 1.02 | 0.24 |
| Zn20 | 2.48 | −2.10 0.84 1.02 | 0.26 |
| Cl8 | 3.48 | 1.91 0.05 −2.91 | 0.23 |
| Cl5 | 3.48 | −1.91 0.06 −2.92 | 0.22 |
| Cl9 | 3.59 | 1.84 −0.01 3.08 | 0.18 |
| Cl6 | 3.62 | −1.90 −0.02 3.08 | 0.15 |
| Zn17 | 3.69 | 0.01 1.28 −3.47 | 1.42 |
| Se39 | 3.86 | −1.97 −3.14 1.08 | 0.19 |
| Cl7 | 3.87 | 0.00 −3.16 −2.23 | 0.13 |
| Se43 | 3.88 | 1.98 −3.15 1.10 | 0.18 |
| Se51 | 3.92 | 1.95 3.24 1.04 | 0.19 |
| S3 | 3.92 | −3.92 0.03 −0.12 | 0.19 |
| Zn28 | 5.80 | −2.03 4.23 3.40 | 0.33 |
| Se40 | 5.82 | 0.00 0.53 −5.80 | 0.40 |
| Se45 | 5.91 | −0.02 3.77 4.56 | 0.54 |
| Cl12 | 6.41 | 5.61 0.14 3.09 | 0.38 |
| Cl15 | 6.44 | −5.65 0.10 3.09 | 0.32 |
| Sb55 | 6.46 | −1.41 1.11 6.21 | 0.56 |
| Sb56 | 6.51 | 1.48 1.07 6.25 | 0.50 |
| Zn19 | 6.95 | 0.02 −1.77 −6.72 | 0.37 |
| Sb54 | 8.73 | −5.73 0.86 6.53 | 0.35 |
| Sb53 | 8.76 | 5.76 0.85 6.55 | 0.36 |

These pairs are much closer than any of their kind in the perfect crystal: Sb–Sb at 2.89 Å.

VASP's levels round the last filled one were these, in eV.

```
 k-point     1 :       0.2300    0.2700    0.5000
  band No.  band energies     occupation
    228       1.0303      2.00000
    229       1.1601      2.00000
    230       1.2707      2.00000
    231       1.4373      2.00000
    232       1.5872      2.00000
    233       2.5404      2.00000
    234       4.1081      0.00000
    235       4.1789      0.00000
    236       4.2984      0.00000
    237       4.4298      0.00000
    238       4.6983      0.00000
    239       4.7215      0.00000
```

The mean potential at the atoms differs from the perfect cell's so that −0.005 eV is added to each, and the perfect cell's highest filled level, 1.482 eV, is taken away. The shares are from VASP's projections on the atoms.

| Band | Level (eV) | Filling | Atoms spanned | Largest shares |
|---|---|---|---|---|
| 233 | 1.05 | 1.00 | 7.4 | Se44 19%, Sb55 18%, Sb56 18% |
| 234 | 2.62 | 0.00 | 13.9 | Zn17 15%, Sb55 14%, Sb56 10% |

VASP's potentials at the atoms were these, in eV.

```
       1 -92.8373       2 -92.8713       3 -92.8345       4 -97.9728       5 -97.2590
       6 -97.1054       7 -97.4355       8 -97.2666       9 -97.1273      10 -97.3957
      11 -97.2939      12 -97.0267      13 -97.3390      14 -97.2944      15 -96.9954
      16 -97.3615      17 -43.1187      18 -42.3725      19 -42.2394      20 -43.0754
      21 -43.0387      22 -42.9927      23 -42.3705      24 -41.9354      25 -43.0777
      26 -42.9142      27 -42.9904      28 -42.3463      29 -42.0533      30 -42.8825
      31 -43.0038      32 -42.9926      33 -42.3416      34 -41.9325      35 -42.8676
      36 -42.9112      37 -59.7377      38 -59.9012      39 -60.6266      40 -60.6267
      41 -59.7023      42 -59.8990      43 -60.6317      44 -59.5371      45 -59.5774
      46 -59.8859      47 -60.6809      48 -60.3275      49 -59.6948      50 -59.8980
      51 -60.6703      52 -59.5296      53 -95.8977      54 -95.8915      55 -95.5723
      56 -95.5754
```

The point-charge model gives +0.178 eV for the images. Beyond 5.04 Å the 32 far atoms' potentials differ from the model's by −0.277 V, with a scatter of 0.420 V. So E_corr = 0.178 − (−1)(−0.277) = −0.099 eV.

E_defect − E_perfect = −644.5607 − (−650.7006) = 6.140 eV.

With the second sampling of k the same atoms gave this.

```
   1 F= -.64435678E+03 E0= -.64435678E+03  d E =-.815175E-28
```

There the difference is −644.3568 − (−650.4129) = 6.056 eV. The error bar is √(0.084² + 0.420² + 0.001²), which is rounded to 0.43 eV.

Against the pure elements, with E_F = 0, E_f = 6.140 + (−0.099) + (−7.876) − (−5.949) + (−1)(1.203) = 2.91 ± 0.43 eV. It becomes 2.91 + (−0.23) − (−1.04) = 3.72 eV when Cl-rich and 2.91 + (−0.71) − (−1.28) = 3.48 eV when Cl-poor.

##### Its transition levels

Its lowest states cross where E_F = (2.91 − (−0.90))/2 = 1.91 eV, from +1 to −1.

### Self-trapping

A carrier can trap itself in the perfect crystal, if the ions' relaxation pays for its confinement. To test that, it's added to the perfect supercell and started on one ion of the kind that makes up its band's edge, which needn't be the best site.

#### An added hole

VASP printed this energy after each step of the relaxation, in eV, and then these last iterations.

```
   1 F= -.65199565E+03 E0= -.65199565E+03  d E =-.545102E-07  mag=     1.0000
   1 F= -.65210898E+03 E0= -.65210898E+03  d E =-.652109E+03  mag=     1.0000
   2 F= -.65214998E+03 E0= -.65214998E+03  d E =-.652150E+03  mag=     1.0000
   3 F= -.65216673E+03 E0= -.65216673E+03  d E =-.652167E+03  mag=     1.0000
   4 F= -.65217199E+03 E0= -.65217199E+03  d E =-.652172E+03  mag=     1.0000
   5 F= -.65217319E+03 E0= -.65217319E+03  d E =-.652173E+03  mag=     1.0000
   6 F= -.65217433E+03 E0= -.65217433E+03  d E =-.652174E+03  mag=     1.0000
   1 F= -.65217470E+03 E0= -.65217470E+03  d E =-.807582E-07  mag=     1.0000

       N       E                     dE             d eps       ncg     rms          rms(c)
...
DAV:   3    -0.652175765110E+03    0.16013E-01   -0.71895E-02  1016   0.717E-01    0.357E-01
DAV:   4    -0.652175274346E+03    0.49076E-03   -0.25839E-02  1408   0.732E-01    0.247E-01
DAV:   5    -0.652175273364E+03    0.98175E-06   -0.51472E-03  1136   0.257E-01    0.200E-01
DAV:   6    -0.652175005799E+03    0.26757E-03   -0.35617E-04   720   0.177E-01    0.106E-01
DAV:   7    -0.652174735310E+03    0.27049E-03   -0.73274E-04   984   0.215E-01    0.441E-02
DAV:   8    -0.652174704090E+03    0.31220E-04   -0.59966E-04   896   0.116E-01
   1 F= -.65217470E+03 E0= -.65217470E+03  d E =-.807582E-07  mag=     1.0000

  free  energy   TOTEN  =      -652.17470409 eV
  energy  without entropy=     -652.17470401  energy(sigma->0) =     -652.17470405
```

It started from the perfect crystal's positions, with the bonds round one or two ions bent to hold the extra charge, slightly shaken. In 8 steps F fell by 0.18 eV, E0 ended at −652.1747 eV, and the largest force ended at 0.025 eV/Å. The cell's moment is 1.00 μB. The relaxation and the second sampling of k took 14 min of wall time on 16 CPU cores.

Its atoms are S 1 to 4, Cl 5 to 16, Zn 17 to 36, Se 37 to 52 and Sb 53 to 56. None ended more than 0.10 Å from its place in the perfect crystal.

VASP's levels round the last filled one were these, in eV.

```
 spin component 1
 k-point     1 :       0.2300    0.2700    0.5000
  band No.  band energies     occupation
    227       0.6566      1.00000
    228       0.7187      1.00000
    229       0.7962      1.00000
    230       1.0364      1.00000
    231       1.2135      1.00000
    232       1.3450      1.00000
    233       4.0183      0.00000
    234       4.0469      0.00000
    235       4.1076      0.00000
    236       4.2600      0.00000
    237       4.2632      0.00000
    238       4.3846      0.00000
 spin component 2
 k-point     1 :       0.2300    0.2700    0.5000
  band No.  band energies     occupation
    226       0.5876      1.00000
    227       0.6847      1.00000
    228       0.7907      1.00000
    229       0.8209      1.00000
    230       1.0817      1.00000
    231       1.3218      1.00000
    232       1.4827      0.00000
    233       4.0508      0.00000
    234       4.0993      0.00000
    235       4.1455      0.00000
    236       4.2884      0.00000
    237       4.2918      0.00000
```

The mean potential at the atoms differs from the perfect cell's so that +0.025 eV is added to each, and the perfect cell's highest filled level, 1.482 eV, is taken away. The shares are from VASP's projections on the atoms.

| Spin | Band | Level (eV) | Filling | Atoms spanned | Largest shares |
|---|---|---|---|---|---|
| up | 232 | −0.11 | 1.00 | 20.2 | Se40 8%, Se44 8%, Se52 8% |
| up | 233 | 2.56 | 0.00 | 14.5 | Sb54 11%, Sb53 11%, Sb56 11% |
| down | 231 | −0.14 | 1.00 | 17.9 | Se40 8%, Se44 8%, Se52 8% |
| down | 232 | 0.03 | 0.00 | 19.5 | Se40 8%, Se44 8%, Se52 8% |

The orbital that holds the hole, or part of it, spans 19.5 atoms and lies near the valence band's edge, so the hole has gone to the band. It didn't trap itself from this one start, though another start might find a trapped state.

#### An added electron

VASP printed this energy after each step of the relaxation, in eV, and then these last iterations.

```
   1 F= -.64644284E+03 E0= -.64644284E+03  d E =-.228478E-05  mag=     1.0000
   1 F= -.64675790E+03 E0= -.64675790E+03  d E =-.646758E+03  mag=     1.0012
   2 F= -.64699781E+03 E0= -.64699781E+03  d E =-.646998E+03  mag=     1.0001
   3 F= -.64710923E+03 E0= -.64710923E+03  d E =-.647109E+03  mag=     1.0005
   4 F= -.64718064E+03 E0= -.64718064E+03  d E =-.647181E+03  mag=     1.0000
   5 F= -.64720196E+03 E0= -.64720196E+03  d E =-.647202E+03  mag=     1.0002
   6 F= -.64721837E+03 E0= -.64721837E+03  d E =-.647218E+03  mag=     0.9995
   7 F= -.64722387E+03 E0= -.64722387E+03  d E =-.647224E+03  mag=     1.0000
   8 F= -.64722803E+03 E0= -.64722803E+03  d E =-.647228E+03  mag=     1.0000
   9 F= -.64722919E+03 E0= -.64722919E+03  d E =-.647229E+03  mag=     1.0001
  10 F= -.64723061E+03 E0= -.64723061E+03  d E =-.647231E+03  mag=     0.9999
  11 F= -.64723109E+03 E0= -.64723109E+03  d E =-.647231E+03  mag=     1.0002
   1 F= -.64723151E+03 E0= -.64723151E+03  d E =-.141397E-20  mag=     1.0000

       N       E                     dE             d eps       ncg     rms          rms(c)
DAV:   1    -0.647257324985E+03   -0.64726E+03   -0.15653E+00  1008   0.289E+00    0.228E+00
DAV:   2    -0.647239819133E+03    0.17506E-01   -0.97357E-02  1016   0.130E+00    0.679E-01
DAV:   3    -0.647231162484E+03    0.86566E-02   -0.29031E-02  1040   0.486E-01    0.225E-01
DAV:   4    -0.647231414576E+03   -0.25209E-03   -0.14030E-02  1392   0.414E-01    0.191E-01
DAV:   5    -0.647231547234E+03   -0.13266E-03   -0.17834E-03  1064   0.180E-01    0.164E-01
DAV:   6    -0.647231506879E+03    0.40356E-04   -0.15505E-04   544   0.882E-02
   1 F= -.64723151E+03 E0= -.64723151E+03  d E =-.141397E-20  mag=     1.0000

  free  energy   TOTEN  =      -647.23150688 eV
  energy  without entropy=     -647.23150688  energy(sigma->0) =     -647.23150688
```

It started from the perfect crystal's positions, with the bonds round one or two ions bent to hold the extra charge, slightly shaken. In 13 steps F fell by 0.79 eV, E0 ended at −647.2315 eV, and the largest force ended at 0.017 eV/Å. The cell's moment is 1.00 μB. The relaxation and the second sampling of k took 10 min of wall time on 16 CPU cores.

Its atoms are S 1 to 4, Cl 5 to 16, Zn 17 to 36, Se 37 to 52 and Sb 53 to 56. These are the relaxed atoms nearest to the carrier, which is placed at the centre of the change in the moments, and any others that moved far or hold much spin, with the moments that VASP found in their spheres.

| Atom | From the carrier (Å) | Offset x, y, z (Å) | Moved (Å) | Moment (μB) |
|---|---|---|---|---|
| Se44 | 1.36 | −0.06 −0.83 1.07 | 0.41 | 0.03 |
| Sb53 | 1.71 | 1.53 0.45 −0.60 | 0.41 | 0.12 |
| Sb56 | 1.81 | −1.65 0.45 −0.60 | 0.39 | 0.12 |
| Zn24 | 3.04 | −0.06 −3.04 0.04 | 0.23 | 0.00 |
| Se38 | 3.20 | 1.85 2.40 1.04 | 0.16 | 0.00 |
| Se50 | 3.27 | −1.96 2.40 1.03 | 0.16 | 0.00 |
| Zn34 | 3.52 | −0.05 3.52 −0.03 | 0.05 | 0.00 |
| Se49 | 3.84 | −0.04 3.00 −2.41 | 0.29 | 0.04 |
| Se48 | 4.00 | 3.85 −0.72 0.79 | 0.19 | 0.11 |
| Se40 | 4.10 | −3.96 −0.73 0.78 | 0.19 | 0.11 |
| Se41 | 4.33 | −0.05 −3.65 −2.32 | 0.02 | 0.00 |
| Cl12 | 4.33 | 1.91 −0.64 −3.84 | 0.03 | 0.00 |
| Cl9 | 4.39 | −2.01 −0.64 −3.84 | 0.02 | 0.00 |
| Cl11 | 4.42 | 1.92 −1.40 3.73 | 0.10 | 0.00 |

These pairs are much closer than any of their kind in the perfect crystal: Sb–Sb at 3.18 Å.

VASP's levels round the last filled one were these, in eV.

```
 spin component 1
 k-point     1 :       0.2300    0.2700    0.5000
  band No.  band energies     occupation
    228       0.9754      1.00000
    229       1.0051      1.00000
    230       1.2064      1.00000
    231       1.3255      1.00000
    232       1.5036      1.00000
    233       2.7609      1.00000
    234       4.1589      0.00000
    235       4.2867      0.00000
    236       4.3923      0.00000
    237       4.5054      0.00000
    238       4.5471      0.00000
    239       4.6801      0.00000
 spin component 2
 k-point     1 :       0.2300    0.2700    0.5000
  band No.  band energies     occupation
    227       0.8953      1.00000
    228       0.9875      1.00000
    229       1.0309      1.00000
    230       1.2799      1.00000
    231       1.3747      1.00000
    232       1.5331      1.00000
    233       3.4090      0.00000
    234       4.1996      0.00000
    235       4.3173      0.00000
    236       4.4253      0.00000
    237       4.5637      0.00000
    238       4.5966      0.00000
```

The mean potential at the atoms differs from the perfect cell's so that −0.010 eV is added to each, and the perfect cell's highest filled level, 1.482 eV, is taken away. The shares are from VASP's projections on the atoms.

| Spin | Band | Level (eV) | Filling | Atoms spanned | Largest shares |
|---|---|---|---|---|---|
| up | 233 | 1.27 | 1.00 | 7.5 | Sb53 18%, Sb56 18%, Se48 17% |
| up | 234 | 2.67 | 0.00 | 12.4 | Sb54 13%, Sb53 12%, Sb56 11% |
| down | 232 | 0.04 | 1.00 | 18.4 | Se40 8%, Se46 8%, Se48 8% |
| down | 233 | 1.92 | 0.00 | 7 | Sb53 20%, Sb56 20%, Se48 16% |

VASP's potentials at the atoms were these, in eV.

```
       1 -92.7270       2 -92.7499       3 -92.7351       4 -92.7820       5 -97.2873
       6 -96.9680       7 -97.2590       8 -97.2907       9 -96.9728      10 -97.2537
      11 -97.2881      12 -96.9818      13 -97.2408      14 -97.2931      15 -96.9679
      16 -97.2586      17 -42.9285      18 -42.3151      19 -42.0891      20 -42.7817
      21 -42.7788      22 -42.9649      23 -42.3435      24 -42.2110      25 -42.7975
      26 -42.7728      27 -42.9352      28 -42.3436      29 -42.0837      30 -42.8005
      31 -42.7768      32 -42.9456      33 -42.3177      34 -42.1380      35 -42.7833
      36 -42.7910      37 -59.7668      38 -59.9727      39 -60.4954      40 -60.0992
      41 -59.7780      42 -59.9818      43 -60.4841      44 -60.4981      45 -59.7700
      46 -59.9800      47 -60.4770      48 -60.0934      49 -59.6078      50 -59.9580
      51 -60.4944      52 -60.4984      53 -95.9517      54 -96.1570      55 -96.1505
      56 -95.9522
```

The point-charge model gives +0.178 eV for the images. Beyond 5.04 Å the 33 far atoms' potentials differ from the model's by −0.035 V, with a scatter of 0.071 V. So E_corr = 0.178 − (−1)(−0.035) = +0.142 eV.

E_defect − E_perfect = −647.2315 − (−650.7006) = 3.469 eV.

With the second sampling of k the same atoms gave this.

```
   1 F= -.64698745E+03 E0= -.64698745E+03  d E =-.843009E-13  mag=     1.0000
```

There the difference is −646.9874 − (−650.4129) = 3.425 eV. The error bar is √(0.044² + 0.071² + 0.000²), which is rounded to 0.09 eV.

Against a free electron at the band's edge its energy is 3.469 + 0.142 + (−1)(3.581) = +0.03 ± 0.09 eV, or +0.18 eV with the edge of r²SCAN+rVV10. A negative value means that it traps itself.

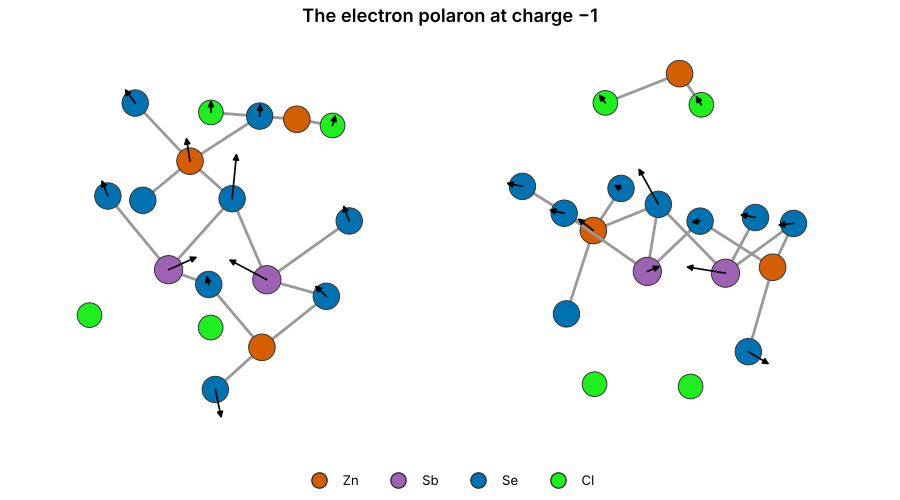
The relaxed atoms within 4.8 Å of the electron polaron at charge −1, in two views. An arrow starts at an atom's new place and shows the move that brought it there, 3 times enlarged, where that is over 0.1 Å.

### All the formation energies

| Defect | Charge | Cl-rich (eV) | Cl-poor (eV) | Error bar (eV) |
|---|---|---|---|---|
| Zn vacancy | −1 | 2.06 | 2.54 | 0.13 |
| Zn vacancy | −2 | 3.02 | 3.50 | 0.45 |
| Zn interstitial | +2 | 0.18 | −0.30 | 0.39 |
| Zn interstitial | +1 | 1.36 | 0.88 | 0.06 |
| Zn interstitial | 0 | 2.55 | 2.07 | 0.12 |
| Zn-on-Sb antisite | −1 | 1.79 | 2.03 | 0.10 |
| Sb vacancy | +1 | 0.89 | 1.62 | 0.14 |
| Sb vacancy | 0 | 2.02 | 2.74 | 0.11 |
| Sb vacancy | −1 | 2.72 | 3.45 | 0.15 |
| Sb vacancy | −2 | 4.09 | 4.82 | 0.22 |
| Sb vacancy | −3 | 6.40 | 7.13 | 0.38 |
| Sb interstitial | +3 | 0.76 | 0.03 | 0.94 |
| Sb interstitial | +2 | 0.90 | 0.17 | 0.40 |
| Sb interstitial | +1 | 1.66 | 0.94 | 0.14 |
| Sb-on-Zn antisite | +1 | −0.27 | −0.51 | 0.06 |
| Sb-on-Zn antisite | 0 | 1.44 | 1.20 | 0.04 |
| Sb-on-Zn antisite | −1 | 3.45 | 3.21 | 0.15 |
| Sb-on-Se antisite | +1 | 2.16 | 0.95 | 0.23 |
| Sb-on-Se antisite | 0 | 2.55 | 1.34 | 0.16 |
| Sb-on-Se antisite | −1 | 3.60 | 2.39 | 0.13 |
| Sb-on-Se antisite | −2 | 6.30 | 5.09 | 0.38 |
| Sb-on-Se antisite | −3 | 8.76 | 7.55 | 0.89 |
| Sb-on-S antisite | 0 | 3.74 | 2.53 | 0.02 |
| Sb-on-S antisite | −1 | 4.40 | 3.18 | 0.04 |
| Sb-on-S antisite | −2 | 6.77 | 5.56 | 0.51 |
| Sb-on-S antisite | −3 | 8.47 | 7.26 | 1.56 |
| Se vacancy | +2 | 0.75 | 0.27 | 0.56 |
| Se vacancy | +1 | 1.47 | 0.98 | 0.13 |
| Se vacancy | 0 | 2.26 | 1.77 | 0.09 |
| Se interstitial | 0 | 0.64 | 1.12 | 0.02 |
| Se interstitial | −1 | 2.47 | 2.95 | 0.17 |
| Se interstitial | −2 | 4.10 | 4.59 | 0.45 |
| Se-on-Sb antisite | +1 | 0.17 | 1.38 | 0.08 |
| Se-on-Sb antisite | 0 | 1.01 | 2.22 | 0.06 |
| Se-on-Sb antisite | −1 | 2.22 | 3.44 | 0.10 |
| Se-on-S antisite | 0 | 0.01 | 0.01 | 0.01 |
| Se-on-Cl antisite | 0 | 0.85 | 1.10 | 0.02 |
| Se-on-Cl antisite | −1 | 1.68 | 1.92 | 0.06 |
| S vacancy | +2 | 1.27 | 0.78 | 0.29 |
| S vacancy | +1 | 3.20 | 2.72 | 0.05 |
| S vacancy | 0 | 3.45 | 2.96 | 0.06 |
| S interstitial | 0 | 0.75 | 1.24 | 0.03 |
| S interstitial | −1 | 2.58 | 3.07 | 0.16 |
| S interstitial | −2 | 4.12 | 4.60 | 0.44 |
| S-on-Sb antisite | +1 | 0.85 | 2.06 | 0.10 |
| S-on-Sb antisite | 0 | 1.48 | 2.69 | 0.05 |
| S-on-Sb antisite | −1 | 2.58 | 3.79 | 0.10 |
| S-on-Se antisite | 0 | 0.04 | 0.04 | 0.01 |
| S-on-Cl antisite | 0 | 1.19 | 1.43 | 0.02 |
| S-on-Cl antisite | −1 | 1.84 | 2.08 | 0.07 |
| Cl vacancy | +1 | 0.64 | 0.40 | 0.06 |
| Cl vacancy | 0 | 2.59 | 2.35 | 0.01 |
| Cl vacancy | −1 | 3.62 | 3.38 | 0.10 |
| Cl interstitial | +1 | 0.80 | 1.05 | 0.03 |
| Cl interstitial | 0 | 1.44 | 1.68 | 0.03 |
| Cl interstitial | −1 | 2.18 | 2.42 | 0.11 |
| Cl-on-Se antisite | +1 | −0.43 | −0.67 | 0.07 |
| Cl-on-Se antisite | 0 | 1.33 | 1.09 | 0.08 |
| Cl-on-Se antisite | −1 | 2.99 | 2.75 | 0.32 |
| Cl-on-S antisite | +1 | −0.09 | −0.33 | 0.13 |
| Cl-on-S antisite | 0 | 1.92 | 1.68 | 0.04 |
| Cl-on-S antisite | −1 | 3.72 | 3.48 | 0.43 |

These are for a Fermi level at the valence band's top, and each grows by its charge times the Fermi level.

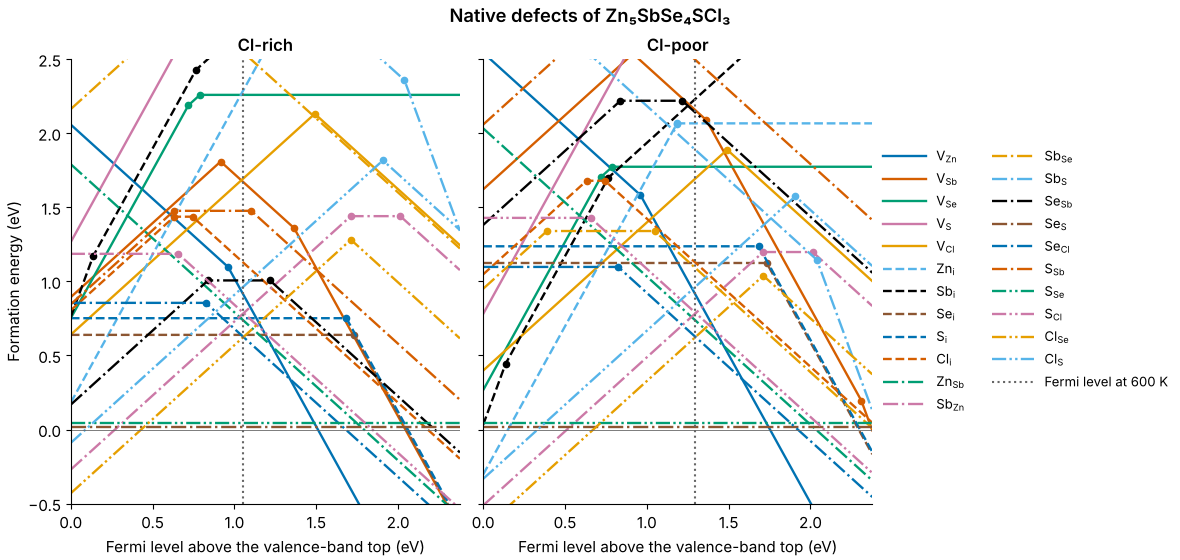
Each defect's formation energy against the Fermi level, in the lowest of the charge states that gave an energy, under Cl-rich and Cl-poor conditions. A line's slope is the charge, and a dot is a transition level. Vacancies (V) are solid, interstitials (i) dashed and antisites dash-dotted. The dotted line is the Fermi level at which the undoped crystal is neutral at 600 K. Lines above 2.5 eV or below −0.5 eV are cut off.

| Defect | Transition levels (eV above the valence band's top) |
|---|---|
| Zn vacancy | (−1/−2) at 0.96 ± 0.48 |
| Zn interstitial | (+2/+1) at 1.18 ± 0.39; (+1/0) at 1.19 ± 0.10 |
| Zn-on-Sb antisite | −1 throughout, of the charges tried |
| Sb vacancy | (+1/−1) at 0.92 ± 0.10; (−1/−2) at 1.36 ± 0.22; (−2/−3) at 2.31 ± 0.40 |
| Sb interstitial | (+3/+2) at 0.14 ± 1.02; (+2/+1) at 0.77 ± 0.41 |
| Sb-on-Zn antisite | (+1/0) at 1.71 ± 0.06; (0/−1) at 2.01 ± 0.17 |
| Sb-on-Se antisite | (+1/0) at 0.39 ± 0.09; (0/−1) at 1.05 ± 0.14 |
| Sb-on-S antisite | (0/−1) at 0.65 ± 0.04; (−1/−3) at 2.04 ± 0.78 |
| Se vacancy | (+2/+1) at 0.72 ± 0.57; (+1/0) at 0.79 ± 0.14 |
| Se interstitial | (0/−2) at 1.73 ± 0.22 |
| Se-on-Sb antisite | (+1/0) at 0.84 ± 0.06; (0/−1) at 1.22 ± 0.07 |
| Se-on-S antisite | 0 throughout, of the charges tried |
| Se-on-Cl antisite | (0/−1) at 0.82 ± 0.07 |
| S vacancy | (+2/0) at 1.09 ± 0.15 |
| S interstitial | (0/−2) at 1.68 ± 0.22 |
| S-on-Sb antisite | (+1/0) at 0.63 ± 0.08; (0/−1) at 1.10 ± 0.07 |
| S-on-Se antisite | 0 throughout, of the charges tried |
| S-on-Cl antisite | (0/−1) at 0.66 ± 0.07 |
| Cl vacancy | (+1/−1) at 1.49 ± 0.06 |
| Cl interstitial | (+1/0) at 0.63 ± 0.04; (0/−1) at 0.74 ± 0.08 |
| Cl-on-Se antisite | (+1/−1) at 1.71 ± 0.16 |
| Cl-on-S antisite | (+1/−1) at 1.91 ± 0.22 |

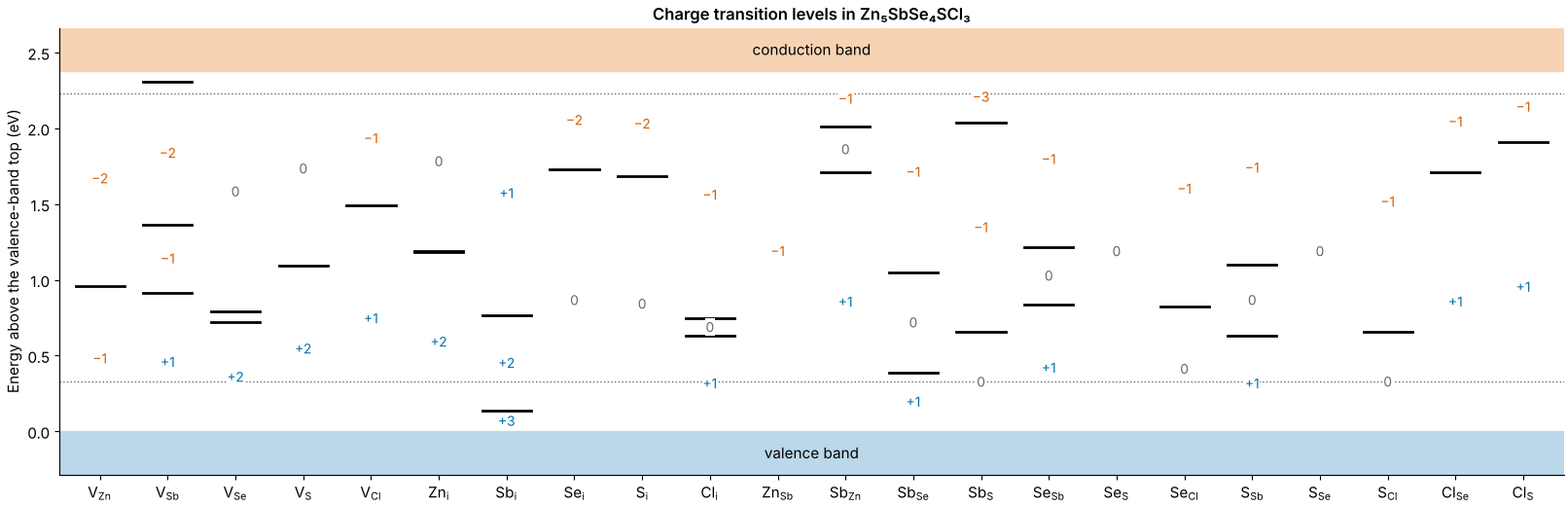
Each defect's transition levels in the gap, as black bars, with the charge that it takes for a Fermi level between them. Only some charges were tried, so a level can be missing, most of all for a dear defect. A defect without a bar keeps one of those charges across the gap, and a range too narrow for a label has none. No error bars are drawn, though for 1 of these levels they exceed 1 eV. The band edges are HSE06's, and the dotted lines are those of r²SCAN+rVV10.

### Disorder that keeps the composition

A set of defects that changes neither the composition nor the charge has an energy that depends on no chemical potential or band edge. Its members are far apart, and take the cheapest of their calculated charges that cancel, one for each kind. Where a charge gave no energy, that can force unlikely ones, and the sum is only an upper bound. In its error bar their changes with k add with their signs.

| Set | Defects | Their E_f against the pure elements (eV) | Sum (eV) | For each defect (eV) |
|---|---|---|---|---|
| Se–S exchange | Se-on-S antisite at 0, S-on-Se antisite at 0 | (0.28) + (−0.22) | 0.06 ± 0.01 | 0.03 |
| Se–Cl exchange | Se-on-Cl antisite at −1, Cl-on-Se antisite at +1 | (2.76) + (−1.51) | 1.25 ± 0.10 | 0.62 |
| Zn–Sb exchange | Zn-on-Sb antisite at −1, Sb-on-Zn antisite at +1 | (0.87) + (0.65) | 1.52 ± 0.10 | 0.76 |
| S–Cl exchange | S-on-Cl antisite at −1, Cl-on-S antisite at +1 | (2.66) + (−0.90) | 1.75 ± 0.15 | 0.88 |
| Cl Frenkel pair | Cl vacancy at +1, Cl interstitial at −1 | (1.68) + (1.14) | 2.82 ± 0.11 | 1.41 |
| Se Frenkel pair | Se vacancy at 0, Se interstitial at 0 | (2.22) + (0.68) | 2.90 ± 0.07 | 1.45 |
| Zn Frenkel pair | Zn vacancy at −2, Zn interstitial at +2 | (4.63) + (−1.43) | 3.20 ± 0.60 | 1.60 |
| Schottky set | 3 × Cl vacancy at +1, S vacancy at +2, Sb vacancy at 0, 4 × Se vacancy at 0, 5 × Zn vacancy at −1 | 3 × (1.68) + (1.49) + (2.71) + 4 × (2.22) + 5 × (3.67), with 14 atoms returned to the crystal at −0.853 each | 24.53 ± 1.02 | 1.75 |
| Sb–Se exchange | Sb-on-Se antisite at 0, Se-on-Sb antisite at 0 | (1.83) + (1.73) | 3.56 ± 0.10 | 1.78 |
| S Frenkel pair | S vacancy at 0, S interstitial at 0 | (3.68) + (0.52) | 4.20 ± 0.08 | 2.10 |
| Sb Frenkel pair | Sb vacancy at −1, Sb interstitial at +1 | (3.41) + (0.97) | 4.39 ± 0.16 | 2.19 |
| Sb–S exchange | Sb-on-S antisite at 0, S-on-Sb antisite at 0 | (3.28) + (1.94) | 5.22 ± 0.03 | 2.61 |

### A larger supercell

The error bars leave out the supercell's size, so the leading defects were relaxed again in 84 atoms, a cell with edges of 12.77, 13.34 and 13.81 Å. Only the directions in which it grew are tested. Each started from the smaller cell's displacements, with the k-point (0.188, −0.147, 0.292).

The perfect supercell's runs took 10 min of wall time on 16 CPU cores. VASP's last iterations for it, and its energy in eV, were these.

```
       N       E                     dE             d eps       ncg     rms          rms(c)
DAV:   1    -0.975858458350E+03   -0.97586E+03   -0.23473E+00   720   0.280E+00    0.296E+00
DAV:   2    -0.975823473165E+03    0.34985E-01   -0.15185E-01   736   0.128E+00    0.797E-01
DAV:   3    -0.975809826895E+03    0.13646E-01   -0.60345E-02   784   0.517E-01    0.243E-01
DAV:   4    -0.975810467710E+03   -0.64082E-03   -0.16334E-02   944   0.364E-01    0.266E-01
DAV:   5    -0.975810599748E+03   -0.13204E-03   -0.14971E-03   760   0.158E-01
   1 F= -.97581060E+03 E0= -.97581060E+03  d E =-.708940E-20

  free  energy   TOTEN  =      -975.81059975 eV
  energy  without entropy=     -975.81059975  energy(sigma->0) =     -975.81059975
```

It printed this electrostatic potential at each atom, as an electron's energy in eV. Its atoms are S 1 to 6, Cl 7 to 24, Zn 25 to 54, Se 55 to 78 and Sb 79 to 84.

```
       1 -92.6252       2 -92.6254       3 -92.6219       4 -92.6220       5 -92.6259
       6 -92.6260       7 -97.1310       8 -96.9845       9 -97.0609      10 -97.1310
      11 -96.9846      12 -97.0607      13 -97.1336      14 -96.9803      15 -97.0650
      16 -97.1337      17 -96.9802      18 -97.0650      19 -97.1253      20 -96.9816
      21 -97.0695      22 -97.1254      23 -96.9815      24 -97.0693      25 -42.7618
      26 -42.4053      27 -42.2520      28 -42.6806      29 -42.6279      30 -42.7617
      31 -42.4050      32 -42.2519      33 -42.6806      34 -42.6278      35 -42.7539
      36 -42.4006      37 -42.2534      38 -42.6757      39 -42.6231      40 -42.7538
      41 -42.4007      42 -42.2533      43 -42.6757      44 -42.6231      45 -42.7651
      46 -42.4048      47 -42.2554      48 -42.6777      49 -42.6334      50 -42.7650
      51 -42.4045      52 -42.2553      53 -42.6777      54 -42.6332      55 -59.9358
      56 -60.0573      57 -60.3970      58 -60.6057      59 -59.9360      60 -60.0572
      61 -60.3972      62 -60.6057      63 -59.9262      64 -60.0632      65 -60.3961
      66 -60.6035      67 -59.9262      68 -60.0633      69 -60.3959      70 -60.6035
      71 -59.9401      72 -60.0629      73 -60.3983      74 -60.6121      75 -59.9404
      76 -60.0628      77 -60.3984      78 -60.6121      79 -96.3516      80 -96.3516
      81 -96.3442      82 -96.3441      83 -96.3446      84 -96.3447
```

#### The Se-on-S antisite at 0

VASP's energies, step by step, were these.

```
   1 F= -.98178665E+03 E0= -.98178665E+03  d E =-.249181E-18
   1 F= -.98180602E+03 E0= -.98180602E+03  d E =-.981806E+03
   2 F= -.98180575E+03 E0= -.98180575E+03  d E =-.981806E+03
   3 F= -.98181147E+03 E0= -.98181147E+03  d E =-.981811E+03
   4 F= -.98181184E+03 E0= -.98181184E+03  d E =-.981812E+03
   1 F= -.98181237E+03 E0= -.98181237E+03  d E =-.958428E-19

  free  energy   TOTEN  =      -981.81237124 eV
  energy  without entropy=     -981.81237124  energy(sigma->0) =     -981.81237124
```

The difference from the perfect cell is −981.8124 − (−975.8106) = −6.002 eV. So the formation energy changes by (−6.002) − (−6.001) = 0.00 eV. The relaxation took 6 min of wall time on 16 CPU cores.

#### The S-on-Se antisite at 0

VASP's energies, step by step, were these.

```
   1 F= -.96972717E+03 E0= -.96972717E+03  d E =-.626766E-27
   1 F= -.96975305E+03 E0= -.96975305E+03  d E =-.969753E+03
   2 F= -.96974885E+03 E0= -.96974885E+03  d E =-.969749E+03
   3 F= -.96976172E+03 E0= -.96976172E+03  d E =-.969762E+03
   4 F= -.96976186E+03 E0= -.96976186E+03  d E =-.969762E+03
   5 F= -.96976312E+03 E0= -.96976312E+03  d E =-.969763E+03
   1 F= -.96976354E+03 E0= -.96976354E+03  d E =-.422002E-21

  free  energy   TOTEN  =      -969.76354303 eV
  energy  without entropy=     -969.76354303  energy(sigma->0) =     -969.76354303
```

The difference from the perfect cell is −969.7635 − (−975.8106) = 6.047 eV. So the formation energy changes by (6.047) − (6.057) = −0.01 eV. The relaxation took 11 min of wall time on 16 CPU cores.

The tables and diagrams keep the smaller cell's energies, so that all the defects are treated alike.

### Equilibrium

A charge state's concentration is its sites per cm³ times exp(−E_f/kT), held below the number of sites, which a defect's charges share, and the Fermi level is where all charges cancel. Different defects don't compete for a site. Only the chosen site and its equivalents are counted. The entropy of vibrations and of spins is left out, as are clusters of defects. Free carriers follow Boltzmann's statistics in one parabolic valley, whose mass comes from the curvatures along x, y and z at the band's very edge. Those are taken from the calculation that relaxed the crystal. In a band this undercounts the states, and so the carriers, if there are several valleys, other bands near the edge, or a heavy direction between the axes. For holes the inverse masses along x, y and z are −1.344, 1.386 and 0.577, so the mass is (1² × 0.74 × 0.72 × 1.73)^(1/3) = 0.98, where the first factor is the edge's degeneracy. For electrons the inverse masses along x, y and z are 6.373, 2.194 and 0.882, so the mass is (1² × 0.16 × 0.46 × 1.13)^(1/3) = 0.43, where the first factor is the edge's degeneracy. A band then offers 2(2πmkT/h²)^(3/2) states, which at 600 K is 6.8×10¹⁹ cm⁻³ for holes and 2.0×10¹⁹ cm⁻³ for electrons. The temperatures are chosen to show the trend, and aren't a recipe for growth. The crystal may not survive the higher ones.

#### Cl-rich

|  | 450 K | 600 K | 750 K | 900 K | E_f at 600 K (eV) |
|---|---|---|---|---|---|
| Fermi level (eV) | 1.05 | 1.05 | 1.05 | 1.05 |  |
| Se-on-S antisite at 0 (cm⁻³) | 1.2×10²¹ | 1.3×10²¹ | 1.3×10²¹ | 1.3×10²¹ | 0.01 |
| S-on-Se antisite at 0 (cm⁻³) | 7.5×10²⁰ | 9.0×10²⁰ | 1.0×10²¹ | 1.1×10²¹ | 0.04 |
| Cl-on-Se antisite at +1 (cm⁻³) | 3.0×10¹⁴ | 1.7×10¹⁶ | 2.0×10¹⁷ | 1.0×10¹⁸ | 0.62 |
| Se-on-Cl antisite at −1 (cm⁻³) | 2.9×10¹⁴ | 1.6×10¹⁶ | 1.7×10¹⁷ | 8.3×10¹⁷ | 0.63 |
| Se interstitial at 0 (cm⁻³) | 2.0×10¹⁴ | 1.3×10¹⁶ | 1.5×10¹⁷ | 7.7×10¹⁷ | 0.64 |
| Zn-on-Sb antisite at −1 (cm⁻³) | 1.6×10¹³ | 1.8×10¹⁵ | 3.0×10¹⁶ | 2.0×10¹⁷ | 0.74 |
| S interstitial at 0 (cm⁻³) | 1.1×10¹³ | 1.4×10¹⁵ | 2.6×10¹⁶ | 1.8×10¹⁷ | 0.75 |
| Sb-on-Zn antisite at +1 (cm⁻³) | 4.9×10¹² | 7.9×10¹⁴ | 1.7×10¹⁶ | 1.3×10¹⁷ | 0.78 |
| S-on-Cl antisite at −1 (cm⁻³) | 4.4×10¹² | 6.8×10¹⁴ | 1.4×10¹⁶ | 1.0×10¹⁷ | 0.79 |
| Se-on-Cl antisite at 0 (cm⁻³) | 7.7×10¹¹ | 1.9×10¹⁴ | 5.2×10¹⁵ | 4.7×10¹⁶ | 0.85 |
| Zn vacancy at −2 (cm⁻³) | 1.8×10¹¹ | 6.0×10¹³ | 1.9×10¹⁵ | 1.9×10¹⁶ | 0.92 |
| Cl-on-S antisite at +1 (cm⁻³) | 4.7×10¹⁰ | 2.4×10¹³ | 1.0×10¹⁵ | 1.3×10¹⁶ | 0.96 |
| Zn vacancy at −1 (cm⁻³) | 1.6×10¹⁰ | 1.0×10¹³ | 4.9×10¹⁴ | 6.3×10¹⁵ | 1.01 |
| Se-on-Sb antisite at 0 (cm⁻³) | 1.6×10¹⁰ | 1.0×10¹³ | 5.0×10¹⁴ | 6.7×10¹⁵ | 1.01 |
| Free holes (cm⁻³) | 7.0×10⁷ | 9.9×10¹⁰ | 8.5×10¹² | 1.7×10¹⁴ |  |
| Free electrons (cm⁻³) | 2.0×10⁴ | 1.5×10⁸ | 3.4×10¹⁰ | 1.3×10¹² |  |
| Fermi level after cooling to 300 K (eV) | 0.98 | 0.94 | 0.92 | 0.91 |  |
| Free holes after cooling (cm⁻³) | 8.6×10² | 3.4×10³ | 7.4×10³ | 1.3×10⁴ |  |
| Free electrons after cooling (cm⁻³) | under 1 | under 1 | under 1 | under 1 |  |

The neutrality was solved again 300 times, with each formation energy drawn independently from its error bar. The middle 68% of those put the Fermi level at 600 K at 0.98 to 1.08 eV and the Se-on-S antisite at 0 at 1.1×10²¹ to 1.4×10²¹ cm⁻³, and after cooling gave 8.4×10² to 4.2×10⁴ free holes and under 1 free electrons per cm³.

When Cl-rich, the Se-on-S antisite at 0 fills 43% of the sites equivalent to its own at 600 K, which is beyond the dilute limit, so the figures only show that such disorder is easy.

#### Cl-poor

|  | 450 K | 600 K | 750 K | 900 K | E_f at 600 K (eV) |
|---|---|---|---|---|---|
| Fermi level (eV) | 1.30 | 1.29 | 1.29 | 1.29 |  |
| Se-on-S antisite at 0 (cm⁻³) | 1.2×10²¹ | 1.3×10²¹ | 1.3×10²¹ | 1.3×10²¹ | 0.01 |
| S-on-Se antisite at 0 (cm⁻³) | 7.5×10²⁰ | 9.0×10²⁰ | 1.0×10²¹ | 1.1×10²¹ | 0.04 |
| Cl-on-Se antisite at +1 (cm⁻³) | 3.0×10¹⁴ | 1.7×10¹⁶ | 2.0×10¹⁷ | 1.0×10¹⁸ | 0.62 |
| Se-on-Cl antisite at −1 (cm⁻³) | 2.9×10¹⁴ | 1.6×10¹⁶ | 1.7×10¹⁷ | 8.3×10¹⁷ | 0.63 |
| Zn-on-Sb antisite at −1 (cm⁻³) | 1.6×10¹³ | 1.8×10¹⁵ | 3.1×10¹⁶ | 2.0×10¹⁷ | 0.74 |
| Sb-on-Zn antisite at +1 (cm⁻³) | 4.8×10¹² | 7.8×10¹⁴ | 1.7×10¹⁶ | 1.3×10¹⁷ | 0.78 |
| S-on-Cl antisite at −1 (cm⁻³) | 4.3×10¹² | 6.7×10¹⁴ | 1.4×10¹⁶ | 1.0×10¹⁷ | 0.79 |
| Zn vacancy at −2 (cm⁻³) | 1.8×10¹¹ | 6.0×10¹³ | 1.9×10¹⁵ | 1.9×10¹⁶ | 0.92 |
| Cl-on-S antisite at +1 (cm⁻³) | 4.7×10¹⁰ | 2.4×10¹³ | 1.0×10¹⁵ | 1.3×10¹⁶ | 0.96 |
| Cl-on-Se antisite at 0 (cm⁻³) | 1.9×10⁹ | 2.1×10¹² | 1.4×10¹⁴ | 2.4×10¹⁵ | 1.09 |
| Sb-on-Se antisite at −1 (cm⁻³) | 1.8×10⁹ | 1.9×10¹² | 1.3×10¹⁴ | 2.1×10¹⁵ | 1.09 |
| Se-on-Cl antisite at 0 (cm⁻³) | 1.5×10⁹ | 1.8×10¹² | 1.2×10¹⁴ | 2.1×10¹⁵ | 1.10 |
| Se interstitial at 0 (cm⁻³) | 7.5×10⁸ | 1.1×10¹² | 8.1×10¹³ | 1.5×10¹⁵ | 1.12 |
| Cl interstitial at −1 (cm⁻³) | 7.0×10⁸ | 9.6×10¹¹ | 7.3×10¹³ | 1.3×10¹⁵ | 1.13 |
| Free holes (cm⁻³) | 1.3×10⁵ | 9.1×10⁸ | 2.0×10¹¹ | 7.6×10¹² |  |
| Free electrons (cm⁻³) | 1.0×10⁷ | 1.6×10¹⁰ | 1.4×10¹² | 3.0×10¹³ |  |
| Fermi level after cooling to 300 K (eV) | 1.41 | 1.48 | 1.52 | 1.55 |  |
| Free holes after cooling (cm⁻³) | under 1 | under 1 | under 1 | under 1 |  |
| Free electrons after cooling (cm⁻³) | 4.7×10² | 7.0×10³ | 3.2×10⁴ | 8.0×10⁴ |  |

The neutrality was solved again 300 times, with each formation energy drawn independently from its error bar. The middle 68% of those put the Fermi level at 600 K at 1.21 to 1.32 eV and the Se-on-S antisite at 0 at 1.1×10²¹ to 1.4×10²¹ cm⁻³, and after cooling gave under 1 to 1.7×10¹ free holes and under 1 to 2.9×10³ free electrons per cm³.

When Cl-poor, the Se-on-S antisite at 0 fills 43% of the sites equivalent to its own at 600 K, which is beyond the dilute limit, so the figures only show that such disorder is easy.

In cooling, each kind of defect keeps the number that it had when hot, and only its charge changes.

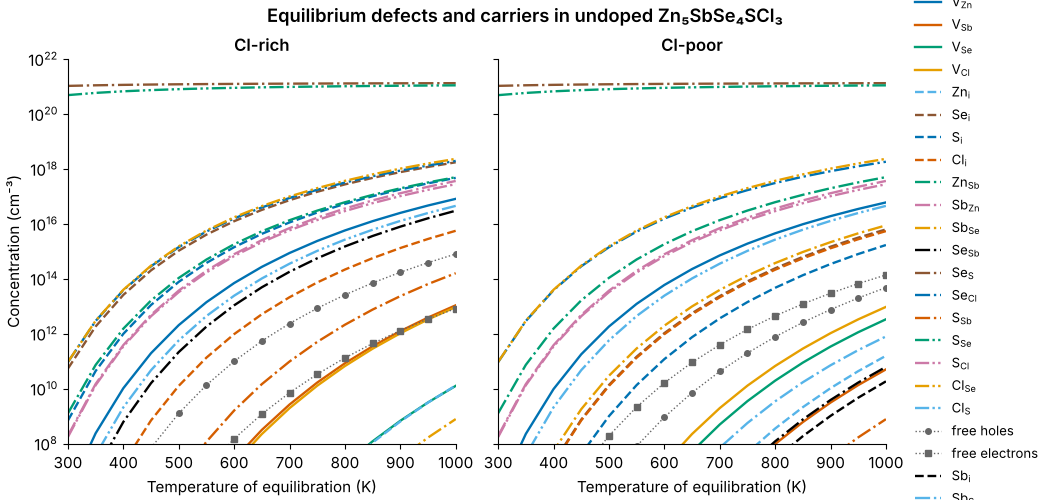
The concentrations of defects, summed over their charge states, and of carriers, if the crystal reaches equilibrium at each temperature. The formation energies and chemical potentials are those at 0 K. Two defects that compensate each other have nearly the same curve, so one can hide the other. What stays below the axis is left out.

#### With the masses of the whole bands

The calculation of the carriers' transport fitted the whole of its own r²SCAN bands, and gave density-of-states masses at 300 K of 2.35 for holes and 0.59 for electrons. Such masses change with the temperature, but held at those values they make 2(2πmkT/h²)^(3/2) at 600 K 2.6×10²⁰ and 3.2×10¹⁹ cm⁻³. Solving the neutrality again with them shows how much the masses matter.

| Condition | Fermi level at 600 K (eV) | Free holes (cm⁻³) | Free electrons (cm⁻³) | Holes after cooling (cm⁻³) | Electrons after cooling (cm⁻³) |
|---|---|---|---|---|---|
| Cl-rich | 1.05 | 3.7×10¹¹ | 2.4×10⁸ | 1.3×10⁴ | under 1 |
| Cl-poor | 1.29 | 3.4×10⁹ | 2.6×10¹⁰ | under 1 | 1.1×10⁴ |

Everything else here keeps the masses at the edges.

### Limits on doping

Doping moves the Fermi level towards a band, which makes the defects of opposite sign cheaper, and it stops where one of them costs nothing. Each limit is taken at the point of the chemical potentials' region that favours it most, which a linear programme finds, and which can lie between corners. For p-type doping that is Δμ = −1.61 eV for Zn, −0.69 eV for Sb, 0.04 eV for Se, −0.23 eV for S and −1.04 eV for Cl. For n-type doping that is Δμ = −1.12 eV for Zn, 0.04 eV for Sb, −0.45 eV for Se, −0.71 eV for S and −1.28 eV for Cl. Even under the best conditions for p-type doping, the Cl-on-Se antisite at +1 costs nothing once the Fermi level falls to 0.43 eV, which is 0.43 eV short of the valence band. Even under the best conditions for n-type doping, the Zn vacancy at −2 costs nothing once the Fermi level rises to 1.75 eV, which is 0.63 eV short of the conduction band. This says nothing of whether a suitable dopant exists.

### Limits

The supercell has 56 atoms. In 84 atoms the energy changed by 0.00 eV for the Se-on-S antisite at 0 and −0.01 eV for the S-on-Se antisite at 0. Each kind was calculated on one site, from one start for each charge, except for the few that were started again, where the lowest corrected formation energy counts. Clusters and impurities are left out, so the commonest defect is only that among defects of single atoms. The error bars cover the k-points, the charge correction and the unfinished relaxation, and leave out the cell's size, the functional and any lower minimum that no start found. The two functionals put the valence and conduction edges 0.33 and 0.15 eV apart. A level's distance from an edge depends on the functional by at least that much, and by more for any that gives a wider gap than HSE06. A level outside the semilocal gap is in the gap only by that shift, and may really be shallow. Charges beyond those listed weren't tried. Semilocal DFT tends to bind holes too weakly. Only one of the polymorph's orderings was used, and it stands for orderings with 54% of the weight at 300 K.

## Dopants and hydrogen in polymorph F3 of Zn₅SbSe₄SCl₃

### The set-up

A dopant is useful if it takes a site as an ion of another charge, and leaves its spare electron or hole in a band. For each of the crystal's ions, the ion of one charge more or less that is nearest to it in tabulated radius, from a list of common dopants, was tried where one was near enough. Hydrogen, which gets into most crystals, was put between the sites.

The supercell of 56 atoms, the settings of VASP's r²SCAN+rVV10, the formation energy and the crystal's chemical potentials are those of the native point defects. There the perfect cell's energy was −650.7006 eV, and HSE06's band edges gave E_v = 1.203 eV and a gap of 2.38 eV.

### The dopants' chemical potentials

Each dopant is as rich as it can be without forming its pure element, or one of a few of its binaries with the crystal's elements. Unlike the crystal's own competing phases, these keep their calculated energies. Its other compounds weren't calculated, and any that form first would raise its formation energy, so these values favour dissolving it. The transition levels don't depend on that. A substitute was tried ionised and neutral, and with one more carrier if the neutral one kept its first, since two carriers together can be cheaper than one.

VASP's last line for each pure dopant is this, with the cell that it's for.

```
Sc2     1 F= -.22179520E+02 E0= -.22170399E+02  d E =-.182421E-01
Br4     1 F= -.52246917E+02 E0= -.52246917E+02  d E =-.217037E-35
Li1     1 F= -.23163638E+01 E0= -.23147652E+01  d E =-.319722E-02
Mg2     1 F= -.80571146E+01 E0= -.80553713E+01  d E =-.348669E-02
Zr2     1 F= -.45072217E+02 E0= -.45066985E+02  d E =-.104633E-01
H2      1 F= -.67942095E+01 E0= -.67942095E+01  d E =-.125739E-33
```

So for each atom they have −11.0852 eV for Sc, −13.0617 eV for Br, −2.3148 eV for Li, −4.0277 eV for Mg, −22.5335 eV for Zr and −3.3971 eV for H.

For the binaries it printed these.

```
Sc8Se12     1 F= -.29823628E+03 E0= -.29823628E+03  d E =-.954124E-52
Sc8S12      1 F= -.22729075E+03 E0= -.22729075E+03  d E =-.243809E-16
Sc1S1       1 F= -.23231972E+02 E0= -.23229250E+02  d E =-.544438E-02
Cl6Sc2      1 F= -.76599341E+02 E0= -.76599341E+02  d E =-.304624E-22
Sc5Cl8      1 F= -.12887132E+03 E0= -.12886255E+03  d E =-.175405E-01
Sc2Cl2      1 F= -.40395996E+02 E0= -.40376271E+02  d E =-.394495E-01
Zn2Br4      1 F= -.75407387E+02 E0= -.75407387E+02  d E =-.756613E-35
Sb4Br12     1 F= -.26955700E+03 E0= -.26955700E+03  d E =-.264809E-23
Li2Se1      1 F= -.23062617E+02 E0= -.23062617E+02  d E =-.127996E-24
Li2S1       1 F= -.17020667E+02 E0= -.17020667E+02  d E =-.750138E-12
Li1Cl1      1 F= -.12297065E+02 E0= -.12297065E+02  d E =-.566791E-35
Mg2Se2      1 F= -.42202624E+02 E0= -.42202624E+02  d E =-.124182E-17
Mg4Se8      1 F= -.14142893E+03 E0= -.14142893E+03  d E =-.234818E-19
Mg1S1       1 F= -.15279621E+02 E0= -.15279621E+02  d E =-.743065E-17
Mg1Cl2      1 F= -.22166382E+02 E0= -.22166382E+02  d E =-.103048E-20
Zr1Se2      1 F= -.55566983E+02 E0= -.55566983E+02  d E =-.171330E-24
Zr2Se6      1 F= -.13993776E+03 E0= -.13993776E+03  d E =-.643289E-16
Zr1S2       1 F= -.43646460E+02 E0= -.43646460E+02  d E =-.220415E-65
Zr2S6       1 F= -.10378262E+03 E0= -.10378262E+03  d E =-.995519E-19
Zr2Cl8      1 F= -.11251746E+03 E0= -.11251746E+03  d E =-.244122E-55
Zr6Cl18     1 F= -.28771149E+03 E0= -.28770889E+03  d E =-.520888E-02  mag=     2.0000
Zr1Cl2      1 F= -.40107429E+02 E0= -.40107429E+02  d E =-.842508E-49
H8Se4       1 F= -.83974324E+02 E0= -.83974324E+02  d E =-.220535E-17
H16S8       1 F= -.12162159E+03 E0= -.12162159E+03  d E =-.315912E-20
H2Cl2       1 F= -.20805412E+02 E0= -.20805412E+02  d E =-.170802E-24
```

A binary D_m X_n with a formation energy ΔH from the pure elements allows at most Δμ(D) = (ΔH − n Δμ(X))/m.

| Binary | ΔH (eV for its formula) | Most Δμ of the dopant, Cl-rich (eV) | Most Δμ of the dopant, Cl-poor (eV) |
|---|---|---|---|
| Sc₂Se₃ | −9.92 | −5.02 | −4.29 |
| Sc₂S₃ | −11.02 | −5.17 | −4.44 |
| ScS | −4.27 | −4.04 | −3.55 |
| ScCl₃ | −9.37 | −6.24 | −5.52 |
| Sc₅Cl₈ | −25.85 | −3.50 | −3.11 |
| ScCl | −3.15 | −2.11 | −1.87 |
| ZnBr₂ | −3.02 | −0.71 | −0.95 |
| SbBr₃ | −2.66 | −0.66 | −0.90 |
| Li₂Se | −4.28 | −2.16 | −1.91 |
| Li₂S | −4.52 | −2.14 | −1.90 |
| LiCl | −4.03 | −2.99 | −2.75 |
| MgSe | −2.92 | −2.95 | −2.47 |
| MgSe₂ | −3.02 | −3.09 | −2.12 |
| MgS | −3.38 | −3.15 | −2.66 |
| MgCl₂ | −6.24 | −4.16 | −3.67 |
| ZrSe₂ | −4.72 | −4.79 | −3.82 |
| ZrSe₃ | −4.97 | −5.08 | −3.62 |
| ZrS₂ | −5.36 | −4.91 | −3.93 |
| ZrS₃ | −5.73 | −5.05 | −3.59 |
| ZrCl₄ | −9.93 | −5.76 | −4.79 |
| ZrCl₃ | −7.57 | −4.45 | −3.72 |
| ZrCl₂ | −5.68 | −3.59 | −3.11 |
| H₂Se | −0.04 | −0.04 | 0.20 |
| H₂S | −0.53 | −0.15 | 0.09 |
| HCl | −1.06 | −0.02 | 0.23 |

The lowest limit counts, and the pure element's is 0.

| Dopant | Δμ, Cl-rich (eV) | Δμ, Cl-poor (eV) |
|---|---|---|
| Sc | −6.24, by ScCl₃ | −5.52, by ScCl₃ |
| Br | −0.71, by ZnBr₂ | −0.95, by ZnBr₂ |
| Li | −2.99, by LiCl | −2.75, by LiCl |
| Mg | −4.16, by MgCl₂ | −3.67, by MgCl₂ |
| Zr | −5.76, by ZrCl₄ | −4.79, by ZrCl₄ |
| H | −0.15, by H₂S | 0.00, by H |

### Choosing each dopant's site

Each was first relaxed on every distinct site, neutral, in the potential PET-MAD, which returned these energies in eV. A star marks a relaxation that hadn't ended. An element's distinct sites are numbered, and so are the voids between the atoms, the widest first.

| Dopant | Sites |
|---|---|
| Sc-on-Zn substitute | Zn1 −205.366; Zn2 −204.872; Zn3 −204.616; Zn4 −204.677; Zn5 −204.593 |
| Br-on-Se substitute | Se1 −197.353; Se2 −197.181; Se3 −196.746; Se4 −197.005 |
| Li-on-Zn substitute | Zn1 −200.766; Zn2 −200.267; Zn3 −199.819; Zn4 −200.448; Zn5 −200.386 |
| Mg-on-Sb substitute | Sb1 −197.835 |
| Zr-on-Sb substitute | Sb1 −205.268 |
| Br-on-S substitute | S1 −195.750 |
| H interstitial | void 1 −201.351; void 2 −201.924; void 3 −200.174*; void 4 −201.301; void 5 −201.331; void 6 −200.823; void 7 −200.797; void 8 −202.188 |

Together these 25 relaxations took 46 s of wall time on 60 CPU cores.

### The dopants, one by one

Each cell's orbitals, correction and error bar are found as for the native defects.

#### The Sc-on-Zn substitute, on site Zn1

##### Charge +1

VASP printed this energy after each step of the relaxation, in eV, and then these last iterations.

```
   1 F= -.65787409E+03 E0= -.65787409E+03  d E =-.808542E-20
   1 F= -.65820762E+03 E0= -.65820762E+03  d E =-.658208E+03
   2 F= -.65835294E+03 E0= -.65835294E+03  d E =-.658353E+03
   3 F= -.65839908E+03 E0= -.65839908E+03  d E =-.658399E+03
   4 F= -.65842621E+03 E0= -.65842621E+03  d E =-.658426E+03
   5 F= -.65843846E+03 E0= -.65843846E+03  d E =-.658438E+03
   6 F= -.65844492E+03 E0= -.65844492E+03  d E =-.658445E+03
   7 F= -.65844599E+03 E0= -.65844599E+03  d E =-.658446E+03
   8 F= -.65844783E+03 E0= -.65844783E+03  d E =-.658448E+03
   1 F= -.65844821E+03 E0= -.65844821E+03  d E =-.399357E-24

       N       E                     dE             d eps       ncg     rms          rms(c)
DAV:   1    -0.658501470718E+03   -0.65850E+03   -0.16385E+00   568   0.345E+00    0.284E+00
DAV:   2    -0.658463934991E+03    0.37536E-01   -0.18372E-01   544   0.210E+00    0.911E-01
DAV:   3    -0.658447485976E+03    0.16449E-01   -0.70439E-02   536   0.943E-01    0.338E-01
DAV:   4    -0.658448079232E+03   -0.59326E-03   -0.29041E-02   696   0.964E-01    0.237E-01
DAV:   5    -0.658448274167E+03   -0.19493E-03   -0.40618E-03   616   0.264E-01    0.192E-01
DAV:   6    -0.658448211692E+03    0.62474E-04   -0.56864E-04   400   0.136E-01
   1 F= -.65844821E+03 E0= -.65844821E+03  d E =-.399357E-24

  free  energy   TOTEN  =      -658.44821169 eV
  energy  without entropy=     -658.44821169  energy(sigma->0) =     -658.44821169
```

At this charge every ion could keep its nominal one. It started from the perfect crystal's positions, slightly shaken. In 10 steps F fell by 0.57 eV, E0 ended at −658.4482 eV, and the largest force ended at 0.022 eV/Å. Its electrons are even in number, and this run had no unpaired spins. The relaxation and the second sampling of k took 9 min of wall time on 16 CPU cores.

Its atoms are S 1 to 4, Cl 5 to 16, Sc 17, Zn 18 to 36, Se 37 to 52 and Sb 53 to 56. These are the relaxed atoms nearest to the defect, and any others that moved far.

| Atom | From the defect (Å) | Offset x, y, z (Å) | Moved (Å) |
|---|---|---|---|
| Sc17 (the defect's) | 0.00 | 0.00 0.00 0.00 | 0.58 |
| Cl13 | 2.37 | 0.00 2.33 0.45 | 0.05 |
| Cl8 | 2.40 | 2.18 −0.91 −0.43 | 0.29 |
| Cl5 | 2.41 | −2.18 −0.91 −0.44 | 0.30 |
| S1 | 2.58 | −0.01 −0.87 2.43 | 0.25 |
| Se40 | 3.08 | 0.01 0.02 −3.08 | 0.23 |
| Zn25 | 4.11 | 1.91 −0.17 3.63 | 0.09 |
| Cl7 | 4.11 | 0.00 −4.09 0.47 | 0.03 |
| Zn20 | 4.11 | −1.93 −0.17 3.63 | 0.08 |
| Zn32 | 4.14 | −4.09 0.05 0.64 | 0.20 |
| Zn22 | 4.14 | 4.09 0.05 0.65 | 0.20 |
| Zn21 | 4.16 | 0.00 −3.22 2.63 | 0.06 |
| Zn31 | 4.20 | 0.00 3.16 2.76 | 0.11 |
| Cl10 | 4.53 | −3.88 2.29 0.49 | 0.03 |

VASP's levels round the last filled one were these, in eV.

```
 k-point     1 :       0.2300    0.2700    0.5000
  band No.  band energies     occupation
    226       0.8712      2.00000
    227       1.0021      2.00000
    228       1.0294      2.00000
    229       1.2505      2.00000
    230       1.3801      2.00000
    231       1.5764      2.00000
    232       3.3790      0.00000
    233       3.5342      0.00000
    234       3.8363      0.00000
    235       3.8592      0.00000
    236       3.9911      0.00000
    237       4.1584      0.00000
```

The mean potential at the atoms differs from the perfect cell's so that −0.083 eV is added to each, and the perfect cell's highest filled level, 1.482 eV, is taken away. The shares are from VASP's projections on the atoms.

| Band | Level (eV) | Filling | Atoms spanned | Largest shares |
|---|---|---|---|---|
| 231 | 0.01 | 1.00 | 19.1 | Se48 10%, Se44 7%, Se52 7% |
| 232 | 1.81 | 0.00 | 1.5 | Sc17 81%, Sb56 3%, Sb55 3% |
| 233 | 1.97 | 0.00 | 1.3 | Sc17 87% |
| 234 | 2.27 | 0.00 | 4.2 | Sc17 45%, Sb56 10%, Sb55 10% |
| 235 | 2.29 | 0.00 | 1.4 | Sc17 84%, Cl13 4% |
| 236 | 2.43 | 0.00 | 1.5 | Sc17 81%, Cl13 3% |

VASP's potentials at the atoms were these, in eV.

```
       1 -92.5459       2 -92.5105       3 -92.5298       4 -92.5161       5 -97.4740
       6 -96.7552       7 -96.9945       8 -97.4702       9 -96.7524      10 -97.0579
      11 -97.1318      12 -96.8101      13 -97.4634      14 -97.1441      15 -96.8082
      16 -97.0583      17 -54.8052      18 -42.2219      19 -42.1769      20 -42.5554
      21 -42.5161      22 -42.7684      23 -42.2189      24 -42.1135      25 -42.5538
      26 -42.4901      27 -42.6495      28 -42.1957      29 -42.0898      30 -42.5134
      31 -42.6405      32 -42.7682      33 -42.1959      34 -42.1176      35 -42.5117
      36 -42.4932      37 -59.8042      38 -59.9401      39 -60.2690      40 -60.7474
      41 -59.8121      42 -59.9433      43 -60.2665      44 -60.5098      45 -59.6974
      46 -60.0121      47 -60.2920      48 -60.4303      49 -59.8172      50 -60.0080
      51 -60.2791      52 -60.5147      53 -96.2076      54 -96.2061      55 -96.3758
      56 -96.3775
```

The point-charge model gives +0.178 eV for the images. Beyond 5.04 Å the 32 far atoms' potentials differ from the model's by −0.044 V, with a scatter of 0.061 V. So E_corr = 0.178 − (+1)(−0.044) = +0.222 eV.

E_defect − E_perfect = −658.4482 − (−650.7006) = −7.748 eV.

With the second sampling of k the same atoms gave this.

```
   1 F= -.65815455E+03 E0= -.65815455E+03  d E =-.355380E-19
```

There the difference is −658.1545 − (−650.4129) = −7.742 eV. The error bar is √(0.006² + 0.061² + 0.001²), which is rounded to 0.06 eV.

Against the pure elements, with E_F = 0, E_f = −7.748 + (0.222) + (−8.558) − (−11.085) + (+1)(1.203) = −3.80 ± 0.06 eV. It becomes −3.80 + (−1.61) − (−6.24) = 0.84 eV when Cl-rich and −3.80 + (−1.12) − (−5.52) = 0.60 eV when Cl-poor.

##### Charge 0

VASP printed this energy after each step of the relaxation, in eV, and then these last iterations.

```
   1 F= -.65478694E+03 E0= -.65478694E+03  d E =-.509945E-55  mag=     1.0000
   1 F= -.65485666E+03 E0= -.65485666E+03  d E =-.654857E+03  mag=     1.0000
   2 F= -.65507814E+03 E0= -.65507814E+03  d E =-.655078E+03  mag=     1.0000
   3 F= -.65512179E+03 E0= -.65512179E+03  d E =-.655122E+03  mag=     1.0000
   4 F= -.65518161E+03 E0= -.65518161E+03  d E =-.655182E+03  mag=     1.0000
   5 F= -.65519955E+03 E0= -.65519955E+03  d E =-.655200E+03  mag=     1.0000
   6 F= -.65521461E+03 E0= -.65521461E+03  d E =-.655215E+03  mag=     1.0000
   7 F= -.65522187E+03 E0= -.65522187E+03  d E =-.655222E+03  mag=     1.0000
   8 F= -.65522534E+03 E0= -.65522534E+03  d E =-.655225E+03  mag=     1.0000
   9 F= -.65522689E+03 E0= -.65522689E+03  d E =-.655227E+03  mag=     1.0000
  10 F= -.65522784E+03 E0= -.65522784E+03  d E =-.655228E+03  mag=     1.0000
   1 F= -.65522814E+03 E0= -.65522814E+03  d E =-.197649E-12  mag=     1.0000

       N       E                     dE             d eps       ncg     rms          rms(c)
DAV:   1    -0.655258725532E+03   -0.65526E+03   -0.10333E+00  1056   0.290E+00    0.203E+00
DAV:   2    -0.655237878568E+03    0.20847E-01   -0.12053E-01  1064   0.168E+00    0.688E-01
DAV:   3    -0.655228127864E+03    0.97507E-02   -0.38236E-02  1096   0.824E-01    0.273E-01
DAV:   4    -0.655228114560E+03    0.13304E-04   -0.17656E-02  1360   0.759E-01    0.161E-01
DAV:   5    -0.655228205798E+03   -0.91238E-04   -0.29910E-03  1188   0.201E-01    0.133E-01
DAV:   6    -0.655228139512E+03    0.66286E-04   -0.36511E-04   728   0.117E-01
   1 F= -.65522814E+03 E0= -.65522814E+03  d E =-.197649E-12  mag=     1.0000

  free  energy   TOTEN  =      -655.22813951 eV
  energy  without entropy=     -655.22813951  energy(sigma->0) =     -655.22813951
```

It has 1 electron more than the nominal charges would give. It started from PET-MAD's structure, with the bonds round one or two ions bent to hold the extra charge, slightly shaken. In 12 steps F fell by 0.44 eV, E0 ended at −655.2281 eV, and the largest force ended at 0.017 eV/Å. The cell's moment is 1.00 μB. The relaxation and the second sampling of k took 19 min of wall time on 16 CPU cores.

Its atoms are S 1 to 4, Cl 5 to 16, Sc 17, Zn 18 to 36, Se 37 to 52 and Sb 53 to 56. These are the relaxed atoms nearest to the defect, and any others that moved far or hold much spin, with the moments that VASP found in their spheres.

| Atom | From the defect (Å) | Offset x, y, z (Å) | Moved (Å) | Moment (μB) |
|---|---|---|---|---|
| Sc17 (the defect's) | 0.00 | 0.00 0.00 0.00 | 0.66 | 0.13 |
| Cl13 | 2.41 | 0.03 2.35 0.52 | 0.08 | 0.00 |
| Cl5 | 2.44 | −2.22 −0.99 −0.22 | 0.47 | 0.00 |
| Cl8 | 2.45 | 2.25 −0.93 −0.29 | 0.31 | 0.00 |
| S1 | 2.65 | 0.06 −0.86 2.51 | 0.25 | 0.00 |
| Se40 | 2.70 | 0.06 −0.10 −2.70 | 0.56 | 0.05 |
| Cl7 | 4.11 | 0.07 −4.07 0.57 | 0.01 | 0.00 |
| Zn32 | 4.13 | −4.05 0.05 0.79 | 0.27 | 0.00 |
| Zn20 | 4.13 | −1.82 −0.13 3.71 | 0.09 | 0.00 |
| Zn25 | 4.18 | 1.96 −0.14 3.70 | 0.12 | 0.00 |
| Zn22 | 4.19 | 4.12 0.06 0.73 | 0.16 | 0.00 |
| Zn21 | 4.20 | 0.07 −3.20 2.73 | 0.07 | 0.00 |
| Zn31 | 4.24 | 0.08 3.19 2.79 | 0.08 | 0.00 |
| Zn19 | 4.45 | 0.08 −2.31 −3.80 | 0.27 | 0.00 |
| Sb55 | 4.76 | −1.70 1.00 −4.33 | 0.43 | 0.01 |
| Sb56 | 5.35 | 2.10 1.17 −4.77 | 0.17 | 0.27 |

VASP's levels round the last filled one were these, in eV.

```
 spin component 1
 k-point     1 :       0.2300    0.2700    0.5000
  band No.  band energies     occupation
    227       1.0308      1.00000
    228       1.0527      1.00000
    229       1.2164      1.00000
    230       1.3673      1.00000
    231       1.5554      1.00000
    232       2.8431      1.00000
    233       3.6051      0.00000
    234       3.7665      0.00000
    235       4.0028      0.00000
    236       4.1047      0.00000
    237       4.2409      0.00000
    238       4.3017      0.00000
 spin component 2
 k-point     1 :       0.2300    0.2700    0.5000
  band No.  band energies     occupation
    226       0.9350      1.00000
    227       1.0486      1.00000
    228       1.0676      1.00000
    229       1.2539      1.00000
    230       1.3857      1.00000
    231       1.5733      1.00000
    232       3.5928      0.00000
    233       3.7031      0.00000
    234       4.0072      0.00000
    235       4.0752      0.00000
    236       4.1879      0.00000
    237       4.2963      0.00000
```

The mean potential at the atoms differs from the perfect cell's so that −0.092 eV is added to each, and the perfect cell's highest filled level, 1.482 eV, is taken away. The shares are from VASP's projections on the atoms.

| Spin | Band | Level (eV) | Filling | Atoms spanned | Largest shares |
|---|---|---|---|---|---|
| up | 232 | 1.27 | 1.00 | 4.9 | Sb56 37%, Sc17 19%, Se40 12% |
| up | 233 | 2.03 | 0.00 | 1.7 | Sc17 76%, Sb55 7%, Se40 3% |
| up | 234 | 2.19 | 0.00 | 1.6 | Sc17 79%, Se40 3% |
| up | 235 | 2.43 | 0.00 | 1.5 | Sc17 83%, Cl13 3%, Zn22 3% |
| down | 231 | 0.00 | 1.00 | 18.9 | Se48 9%, Se44 9%, Se38 8% |
| down | 232 | 2.02 | 0.00 | 4.1 | Sc17 44%, Sb56 19%, Se40 6% |
| down | 233 | 2.13 | 0.00 | 2 | Sc17 71%, Sb55 7%, Se40 3% |
| down | 234 | 2.43 | 0.00 | 2 | Sc17 70%, Sb56 4%, Se40 3% |
| down | 235 | 2.50 | 0.00 | 1.6 | Sc17 79%, Cl13 3% |

The extra carrier sits on Sb56, 5.3 Å away, so this state is a polaron at a distance from the defect, and a nearer ion might bind it more strongly.

E_defect − E_perfect = −655.2281 − (−650.7006) = −4.528 eV.

With the second sampling of k the same atoms gave this.

```
   1 F= -.65491815E+03 E0= -.65491815E+03  d E =-.441833E-22  mag=     1.0000
```

There the difference is −654.9181 − (−650.4129) = −4.505 eV. The error bar is √(0.022² + 0.001²), which is rounded to 0.02 eV.

Against the pure elements, with E_F = 0, E_f = −4.528 + (−8.558) − (−11.085) = −2.00 ± 0.02 eV. It becomes −2.00 + (−1.61) − (−6.24) = 2.63 eV when Cl-rich and −2.00 + (−1.12) − (−5.52) = 2.39 eV when Cl-poor.

##### Charge −1

VASP printed this energy after each step of the relaxation, in eV, and then these last iterations.

```
   1 F= -.65159765E+03 E0= -.65159765E+03  d E =-.834240E-28
   1 F= -.65188137E+03 E0= -.65188137E+03  d E =-.651881E+03
   2 F= -.65200436E+03 E0= -.65200436E+03  d E =-.652004E+03
   3 F= -.65206179E+03 E0= -.65206179E+03  d E =-.652062E+03
   4 F= -.65208293E+03 E0= -.65208293E+03  d E =-.652083E+03
   5 F= -.65209429E+03 E0= -.65209429E+03  d E =-.652094E+03
   6 F= -.65211213E+03 E0= -.65211213E+03  d E =-.652112E+03
   7 F= -.65197470E+03 E0= -.65197470E+03  d E =-.651975E+03
   8 F= -.65212964E+03 E0= -.65212964E+03  d E =-.652130E+03
   9 F= -.65215902E+03 E0= -.65215902E+03  d E =-.652159E+03
  10 F= -.65217180E+03 E0= -.65217180E+03  d E =-.652172E+03
  11 F= -.65218787E+03 E0= -.65218787E+03  d E =-.652188E+03
  12 F= -.65220051E+03 E0= -.65220051E+03  d E =-.652201E+03
  13 F= -.65220859E+03 E0= -.65220859E+03  d E =-.652209E+03
  14 F= -.65221999E+03 E0= -.65221999E+03  d E =-.652220E+03
  15 F= -.65222684E+03 E0= -.65222684E+03  d E =-.652227E+03
  16 F= -.65223386E+03 E0= -.65223386E+03  d E =-.652234E+03
  17 F= -.65223844E+03 E0= -.65223844E+03  d E =-.652238E+03
  18 F= -.65224154E+03 E0= -.65224154E+03  d E =-.652242E+03
  19 F= -.65224349E+03 E0= -.65224349E+03  d E =-.652243E+03
  20 F= -.65224540E+03 E0= -.65224540E+03  d E =-.652245E+03
   1 F= -.65224622E+03 E0= -.65224622E+03  d E =-.134032E-44

       N       E                     dE             d eps       ncg     rms          rms(c)
...
DAV:   3    -0.652241546582E+03    0.67321E-01   -0.27571E-01   524   0.183E+00    0.697E-01
DAV:   4    -0.652245525063E+03   -0.39785E-02   -0.11391E-01   704   0.190E+00    0.534E-01
DAV:   5    -0.652246690081E+03   -0.11650E-02   -0.16210E-02   608   0.479E-01    0.365E-01
DAV:   6    -0.652246367582E+03    0.32250E-03   -0.17565E-03   584   0.208E-01    0.214E-01
DAV:   7    -0.652246222435E+03    0.14515E-03   -0.19126E-03   624   0.242E-01    0.821E-02
DAV:   8    -0.652246217408E+03    0.50263E-05   -0.34498E-04   304   0.143E-01
   1 F= -.65224622E+03 E0= -.65224622E+03  d E =-.134032E-44

  free  energy   TOTEN  =      -652.24621741 eV
  energy  without entropy=     -652.24621741  energy(sigma->0) =     -652.24621741
```

It has 2 electrons more than the nominal charges would give. It started from the neutral state's atoms. In 22 steps F fell by 0.65 eV, E0 ended at −652.2462 eV, and the largest force ended at 0.030 eV/Å. Its electrons are even in number, and this run had no unpaired spins. The relaxation and the second sampling of k took 11 min of wall time on 16 CPU cores.

Its atoms are S 1 to 4, Cl 5 to 16, Sc 17, Zn 18 to 36, Se 37 to 52 and Sb 53 to 56. These are the relaxed atoms nearest to the defect, and any others that moved far.

| Atom | From the defect (Å) | Offset x, y, z (Å) | Moved (Å) |
|---|---|---|---|
| Sc17 (the defect's) | 0.00 | 0.00 0.00 0.00 | 0.70 |
| Cl13 | 2.43 | 0.04 2.37 0.55 | 0.07 |
| Cl5 | 2.43 | −2.21 −1.01 −0.13 | 0.53 |
| Cl8 | 2.46 | 2.25 −0.98 −0.17 | 0.44 |
| Se40 | 2.59 | 0.17 −0.21 −2.58 | 0.73 |
| S1 | 2.66 | 0.07 −0.80 2.54 | 0.25 |
| Cl7 | 4.06 | 0.03 −4.02 0.60 | 0.04 |
| Zn20 | 4.12 | −1.84 −0.07 3.69 | 0.14 |
| Zn32 | 4.15 | −4.08 0.05 0.76 | 0.26 |
| Zn22 | 4.16 | 4.09 0.10 0.74 | 0.13 |
| Zn21 | 4.18 | 0.04 −3.13 2.77 | 0.06 |
| Zn25 | 4.19 | 1.97 −0.08 3.70 | 0.13 |
| Zn31 | 4.29 | 0.08 3.26 2.79 | 0.06 |
| Zn19 | 4.44 | 0.10 −2.39 −3.74 | 0.38 |
| Sb55 | 4.67 | −1.32 0.94 −4.38 | 0.71 |
| Se52 | 4.91 | −3.92 −0.07 −2.96 | 0.33 |
| Se44 | 5.17 | 3.82 −0.03 −3.49 | 0.38 |
| Sb56 | 5.53 | 1.50 1.54 −5.09 | 0.74 |
| Cl6 | 6.14 | −1.65 −0.70 5.88 | 0.31 |
| Sb54 | 7.25 | 2.10 −5.37 −4.40 | 0.37 |
| Se45 | 7.32 | 0.20 3.73 −6.29 | 0.34 |
| Se41 | 8.06 | −3.77 3.13 −6.40 | 0.31 |

These pairs are much closer than any of their kind in the perfect crystal: Sb–Sb at 2.97 Å.

VASP's levels round the last filled one were these, in eV.

```
 k-point     1 :       0.2300    0.2700    0.5000
  band No.  band energies     occupation
    227       1.1913      2.00000
    228       1.2545      2.00000
    229       1.3578      2.00000
    230       1.5916      2.00000
    231       1.7618      2.00000
    232       2.5088      2.00000
    233       3.6195      0.00000
    234       3.7794      0.00000
    235       3.9526      0.00000
    236       4.0718      0.00000
    237       4.2277      0.00000
    238       4.4792      0.00000
```

The mean potential at the atoms differs from the perfect cell's so that −0.093 eV is added to each, and the perfect cell's highest filled level, 1.482 eV, is taken away. The shares are from VASP's projections on the atoms.

| Band | Level (eV) | Filling | Atoms spanned | Largest shares |
|---|---|---|---|---|
| 231 | 0.19 | 1.00 | 14.5 | Se52 13%, Se44 11%, Se50 11% |
| 232 | 0.93 | 1.00 | 7.8 | Sb56 23%, Se52 19%, Sb55 15% |
| 233 | 2.04 | 0.00 | 1.5 | Sc17 82%, Sb55 5% |
| 234 | 2.20 | 0.00 | 1.5 | Sc17 82% |
| 235 | 2.38 | 0.00 | 1.4 | Sc17 84%, Cl13 3% |
| 236 | 2.50 | 0.00 | 1.8 | Sc17 74%, Cl13 3% |

VASP's potentials at the atoms were these, in eV.

```
       1 -92.6373       2 -92.7257       3 -92.7908       4 -92.7270       5 -97.4002
       6 -96.9344       7 -97.2938       8 -97.4009       9 -96.8897      10 -97.3270
      11 -97.3786      12 -96.9464      13 -97.5053      14 -97.3384      15 -96.9777
      16 -97.3293      17 -54.3934      18 -42.2065      19 -42.0492      20 -42.7963
      21 -42.7680      22 -42.9744      23 -42.2365      24 -41.8394      25 -42.8199
      26 -42.8157      27 -42.9435      28 -42.4298      29 -42.0537      30 -42.7950
      31 -42.9305      32 -42.9882      33 -42.3720      34 -41.7990      35 -42.7737
      36 -42.8052      37 -59.5725      38 -59.7598      39 -60.4896      40 -59.9100
      41 -59.6432      42 -59.7520      43 -60.4558      44 -59.5477      45 -60.1185
      46 -59.8390      47 -60.5259      48 -60.2412      49 -59.5870      50 -59.6794
      51 -60.5506      52 -59.5062      53 -95.8126      54 -95.7980      55 -95.5786
      56 -95.4083
```

The point-charge model gives +0.178 eV for the images. Beyond 5.04 Å the 30 far atoms' potentials differ from the model's by −0.238 V, with a scatter of 0.359 V. So E_corr = 0.178 − (−1)(−0.238) = −0.061 eV.

E_defect − E_perfect = −652.2462 − (−650.7006) = −1.546 eV.

With the second sampling of k the same atoms gave this.

```
   1 F= -.65201559E+03 E0= -.65201559E+03  d E =-.344978E-31
```

There the difference is −652.0156 − (−650.4129) = −1.603 eV. The error bar is √(0.057² + 0.359² + 0.002²), which is rounded to 0.37 eV.

Against the pure elements, with E_F = 0, E_f = −1.546 + (−0.061) + (−8.558) − (−11.085) + (−1)(1.203) = −0.28 ± 0.37 eV. It becomes −0.28 + (−1.61) − (−6.24) = 4.35 eV when Cl-rich and −0.28 + (−1.12) − (−5.52) = 4.11 eV when Cl-poor.

##### Its transition levels

Its lowest states cross where E_F = (−0.28 − (−3.80))/2 = 1.76 eV, from +1 to −1.

#### The Br-on-Se substitute, on site Se1

##### Charge +1

VASP printed this energy after each step of the relaxation, in eV, and then these last iterations.

```
   1 F= -.65160827E+03 E0= -.65160827E+03  d E =-.154150E-15
   1 F= -.65203180E+03 E0= -.65203180E+03  d E =-.652032E+03
   2 F= -.65206040E+03 E0= -.65206040E+03  d E =-.652060E+03
   3 F= -.65213654E+03 E0= -.65213654E+03  d E =-.652137E+03
   4 F= -.65214109E+03 E0= -.65214109E+03  d E =-.652141E+03
   5 F= -.65215260E+03 E0= -.65215260E+03  d E =-.652153E+03
   6 F= -.65215399E+03 E0= -.65215399E+03  d E =-.652154E+03
   7 F= -.65215561E+03 E0= -.65215561E+03  d E =-.652156E+03
   1 F= -.65215571E+03 E0= -.65215571E+03  d E =-.254279E-13

       N       E                     dE             d eps       ncg     rms          rms(c)
...
DAV:   2    -0.652185367047E+03    0.65017E-01   -0.39384E-01   504   0.342E+00    0.120E+00
DAV:   3    -0.652154295462E+03    0.31072E-01   -0.11837E-01   508   0.809E-01    0.494E-01
DAV:   4    -0.652155398690E+03   -0.11032E-02   -0.60275E-02   640   0.682E-01    0.320E-01
DAV:   5    -0.652155965289E+03   -0.56660E-03   -0.82590E-03   536   0.338E-01    0.302E-01
DAV:   6    -0.652155739614E+03    0.22567E-03   -0.73509E-04   504   0.277E-01    0.162E-01
DAV:   7    -0.652155713689E+03    0.25925E-04   -0.92979E-04   488   0.148E-01
   1 F= -.65215571E+03 E0= -.65215571E+03  d E =-.254279E-13

  free  energy   TOTEN  =      -652.15571369 eV
  energy  without entropy=     -652.15571369  energy(sigma->0) =     -652.15571369
```

At this charge every ion could keep its nominal one. It started from the perfect crystal's positions, slightly shaken. In 9 steps F fell by 0.55 eV, E0 ended at −652.1557 eV, and the largest force ended at 0.023 eV/Å. Its electrons are even in number, and this run had no unpaired spins. The relaxation and the second sampling of k took 10 min of wall time on 16 CPU cores.

Its atoms are S 1 to 4, Cl 5 to 16, Zn 17 to 36, Se 37 to 51, Br 52 and Sb 53 to 56. These are the relaxed atoms nearest to the defect, and any others that moved far.

| Atom | From the defect (Å) | Offset x, y, z (Å) | Moved (Å) |
|---|---|---|---|
| Br52 (the defect's) | 0.00 | 0.00 0.00 0.00 | 0.26 |
| Zn23 | 2.57 | 2.13 0.52 −1.34 | 0.24 |
| Zn18 | 2.58 | −2.14 0.51 −1.35 | 0.26 |
| Zn19 | 2.67 | 0.01 0.58 2.60 | 0.29 |
| Sb53 | 3.59 | −1.93 −2.43 1.80 | 0.10 |
| Sb54 | 3.59 | 1.94 −2.43 1.80 | 0.10 |
| Cl9 | 3.70 | 1.94 2.80 −1.46 | 0.05 |
| Cl6 | 3.70 | −1.94 2.79 −1.47 | 0.04 |
| Se48 | 3.91 | −3.89 −0.29 0.03 | 0.03 |
| Se40 | 3.91 | 3.90 −0.29 0.03 | 0.04 |
| Se37 | 4.02 | −1.97 −0.47 3.47 | 0.06 |
| Se41 | 4.03 | 1.99 −0.47 3.47 | 0.07 |
| Se38 | 4.06 | −1.93 −0.43 −3.55 | 0.04 |
| Se42 | 4.08 | 1.96 −0.43 −3.55 | 0.04 |

VASP's levels round the last filled one were these, in eV.

```
 k-point     1 :       0.2300    0.2700    0.5000
  band No.  band energies     occupation
    227       0.6655      2.00000
    228       0.7265      2.00000
    229       0.7914      2.00000
    230       1.0682      2.00000
    231       1.1156      2.00000
    232       1.3214      2.00000
    233       3.8004      0.00000
    234       3.9484      0.00000
    235       4.0322      0.00000
    236       4.1827      0.00000
    237       4.2928      0.00000
    238       4.3630      0.00000
```

The mean potential at the atoms differs from the perfect cell's so that −0.008 eV is added to each, and the perfect cell's highest filled level, 1.482 eV, is taken away. The shares are from VASP's projections on the atoms.

| Band | Level (eV) | Filling | Atoms spanned | Largest shares |
|---|---|---|---|---|
| 232 | −0.17 | 1.00 | 18.9 | Se44 9%, Se39 8%, Se51 8% |
| 233 | 2.31 | 0.00 | 8.5 | Sb54 17%, Sb53 16%, Se51 16% |
| 234 | 2.46 | 0.00 | 11.7 | Sb55 15%, Sb56 14%, Se39 13% |

VASP's potentials at the atoms were these, in eV.

```
       1 -92.5200       2 -92.5072       3 -92.4856       4 -92.4983       5 -97.0094
       6 -97.0760       7 -96.9514       8 -97.0150       9 -97.0783      10 -96.9348
      11 -96.9855      12 -96.8976      13 -96.9058      14 -96.9837      15 -96.9055
      16 -96.9353      17 -42.5977      18 -42.6829      19 -42.6523      20 -42.5678
      21 -42.5346      22 -42.5989      23 -42.6789      24 -42.3459      25 -42.5722
      26 -42.4981      27 -42.5956      28 -42.3624      29 -42.2773      30 -42.5660
      31 -42.4553      32 -42.5924      33 -42.3640      34 -42.3446      35 -42.5639
      36 -42.4957      37 -60.2972      38 -60.3969      39 -60.7706      40 -60.0373
      41 -60.2989      42 -60.3873      43 -60.8136      44 -59.9548      45 -60.1387
      46 -60.2903      47 -60.7215      48 -60.0398      49 -60.1340      50 -60.2873
      51 -60.8125      52 -69.0910      53 -96.4823      54 -96.4817      55 -96.4512
      56 -96.4504
```

The point-charge model gives +0.178 eV for the images. Beyond 5.04 Å the 31 far atoms' potentials differ from the model's by +0.013 V, with a scatter of 0.070 V. So E_corr = 0.178 − (+1)(0.013) = +0.165 eV.

E_defect − E_perfect = −652.1557 − (−650.7006) = −1.455 eV.

With the second sampling of k the same atoms gave this.

```
   1 F= -.65188271E+03 E0= -.65188271E+03  d E =-.489285E-17
```

There the difference is −651.8827 − (−650.4129) = −1.470 eV. The error bar is √(0.015² + 0.070² + 0.000²), which is rounded to 0.07 eV.

Against the pure elements, with E_F = 0, E_f = −1.455 + (0.165) + (−14.157) − (−13.062) + (+1)(1.203) = −1.18 ± 0.07 eV. It becomes −1.18 + (0.04) − (−0.71) = −0.44 eV when Cl-rich and −1.18 + (−0.45) − (−0.95) = −0.68 eV when Cl-poor.

##### Charge 0

VASP printed this energy after each step of the relaxation, in eV, and then these last iterations.

```
   1 F= -.64818629E+03 E0= -.64818629E+03  d E =-.130068E-18  mag=     1.0000
   1 F= -.64875132E+03 E0= -.64875132E+03  d E =-.648751E+03  mag=     1.0000
   2 F= -.64877045E+03 E0= -.64877045E+03  d E =-.648770E+03  mag=     1.0000
   3 F= -.64893015E+03 E0= -.64893015E+03  d E =-.648930E+03  mag=     1.0000
   4 F= -.64894028E+03 E0= -.64894028E+03  d E =-.648940E+03  mag=     1.0000
   5 F= -.64896465E+03 E0= -.64896465E+03  d E =-.648965E+03  mag=     1.0000
   6 F= -.64896809E+03 E0= -.64896809E+03  d E =-.648968E+03  mag=     1.0000
   7 F= -.64897166E+03 E0= -.64897166E+03  d E =-.648972E+03  mag=     1.0000
   8 F= -.64897294E+03 E0= -.64897294E+03  d E =-.648973E+03  mag=     1.0000
   9 F= -.64897470E+03 E0= -.64897470E+03  d E =-.648975E+03  mag=     1.0000
  10 F= -.64897589E+03 E0= -.64897589E+03  d E =-.648976E+03  mag=     1.0000
   1 F= -.64897667E+03 E0= -.64897667E+03  d E =-.921156E-12  mag=     1.0000

       N       E                     dE             d eps       ncg     rms          rms(c)
...
DAV:   2    -0.648993858223E+03    0.39249E-01   -0.19872E-01  1008   0.187E+00    0.959E-01
DAV:   3    -0.648976089097E+03    0.17769E-01   -0.67225E-02  1096   0.760E-01    0.309E-01
DAV:   4    -0.648976665701E+03   -0.57660E-03   -0.24633E-02  1344   0.661E-01    0.286E-01
DAV:   5    -0.648976867709E+03   -0.20201E-03   -0.29616E-03  1144   0.223E-01    0.222E-01
DAV:   6    -0.648976750497E+03    0.11721E-03   -0.20727E-04   592   0.124E-01    0.114E-01
DAV:   7    -0.648976671672E+03    0.78825E-04   -0.78150E-04   856   0.115E-01
   1 F= -.64897667E+03 E0= -.64897667E+03  d E =-.921156E-12  mag=     1.0000

  free  energy   TOTEN  =      -648.97667167 eV
  energy  without entropy=     -648.97667167  energy(sigma->0) =     -648.97667167
```

It has 1 electron more than the nominal charges would give. It started from PET-MAD's structure, with the bonds round one or two ions bent to hold the extra charge, slightly shaken. In 12 steps F fell by 0.79 eV, E0 ended at −648.9767 eV, and the largest force ended at 0.025 eV/Å. The cell's moment is 1.00 μB. The relaxation and the second sampling of k took 11 min of wall time on 16 CPU cores.

Its atoms are S 1 to 4, Cl 5 to 16, Zn 17 to 36, Se 37 to 51, Br 52 and Sb 53 to 56. These are the relaxed atoms nearest to the defect, and any others that moved far or hold much spin, with the moments that VASP found in their spheres.

| Atom | From the defect (Å) | Offset x, y, z (Å) | Moved (Å) | Moment (μB) |
|---|---|---|---|---|
| Br52 (the defect's) | 0.00 | 0.00 0.00 0.00 | 0.63 | 0.02 |
| Zn23 | 2.53 | 2.15 0.23 −1.31 | 0.30 | 0.00 |
| Zn18 | 2.53 | −2.15 0.23 −1.32 | 0.30 | 0.00 |
| Zn19 | 2.76 | 0.00 0.20 2.76 | 0.42 | 0.00 |
| Cl6 | 3.58 | −2.06 2.52 −1.49 | 0.17 | 0.00 |
| Cl9 | 3.58 | 2.07 2.52 −1.49 | 0.19 | 0.00 |
| Sb53 | 3.71 | −1.61 −2.85 1.76 | 0.36 | 0.12 |
| Sb54 | 3.72 | 1.61 −2.85 1.76 | 0.36 | 0.12 |
| Se48 | 3.93 | −3.86 −0.72 −0.01 | 0.12 | 0.00 |
| Se40 | 3.93 | 3.87 −0.72 0.00 | 0.11 | 0.00 |
| Se37 | 4.09 | −1.97 −0.94 3.46 | 0.14 | 0.00 |
| Se42 | 4.09 | 1.94 −0.75 −3.53 | 0.07 | 0.00 |
| Se41 | 4.10 | 1.96 −0.95 3.47 | 0.15 | 0.00 |
| Se38 | 4.11 | −1.95 −0.76 −3.53 | 0.06 | 0.00 |
| Se47 | 5.34 | 0.00 −4.13 3.39 | 0.33 | 0.01 |
| Se51 | 5.54 | −3.91 2.36 3.14 | 0.14 | 0.13 |
| Se43 | 5.55 | 3.91 2.36 3.15 | 0.14 | 0.13 |

These pairs are much closer than any of their kind in the perfect crystal: Sb–Sb at 3.22 Å.

VASP's levels round the last filled one were these, in eV.

```
 spin component 1
 k-point     1 :       0.2300    0.2700    0.5000
  band No.  band energies     occupation
    228       0.8301      1.00000
    229       0.8876      1.00000
    230       0.9766      1.00000
    231       1.2356      1.00000
    232       1.4130      1.00000
    233       2.5869      1.00000
    234       4.0581      0.00000
    235       4.2262      0.00000
    236       4.3713      0.00000
    237       4.4570      0.00000
    238       4.4857      0.00000
    239       4.5893      0.00000
 spin component 2
 k-point     1 :       0.2300    0.2700    0.5000
  band No.  band energies     occupation
    227       0.7680      1.00000
    228       0.8694      1.00000
    229       0.9064      1.00000
    230       1.0244      1.00000
    231       1.2640      1.00000
    232       1.4442      1.00000
    233       3.2607      0.00000
    234       4.1017      0.00000
    235       4.2563      0.00000
    236       4.4138      0.00000
    237       4.5170      0.00000
    238       4.5521      0.00000
```

The mean potential at the atoms differs from the perfect cell's so that −0.011 eV is added to each, and the perfect cell's highest filled level, 1.482 eV, is taken away. The shares are from VASP's projections on the atoms.

| Spin | Band | Level (eV) | Filling | Atoms spanned | Largest shares |
|---|---|---|---|---|---|
| up | 233 | 1.09 | 1.00 | 6.5 | Se43 20%, Se51 20%, Sb54 19% |
| up | 234 | 2.56 | 0.00 | 11.8 | Sb55 14%, Sb56 13%, Se39 12% |
| down | 232 | −0.05 | 1.00 | 17.1 | Se43 9%, Se51 9%, Se49 8% |
| down | 233 | 1.77 | 0.00 | 6.3 | Sb53 20%, Sb54 20%, Se43 19% |

E_defect − E_perfect = −648.9767 − (−650.7006) = 1.724 eV.

With the second sampling of k the same atoms gave this.

```
   1 F= -.64875531E+03 E0= -.64875531E+03  d E =-.563826E-19  mag=     1.0000
```

There the difference is −648.7553 − (−650.4129) = 1.658 eV. The error bar is √(0.066² + 0.001²), which is rounded to 0.07 eV.

Against the pure elements, with E_F = 0, E_f = 1.724 + (−14.157) − (−13.062) = 0.63 ± 0.07 eV. It becomes 0.63 + (0.04) − (−0.71) = 1.37 eV when Cl-rich and 0.63 + (−0.45) − (−0.95) = 1.13 eV when Cl-poor.

##### Charge −1

VASP printed this energy after each step of the relaxation, in eV, and then these last iterations.

```
   1 F= -.64559757E+03 E0= -.64559757E+03  d E =-.230397E-13
   1 F= -.64599835E+03 E0= -.64599835E+03  d E =-.645998E+03
   2 F= -.64601891E+03 E0= -.64601891E+03  d E =-.646019E+03
   3 F= -.64613835E+03 E0= -.64613835E+03  d E =-.646138E+03
   4 F= -.64613699E+03 E0= -.64613699E+03  d E =-.646137E+03
   5 F= -.64618135E+03 E0= -.64618135E+03  d E =-.646181E+03
   6 F= -.64618520E+03 E0= -.64618520E+03  d E =-.646185E+03
   7 F= -.64619284E+03 E0= -.64619284E+03  d E =-.646193E+03
   8 F= -.64619575E+03 E0= -.64619575E+03  d E =-.646196E+03
   9 F= -.64619785E+03 E0= -.64619785E+03  d E =-.646198E+03
  10 F= -.64620017E+03 E0= -.64620017E+03  d E =-.646200E+03
  11 F= -.64620112E+03 E0= -.64620112E+03  d E =-.646201E+03
   1 F= -.64620166E+03 E0= -.64620166E+03  d E =-.132207E-17

       N       E                     dE             d eps       ncg     rms          rms(c)
...
DAV:   2    -0.646224457639E+03    0.45873E-01   -0.24776E-01   504   0.205E+00    0.110E+00
DAV:   3    -0.646200594919E+03    0.23863E-01   -0.83349E-02   544   0.793E-01    0.400E-01
DAV:   4    -0.646201656554E+03   -0.10616E-02   -0.42002E-02   696   0.775E-01    0.316E-01
DAV:   5    -0.646201917866E+03   -0.26131E-03   -0.49022E-03   544   0.245E-01    0.265E-01
DAV:   6    -0.646201729688E+03    0.18818E-03   -0.43993E-04   384   0.116E-01    0.148E-01
DAV:   7    -0.646201655862E+03    0.73825E-04   -0.85774E-04   440   0.931E-02
   1 F= -.64620166E+03 E0= -.64620166E+03  d E =-.132207E-17

  free  energy   TOTEN  =      -646.20165586 eV
  energy  without entropy=     -646.20165586  energy(sigma->0) =     -646.20165586
```

It has 2 electrons more than the nominal charges would give. It started from the neutral state's atoms. In 13 steps F fell by 0.60 eV, E0 ended at −646.2017 eV, and the largest force ended at 0.022 eV/Å. Its electrons are even in number, and this run had no unpaired spins. The relaxation and the second sampling of k took 11 min of wall time on 16 CPU cores.

Its atoms are S 1 to 4, Cl 5 to 16, Zn 17 to 36, Se 37 to 51, Br 52 and Sb 53 to 56. These are the relaxed atoms nearest to the defect, and any others that moved far.

| Atom | From the defect (Å) | Offset x, y, z (Å) | Moved (Å) |
|---|---|---|---|
| Br52 (the defect's) | 0.00 | 0.00 0.00 0.00 | 0.86 |
| Zn23 | 2.50 | 2.15 0.08 −1.26 | 0.33 |
| Zn18 | 2.50 | −2.16 0.09 −1.27 | 0.36 |
| Zn19 | 3.03 | 0.01 −0.05 3.03 | 0.67 |
| Cl9 | 3.56 | 2.20 2.37 −1.49 | 0.33 |
| Cl6 | 3.57 | −2.20 2.38 −1.50 | 0.34 |
| Sb53 | 3.75 | −1.46 −3.03 1.65 | 0.50 |
| Sb54 | 3.76 | 1.46 −3.04 1.65 | 0.52 |
| Se48 | 3.95 | −3.86 −0.87 0.04 | 0.05 |
| Se40 | 3.96 | 3.86 −0.89 0.03 | 0.08 |
| Se38 | 4.11 | −1.94 −0.92 −3.50 | 0.11 |
| Se42 | 4.12 | 1.97 −0.92 −3.50 | 0.10 |
| Se39 | 4.15 | 0.01 2.27 3.47 | 0.30 |
| Se37 | 4.19 | −1.95 −1.28 3.48 | 0.25 |
| Sb55 | 4.19 | −2.03 3.10 1.98 | 0.41 |
| Sb56 | 4.21 | 2.05 3.10 1.97 | 0.40 |
| Se51 | 5.51 | −3.85 2.04 3.37 | 0.30 |
| Se43 | 5.51 | 3.87 2.03 3.35 | 0.30 |
| Se47 | 5.55 | 0.00 −4.48 3.27 | 0.38 |
| Zn29 | 6.49 | 0.01 6.08 2.28 | 0.31 |

These pairs are much closer than any of their kind in the perfect crystal: Sb–Sb at 2.92 Å.

VASP's levels round the last filled one were these, in eV.

```
 k-point     1 :       0.2300    0.2700    0.5000
  band No.  band energies     occupation
    228       1.0308      2.00000
    229       1.0790      2.00000
    230       1.1229      2.00000
    231       1.3599      2.00000
    232       1.6126      2.00000
    233       2.4464      2.00000
    234       4.2712      0.00000
    235       4.3574      0.00000
    236       4.4696      0.00000
    237       4.5496      0.00000
    238       4.6977      0.00000
    239       4.7898      0.00000
```

The mean potential at the atoms differs from the perfect cell's so that −0.019 eV is added to each, and the perfect cell's highest filled level, 1.482 eV, is taken away. The shares are from VASP's projections on the atoms.

| Band | Level (eV) | Filling | Atoms spanned | Largest shares |
|---|---|---|---|---|
| 232 | 0.11 | 1.00 | 12.9 | Se51 13%, Se43 11%, Se37 10% |
| 233 | 0.94 | 1.00 | 6.7 | Se43 21%, Se51 20%, Sb54 18% |
| 234 | 2.77 | 0.00 | 42.8 | Sb54 5%, Sb53 5%, Zn35 3% |

VASP's potentials at the atoms were these, in eV.

```
       1 -92.8154       2 -92.7602       3 -92.7796       4 -92.7616       5 -97.2598
       6 -97.1092       7 -97.3349       8 -97.2599       9 -97.1059      10 -97.3007
      11 -97.2693      12 -97.0273      13 -97.2757      14 -97.2708      15 -97.0261
      16 -97.2870      17 -42.9350      18 -42.6897      19 -42.3786      20 -42.8386
      21 -42.9006      22 -42.9385      23 -42.6892      24 -41.9659      25 -42.8374
      26 -42.8539      27 -42.9532      28 -42.3673      29 -42.0553      30 -42.8806
      31 -42.8154      32 -42.9469      33 -42.3611      34 -41.9667      35 -42.8759
      36 -42.8557      37 -59.9656      38 -60.6775      39 -60.4674      40 -59.8241
      41 -59.9705      42 -60.6663      43 -59.5391      44 -59.7111      45 -59.8359
      46 -60.5074      47 -60.3100      48 -59.8181      49 -59.8455      50 -60.5076
      51 -59.5389      52 -68.7402      53 -95.4703      54 -95.4586      55 -95.9060
      56 -95.9105
```

The point-charge model gives +0.178 eV for the images. Beyond 5.04 Å the 34 far atoms' potentials differ from the model's by −0.067 V, with a scatter of 0.293 V. So E_corr = 0.178 − (−1)(−0.067) = +0.110 eV.

E_defect − E_perfect = −646.2017 − (−650.7006) = 4.499 eV.

With the second sampling of k the same atoms gave this.

```
   1 F= -.64602879E+03 E0= -.64602879E+03  d E =-.839003E-28
```

There the difference is −646.0288 − (−650.4129) = 4.384 eV. The error bar is √(0.115² + 0.293² + 0.002²), which is rounded to 0.32 eV.

Against the pure elements, with E_F = 0, E_f = 4.499 + (0.110) + (−14.157) − (−13.062) + (−1)(1.203) = 2.31 ± 0.32 eV. It becomes 2.31 + (0.04) − (−0.71) = 3.06 eV when Cl-rich and 2.31 + (−0.45) − (−0.95) = 2.81 eV when Cl-poor.

##### Charge −1, another start, with two parallel spins

VASP printed this energy after each step of the relaxation, in eV, and then these last iterations.

```
   1 F= -.64486863E+03 E0= -.64486863E+03  d E =-.242181E-06  mag=     2.0000
   1 F= -.64493027E+03 E0= -.64493027E+03  d E =-.644930E+03  mag=     2.0000
   2 F= -.64500323E+03 E0= -.64500323E+03  d E =-.645003E+03  mag=     2.0000
   3 F= -.64507974E+03 E0= -.64507974E+03  d E =-.645080E+03  mag=     2.0000
   4 F= -.64512113E+03 E0= -.64512113E+03  d E =-.645121E+03  mag=     2.0000
   5 F= -.64519805E+03 E0= -.64519805E+03  d E =-.645198E+03  mag=     2.0000
   6 F= -.64523247E+03 E0= -.64523247E+03  d E =-.645232E+03  mag=     2.0000
   7 F= -.64525852E+03 E0= -.64525852E+03  d E =-.645259E+03  mag=     2.0000
   8 F= -.64526877E+03 E0= -.64526877E+03  d E =-.645269E+03  mag=     2.0000
   9 F= -.64527719E+03 E0= -.64527719E+03  d E =-.645277E+03  mag=     2.0000
  10 F= -.64528262E+03 E0= -.64528262E+03  d E =-.645283E+03  mag=     2.0000
  11 F= -.64528829E+03 E0= -.64528829E+03  d E =-.645288E+03  mag=     2.0000
  12 F= -.64529114E+03 E0= -.64529114E+03  d E =-.645291E+03  mag=     2.0000
  13 F= -.64529560E+03 E0= -.64529560E+03  d E =-.645296E+03  mag=     2.0000
  14 F= -.64529092E+03 E0= -.64529092E+03  d E =-.645291E+03  mag=     2.0000
  15 F= -.64530888E+03 E0= -.64530888E+03  d E =-.645309E+03  mag=     2.0000
  16 F= -.64531790E+03 E0= -.64531790E+03  d E =-.645318E+03  mag=     2.0000
  17 F= -.64527988E+03 E0= -.64527988E+03  d E =-.645280E+03  mag=     2.0000
  18 F= -.64532291E+03 E0= -.64532291E+03  d E =-.645323E+03  mag=     2.0000
  19 F= -.64532731E+03 E0= -.64532731E+03  d E =-.645327E+03  mag=     2.0000
  20 F= -.64532939E+03 E0= -.64532939E+03  d E =-.645329E+03  mag=     2.0000
  21 F= -.64533282E+03 E0= -.64533282E+03  d E =-.645333E+03  mag=     2.0000
  22 F= -.64533515E+03 E0= -.64533515E+03  d E =-.645335E+03  mag=     2.0000
   1 F= -.64533640E+03 E0= -.64533640E+03  d E =-.251690E-18  mag=     2.0000

       N       E                     dE             d eps       ncg     rms          rms(c)
...
DAV:   3    -0.645330845084E+03    0.84842E-01   -0.33350E-01  1040   0.167E+00    0.764E-01
DAV:   4    -0.645336367656E+03   -0.55226E-02   -0.11661E-01  1256   0.121E+00    0.769E-01
DAV:   5    -0.645337322093E+03   -0.95444E-03   -0.98159E-03  1168   0.413E-01    0.554E-01
DAV:   6    -0.645336734985E+03    0.58711E-03   -0.13232E-03  1184   0.268E-01    0.288E-01
DAV:   7    -0.645336382648E+03    0.35234E-03   -0.24748E-03  1016   0.161E-01    0.880E-02
DAV:   8    -0.645336396712E+03   -0.14064E-04   -0.75587E-04  1040   0.961E-02
   1 F= -.64533640E+03 E0= -.64533640E+03  d E =-.251690E-18  mag=     2.0000

  free  energy   TOTEN  =      -645.33639671 eV
  energy  without entropy=     -645.33639671  energy(sigma->0) =     -645.33639671
```

It has 2 electrons more than the nominal charges would give. It started from the neutral state's atoms. In 24 steps F fell by 0.47 eV, E0 ended at −645.3364 eV, and the largest force ended at 0.041 eV/Å. The cell's moment was held at 2.00 μB. The relaxation and the second sampling of k took 16 min of wall time on 16 CPU cores.

Its atoms are S 1 to 4, Cl 5 to 16, Zn 17 to 36, Se 37 to 51, Br 52 and Sb 53 to 56. These are the relaxed atoms nearest to the defect, and any others that moved far or hold much spin, with the moments that VASP found in their spheres.

| Atom | From the defect (Å) | Offset x, y, z (Å) | Moved (Å) | Moment (μB) |
|---|---|---|---|---|
| Br52 (the defect's) | 0.00 | 0.00 0.00 0.00 | 0.66 | 0.02 |
| Zn18 | 2.49 | −2.09 0.25 −1.32 | 0.29 | 0.00 |
| Zn23 | 2.50 | 2.06 0.37 −1.37 | 0.38 | 0.02 |
| Zn19 | 3.26 | −0.03 0.16 3.26 | 1.00 | 0.00 |
| Cl6 | 3.60 | −1.95 2.53 −1.66 | 0.22 | 0.00 |
| Cl9 | 3.61 | 1.88 2.64 −1.59 | 0.31 | 0.01 |
| Sb53 | 3.69 | −1.62 −2.84 1.70 | 0.32 | 0.15 |
| Sb54 | 3.75 | 1.60 −2.92 1.73 | 0.40 | 0.09 |
| Se40 | 3.85 | 3.80 −0.58 −0.12 | 0.17 | 0.03 |
| Se48 | 3.92 | −3.85 −0.76 −0.10 | 0.13 | 0.00 |
| Se38 | 4.11 | −1.90 −0.69 −3.58 | 0.14 | 0.00 |
| Se41 | 4.12 | 2.00 −1.05 3.45 | 0.23 | 0.00 |
| Se42 | 4.13 | 1.94 −0.68 −3.59 | 0.15 | 0.00 |
| Se37 | 4.17 | −2.07 −1.03 3.48 | 0.26 | 0.00 |
| Sb56 | 4.24 | 1.80 3.21 2.12 | 0.64 | 0.00 |
| Sb55 | 4.32 | −2.16 3.39 1.57 | 0.35 | 0.32 |
| Se39 | 4.56 | −0.01 2.44 3.85 | 0.77 | 0.09 |
| Se47 | 5.36 | −0.05 −4.24 3.28 | 0.38 | 0.02 |
| Se51 | 5.51 | −4.01 2.27 3.02 | 0.25 | 0.12 |
| Se43 | 5.56 | 3.95 2.27 3.18 | 0.22 | 0.13 |
| Cl8 | 6.71 | 2.21 1.36 6.19 | 0.46 | 0.02 |
| Zn17 | 6.95 | 0.11 2.45 6.51 | 0.47 | 0.02 |

These pairs are much closer than any of their kind in the perfect crystal: Sb–Sb at 3.23 Å.

VASP's levels round the last filled one were these, in eV.

```
 spin component 1
 k-point     1 :       0.2300    0.2700    0.5000
  band No.  band energies     occupation
    229       0.9165      1.00000
    230       1.0058      1.00000
    231       1.1544      1.00000
    232       1.3950      1.00000
    233       2.5834      1.00000
    234       2.8381      1.00000
    235       4.1625      0.00000
    236       4.3328      0.00000
    237       4.3865      0.00000
    238       4.4783      0.00000
    239       4.5847      0.00000
    240       4.7404      0.00000
 spin component 2
 k-point     1 :       0.2300    0.2700    0.5000
  band No.  band energies     occupation
    227       0.8627      1.00000
    228       0.8892      1.00000
    229       0.9672      1.00000
    230       1.0841      1.00000
    231       1.2176      1.00000
    232       1.4438      1.00000
    233       3.3048      0.00000
    234       3.7883      0.00000
    235       4.2490      0.00000
    236       4.3940      0.00000
    237       4.5065      0.00000
    238       4.6211      0.00000
```

The mean potential at the atoms differs from the perfect cell's so that −0.028 eV is added to each, and the perfect cell's highest filled level, 1.482 eV, is taken away. The shares are from VASP's projections on the atoms.

| Spin | Band | Level (eV) | Filling | Atoms spanned | Largest shares |
|---|---|---|---|---|---|
| up | 233 | 1.07 | 1.00 | 8.5 | Se43 19%, Sb53 18%, Sb54 14% |
| up | 234 | 1.33 | 1.00 | 5.3 | Sb55 39%, Se51 11%, Se39 10% |
| up | 235 | 2.65 | 0.00 | 13.7 | Sb56 17%, Sb53 13%, Se39 11% |
| down | 232 | −0.07 | 1.00 | 13.2 | Se45 15%, Se43 11%, Se51 9% |
| down | 233 | 1.79 | 0.00 | 6.7 | Sb53 23%, Se43 18%, Sb54 18% |
| down | 234 | 2.28 | 0.00 | 5.7 | Sb55 39%, Se39 9%, Zn17 7% |

VASP's potentials at the atoms were these, in eV.

```
       1 -92.5906       2 -92.6494       3 -92.7154       4 -92.6605       5 -96.9834
       6 -97.0781       7 -97.2505       8 -96.9654       9 -97.0634      10 -97.1938
      11 -97.2695      12 -96.9954      13 -97.0562      14 -97.2793      15 -96.9960
      16 -97.2004      17 -42.7380      18 -42.6440      19 -42.4967      20 -42.7432
      21 -42.7817      22 -42.7865      23 -42.5766      24 -42.1021      25 -42.7284
      26 -42.7525      27 -42.8899      28 -42.3408      29 -42.1604      30 -42.7997
      31 -42.7220      32 -42.7942      33 -42.3704      34 -42.1821      35 -42.8185
      36 -42.7707      37 -60.1749      38 -60.5688      39 -60.1089      40 -59.7823
      41 -60.1727      42 -60.5732      43 -60.0903      44 -59.7106      45 -59.8567
      46 -60.4315      47 -60.5500      48 -59.8829      49 -60.0233      50 -60.4171
      51 -60.1920      52 -68.6481      53 -95.9338      54 -96.0647      55 -95.4456
      56 -96.0764
```

The point-charge model gives +0.178 eV for the images. Beyond 5.04 Å the 34 far atoms' potentials differ from the model's by −0.103 V, with a scatter of 0.141 V. So E_corr = 0.178 − (−1)(−0.103) = +0.075 eV.

E_defect − E_perfect = −645.3364 − (−650.7006) = 5.364 eV.

With the second sampling of k the same atoms gave this.

```
   1 F= -.64505232E+03 E0= -.64505232E+03  d E =-.293214E-21  mag=     2.0001
```

There the difference is −645.0523 − (−650.4129) = 5.361 eV. The error bar is √(0.004² + 0.141² + 0.002²), which is rounded to 0.14 eV.

Against the pure elements, with E_F = 0, E_f = 5.364 + (0.075) + (−14.157) − (−13.062) + (−1)(1.203) = 3.14 ± 0.14 eV. It becomes 3.14 + (0.04) − (−0.71) = 3.88 eV when Cl-rich and 3.14 + (−0.45) − (−0.95) = 3.64 eV when Cl-poor. The first start shown for this charge has a formation energy lower by 0.830 eV, and that one counts.

##### Its transition levels

Its lowest states cross where E_F = (2.31 − (−1.18))/2 = 1.75 eV, from +1 to −1.

#### The Li-on-Zn substitute, on site Zn1

##### Charge 0

VASP printed this energy after each step of the relaxation, in eV, and then these last iterations.

```
   1 F= -.64462747E+03 E0= -.64462747E+03  d E =-.503766E-07  mag=     1.0000
   1 F= -.64443520E+03 E0= -.64443520E+03  d E =-.644435E+03  mag=     1.0000
   2 F= -.64486420E+03 E0= -.64486420E+03  d E =-.644864E+03  mag=     1.0000
   3 F= -.64488058E+03 E0= -.64488058E+03  d E =-.644881E+03  mag=     1.0000
   4 F= -.64490714E+03 E0= -.64490714E+03  d E =-.644907E+03  mag=     1.0000
   5 F= -.64491060E+03 E0= -.64491060E+03  d E =-.644911E+03  mag=     1.0000
   6 F= -.64491305E+03 E0= -.64491305E+03  d E =-.644913E+03  mag=     1.0000
   1 F= -.64491372E+03 E0= -.64491372E+03  d E =-.710492E-07  mag=     1.0000

       N       E                     dE             d eps       ncg     rms          rms(c)
...
DAV:   5    -0.644915674807E+03   -0.11101E-02   -0.25293E-02  1032   0.519E-01    0.417E-01
DAV:   6    -0.644914614331E+03    0.10605E-02   -0.17597E-03  1216   0.501E-01    0.203E-01
DAV:   7    -0.644913624812E+03    0.98952E-03   -0.25334E-03  1320   0.652E-01    0.809E-02
DAV:   8    -0.644913661131E+03   -0.36319E-04   -0.29993E-03  1168   0.254E-01    0.133E-01
DAV:   9    -0.644913705910E+03   -0.44779E-04   -0.20411E-03  1168   0.320E-01    0.878E-02
DAV:  10    -0.644913722292E+03   -0.16382E-04   -0.20925E-04   576   0.447E-02
   1 F= -.64491372E+03 E0= -.64491372E+03  d E =-.710492E-07  mag=     1.0000

  free  energy   TOTEN  =      -644.91372229 eV
  energy  without entropy=     -644.91372222  energy(sigma->0) =     -644.91372226
```

It started from PET-MAD's structure, with the bonds round one or two ions bent to hold the extra charge, slightly shaken. In 8 steps F fell by 0.29 eV, E0 ended at −644.9137 eV, and the largest force ended at 0.034 eV/Å. The cell's moment is 1.00 μB. The relaxation and the second sampling of k took 26 min of wall time on 16 CPU cores.

Its atoms are Li 1, S 2 to 5, Cl 6 to 17, Zn 18 to 36, Se 37 to 52 and Sb 53 to 56. These are the relaxed atoms nearest to the defect, and any others that moved far or hold much spin, with the moments that VASP found in their spheres.

| Atom | From the defect (Å) | Offset x, y, z (Å) | Moved (Å) | Moment (μB) |
|---|---|---|---|---|
| Li1 (the defect's) | 0.00 | 0.00 0.00 0.00 | 0.28 | 0.00 |
| Cl14 | 2.34 | 0.00 2.34 0.17 | 0.10 | 0.00 |
| Cl6 | 2.41 | −2.08 −0.85 −0.85 | 0.20 | 0.01 |
| Cl9 | 2.41 | 2.09 −0.85 −0.85 | 0.18 | 0.01 |
| S2 | 2.50 | 0.01 −1.01 2.29 | 0.09 | 0.00 |
| Se40 | 3.65 | 0.02 0.06 −3.65 | 0.07 | 0.06 |
| Zn31 | 3.79 | 0.02 3.02 2.29 | 0.08 | 0.00 |
| Zn20 | 3.86 | −1.88 −0.30 3.36 | 0.10 | 0.00 |
| Zn25 | 3.88 | 1.90 −0.30 3.37 | 0.10 | 0.00 |
| Zn22 | 3.89 | 3.88 −0.11 0.26 | 0.09 | 0.00 |
| Zn32 | 3.89 | −3.88 −0.11 0.26 | 0.07 | 0.00 |
| Zn21 | 4.06 | 0.01 −3.29 2.39 | 0.05 | 0.00 |
| Cl8 | 4.19 | 0.00 −4.18 0.24 | 0.06 | 0.00 |
| Cl11 | 4.51 | −3.94 2.19 0.23 | 0.07 | 0.00 |

VASP's levels round the last filled one were these, in eV.

```
 spin component 1
 k-point     1 :       0.2300    0.2700    0.5000
  band No.  band energies     occupation
    222       0.5738      1.00000
    223       0.6201      1.00000
    224       0.6820      1.00000
    225       0.8914      1.00000
    226       1.0711      1.00000
    227       1.2094      1.00000
    228       3.8494      0.00000
    229       3.8869      0.00000
    230       3.9423      0.00000
    231       4.1084      0.00000
    232       4.1222      0.00000
    233       4.2354      0.00000
 spin component 2
 k-point     1 :       0.2300    0.2700    0.5000
  band No.  band energies     occupation
    221       0.5793      1.00000
    222       0.6266      1.00000
    223       0.6451      1.00000
    224       0.7031      1.00000
    225       0.9243      1.00000
    226       1.1802      1.00000
    227       1.3478      0.00000
    228       3.8825      0.00000
    229       3.9412      0.00000
    230       3.9871      0.00000
    231       4.1376      0.00000
    232       4.1470      0.00000
```

The mean potential at the atoms differs from the perfect cell's so that +0.035 eV is added to each, and the perfect cell's highest filled level, 1.482 eV, is taken away. The shares are from VASP's projections on the atoms.

| Spin | Band | Level (eV) | Filling | Atoms spanned | Largest shares |
|---|---|---|---|---|---|
| up | 227 | −0.24 | 1.00 | 20.7 | Se44 8%, Se52 8%, Se48 7% |
| up | 228 | 2.40 | 0.00 | 13.4 | Sb55 14%, Sb56 14%, Sb54 8% |
| up | 229 | 2.44 | 0.00 | 15.2 | Sb53 9%, Sb55 9%, Sb56 9% |
| up | 230 | 2.49 | 0.00 | 12 | Sb53 13%, Sb54 12%, Sb56 11% |
| down | 226 | −0.27 | 1.00 | 19 | Se40 8%, Se44 8%, Se52 8% |
| down | 227 | −0.10 | 0.00 | 19.8 | Se48 8%, Se52 8%, Se44 8% |
| down | 228 | 2.43 | 0.00 | 13.3 | Sb55 15%, Sb56 15%, Se40 8% |
| down | 229 | 2.49 | 0.00 | 15.3 | Sb56 9%, Sb55 9%, Sb53 9% |

The orbital that holds the hole, or part of it, spans 19.8 atoms and lies near the valence band's edge, so the hole has gone to the band. From this start the defect doesn't localise that carrier, so this isn't counted as a charge state of its own. The carrier is taken as free, which leaves out any weaker binding.

##### Charge −1

VASP printed this energy after each step of the relaxation, in eV, and then these last iterations.

```
   1 F= -.64330220E+03 E0= -.64330220E+03  d E =-.566630E-14
   1 F= -.64351879E+03 E0= -.64351879E+03  d E =-.643519E+03
   2 F= -.64354763E+03 E0= -.64354763E+03  d E =-.643548E+03
   3 F= -.64356958E+03 E0= -.64356958E+03  d E =-.643570E+03
   4 F= -.64357137E+03 E0= -.64357137E+03  d E =-.643571E+03
   5 F= -.64357542E+03 E0= -.64357542E+03  d E =-.643575E+03
   6 F= -.64357612E+03 E0= -.64357612E+03  d E =-.643576E+03
   7 F= -.64357680E+03 E0= -.64357680E+03  d E =-.643577E+03
   1 F= -.64357708E+03 E0= -.64357708E+03  d E =-.368396E-14

       N       E                     dE             d eps       ncg     rms          rms(c)
...
DAV:   2    -0.643601455663E+03    0.51991E-01   -0.26848E-01   488   0.243E+00    0.121E+00
DAV:   3    -0.643575740117E+03    0.25716E-01   -0.10006E-01   520   0.879E-01    0.390E-01
DAV:   4    -0.643577023489E+03   -0.12834E-02   -0.40060E-02   656   0.804E-01    0.355E-01
DAV:   5    -0.643577265200E+03   -0.24171E-03   -0.43057E-03   568   0.283E-01    0.268E-01
DAV:   6    -0.643577116626E+03    0.14857E-03   -0.40038E-04   344   0.121E-01    0.151E-01
DAV:   7    -0.643577076961E+03    0.39665E-04   -0.97210E-04   448   0.119E-01
   1 F= -.64357708E+03 E0= -.64357708E+03  d E =-.368396E-14

  free  energy   TOTEN  =      -643.57707696 eV
  energy  without entropy=     -643.57707696  energy(sigma->0) =     -643.57707696
```

At this charge every ion could keep its nominal one. It started from the perfect crystal's positions, slightly shaken. In 9 steps F fell by 0.27 eV, E0 ended at −643.5771 eV, and the largest force ended at 0.023 eV/Å. Its electrons are even in number, and this run had no unpaired spins. The relaxation and the second sampling of k took 8 min of wall time on 16 CPU cores.

Its atoms are Li 1, S 2 to 5, Cl 6 to 17, Zn 18 to 36, Se 37 to 52 and Sb 53 to 56. These are the relaxed atoms nearest to the defect, and any others that moved far.

| Atom | From the defect (Å) | Offset x, y, z (Å) | Moved (Å) |
|---|---|---|---|
| Li1 (the defect's) | 0.00 | 0.00 0.00 0.00 | 0.29 |
| Cl14 | 2.34 | 0.00 2.34 0.17 | 0.11 |
| Cl9 | 2.39 | 2.09 −0.87 −0.79 | 0.16 |
| Cl6 | 2.39 | −2.08 −0.88 −0.80 | 0.17 |
| S2 | 2.50 | 0.01 −1.00 2.29 | 0.09 |
| Se40 | 3.56 | 0.00 0.01 −3.56 | 0.04 |
| Zn31 | 3.80 | 0.02 3.03 2.29 | 0.08 |
| Zn20 | 3.86 | −1.88 −0.28 3.36 | 0.09 |
| Zn25 | 3.87 | 1.90 −0.28 3.36 | 0.09 |
| Zn32 | 3.89 | −3.88 −0.11 0.27 | 0.07 |
| Zn22 | 3.91 | 3.90 −0.08 0.26 | 0.05 |
| Zn21 | 4.06 | 0.00 −3.29 2.39 | 0.06 |
| Cl8 | 4.19 | −0.01 −4.18 0.24 | 0.05 |
| Cl11 | 4.52 | −3.94 2.19 0.23 | 0.06 |

VASP's levels round the last filled one were these, in eV.

```
 k-point     1 :       0.2300    0.2700    0.5000
  band No.  band energies     occupation
    222       0.6536      2.00000
    223       0.7056      2.00000
    224       0.7702      2.00000
    225       1.0161      2.00000
    226       1.1701      2.00000
    227       1.3351      2.00000
    228       3.9167      0.00000
    229       3.9423      0.00000
    230       4.0218      0.00000
    231       4.1788      0.00000
    232       4.2485      0.00000
    233       4.3001      0.00000
```

The mean potential at the atoms differs from the perfect cell's so that +0.005 eV is added to each, and the perfect cell's highest filled level, 1.482 eV, is taken away. The shares are from VASP's projections on the atoms.

| Band | Level (eV) | Filling | Atoms spanned | Largest shares |
|---|---|---|---|---|
| 227 | −0.14 | 1.00 | 21 | Se48 8%, Se44 7%, Se52 7% |
| 228 | 2.44 | 0.00 | 12.1 | Sb56 15%, Sb55 15%, Se40 12% |
| 229 | 2.47 | 0.00 | 13.4 | Se52 12%, Se44 12%, Sb55 11% |

VASP's potentials at the atoms were these, in eV.

```
       1 -28.9459       2 -92.0038       3 -92.5574       4 -92.5810       5 -92.5657
       6 -96.3805       7 -97.0410       8 -96.9548       9 -96.3522      10 -97.0357
      11 -96.9575      12 -97.0671      13 -97.0818      14 -96.1583      15 -97.0558
      16 -97.0799      17 -96.9971      18 -42.5522      19 -42.4727      20 -42.5756
      21 -42.5045      22 -42.5445      23 -42.5461      24 -42.4723      25 -42.5740
      26 -42.6215      27 -42.6927      28 -42.5535      29 -42.4782      30 -42.7235
      31 -42.4303      32 -42.5404      33 -42.5576      34 -42.4780      35 -42.7245
      36 -42.6314      37 -60.1092      38 -60.2659      39 -60.4336      40 -60.8329
      41 -60.1218      42 -60.2672      43 -60.4231      44 -60.8080      45 -60.1202
      46 -60.2888      47 -60.3818      48 -60.7847      49 -60.1311      50 -60.2920
      51 -60.3861      52 -60.8152      53 -96.5223      54 -96.5262      55 -96.5721
      56 -96.5727
```

The point-charge model gives +0.178 eV for the images. Beyond 5.04 Å the 34 far atoms' potentials differ from the model's by +0.028 V, with a scatter of 0.064 V. So E_corr = 0.178 − (−1)(0.028) = +0.206 eV.

E_defect − E_perfect = −643.5771 − (−650.7006) = 7.124 eV.

With the second sampling of k the same atoms gave this.

```
   1 F= -.64329838E+03 E0= -.64329838E+03  d E =-.199312E-23
```

There the difference is −643.2984 − (−650.4129) = 7.114 eV. The error bar is √(0.009² + 0.064² + 0.001²), which is rounded to 0.07 eV.

Against the pure elements, with E_F = 0, E_f = 7.124 + (0.206) + (−8.558) − (−2.315) + (−1)(1.203) = −0.12 ± 0.07 eV. It becomes −0.12 + (−1.61) − (−2.99) = 1.27 eV when Cl-rich and −0.12 + (−1.12) − (−2.75) = 1.51 eV when Cl-poor.

##### Its transition levels

Only charge −1 counts as a state of its own, so no level is found.

#### The Mg-on-Sb substitute, on site Sb1

##### Charge +1, with two parallel spins

VASP printed this energy after each step of the relaxation, in eV, and then these last iterations.

```
   1 F= -.63147573E+03 E0= -.63147573E+03  d E =-.167441E-13  mag=     2.0000
   1 F= -.63156958E+03 E0= -.63156958E+03  d E =-.631570E+03  mag=     2.0000
   2 F= -.63159862E+03 E0= -.63159862E+03  d E =-.631599E+03  mag=     2.0000
   3 F= -.63162420E+03 E0= -.63162420E+03  d E =-.631624E+03  mag=     2.0000
   4 F= -.63163769E+03 E0= -.63163769E+03  d E =-.631638E+03  mag=     2.0000
   5 F= -.63164767E+03 E0= -.63164767E+03  d E =-.631648E+03  mag=     2.0000
   6 F= -.63165367E+03 E0= -.63165367E+03  d E =-.631654E+03  mag=     2.0000
   7 F= -.63165708E+03 E0= -.63165708E+03  d E =-.631657E+03  mag=     2.0000
   8 F= -.63165888E+03 E0= -.63165888E+03  d E =-.631659E+03  mag=     2.0000
   1 F= -.63166001E+03 E0= -.63166001E+03  d E =-.224554E-21  mag=     2.0000

       N       E                     dE             d eps       ncg     rms          rms(c)
DAV:   1    -0.631714582600E+03   -0.63171E+03   -0.42539E+00   984   0.476E+00    0.316E+00
DAV:   2    -0.631677143179E+03    0.37439E-01   -0.21059E-01   992   0.228E+00    0.104E+00
DAV:   3    -0.631659006519E+03    0.18137E-01   -0.72671E-02  1064   0.979E-01    0.338E-01
DAV:   4    -0.631659877483E+03   -0.87096E-03   -0.25985E-02  1296   0.736E-01    0.286E-01
DAV:   5    -0.631660096527E+03   -0.21904E-03   -0.29688E-03  1160   0.228E-01    0.217E-01
DAV:   6    -0.631660012543E+03    0.83984E-04   -0.31334E-04   648   0.137E-01
   1 F= -.63166001E+03 E0= -.63166001E+03  d E =-.224554E-21  mag=     2.0000

  free  energy   TOTEN  =      -631.66001254 eV
  energy  without entropy=     -631.66001254  energy(sigma->0) =     -631.66001254
```

It started from the neutral state's atoms. In 10 steps F fell by 0.18 eV, E0 ended at −631.6600 eV, and the largest force ended at 0.022 eV/Å. The cell's moment was held at 2.00 μB. The relaxation and the second sampling of k took 17 min of wall time on 16 CPU cores.

Its atoms are Mg 1, S 2 to 5, Cl 6 to 17, Zn 18 to 37, Se 38 to 53 and Sb 54 to 56. These are the relaxed atoms nearest to the defect, and any others that moved far or hold much spin, with the moments that VASP found in their spheres.

| Atom | From the defect (Å) | Offset x, y, z (Å) | Moved (Å) | Moment (μB) |
|---|---|---|---|---|
| Mg1 (the defect's) | 0.00 | 0.00 0.00 0.00 | 0.88 | 0.00 |
| Cl13 | 2.51 | 0.00 −1.30 −2.15 | 0.17 | 0.01 |
| Se49 | 2.68 | 1.70 −1.03 1.79 | 0.58 | 0.10 |
| Se45 | 2.68 | −1.71 −1.03 1.79 | 0.58 | 0.10 |
| Se50 | 2.81 | −1.86 1.94 −0.82 | 0.15 | 0.03 |
| Se38 | 2.82 | 1.87 1.96 −0.79 | 0.14 | 0.03 |
| Se39 | 3.32 | −0.01 1.88 2.74 | 0.16 | 0.43 |
| Zn19 | 3.52 | 0.01 2.82 −2.11 | 0.10 | 0.01 |
| Zn35 | 3.68 | −1.88 2.78 1.51 | 0.15 | 0.00 |
| Zn20 | 3.69 | 1.88 2.78 1.54 | 0.16 | 0.00 |
| Sb54 | 3.99 | 3.90 0.01 0.84 | 0.06 | 0.04 |
| Sb56 | 4.00 | −3.91 0.00 0.84 | 0.05 | 0.04 |
| Zn30 | 4.19 | 1.95 −3.41 1.46 | 0.08 | 0.01 |
| Zn25 | 4.21 | −1.95 −3.42 1.48 | 0.07 | 0.01 |

VASP's levels round the last filled one were these, in eV.

```
 spin component 1
 k-point     1 :       0.2300    0.2700    0.5000
  band No.  band energies     occupation
    226       0.5581      1.00000
    227       0.6558      1.00000
    228       0.7493      1.00000
    229       0.8910      1.00000
    230       0.9977      1.00000
    231       1.2862      1.00000
    232       3.9010      0.00000
    233       3.9821      0.00000
    234       4.0924      0.00000
    235       4.2534      0.00000
    236       4.3817      0.00000
    237       4.4879      0.00000
 spin component 2
 k-point     1 :       0.2300    0.2700    0.5000
  band No.  band energies     occupation
    224       0.4934      1.00000
    225       0.5548      1.00000
    226       0.6712      1.00000
    227       0.7593      1.00000
    228       0.9081      1.00000
    229       1.0849      1.00000
    230       1.5058      0.00000
    231       1.8723      0.00000
    232       3.9918      0.00000
    233       4.0576      0.00000
    234       4.1473      0.00000
    235       4.2960      0.00000
```

The mean potential at the atoms differs from the perfect cell's so that +0.178 eV is added to each, and the perfect cell's highest filled level, 1.482 eV, is taken away. The shares are from VASP's projections on the atoms.

| Spin | Band | Level (eV) | Filling | Atoms spanned | Largest shares |
|---|---|---|---|---|---|
| up | 231 | −0.02 | 1.00 | 16.8 | Se42 9%, Se46 9%, Se41 8% |
| up | 232 | 2.60 | 0.00 | 9.4 | Sb55 23%, Sb54 12%, Se53 11% |
| down | 229 | −0.22 | 1.00 | 14.9 | Se46 10%, Se42 10%, Se49 9% |
| down | 230 | 0.20 | 0.00 | 15.7 | Se41 9%, Se42 9%, Se53 9% |
| down | 231 | 0.57 | 0.00 | 3 | Se39 57%, Se45 6%, Se49 6% |

The orbital that holds the hole, or part of it, spans 15.7 atoms and lies near the valence band's edge, so the hole has gone to the band. From this start the defect doesn't localise that carrier, so this isn't counted as a charge state of its own. The carrier is taken as free, which leaves out any weaker binding.

##### Charge +1, another start, started with one Sb oxidised by two

VASP printed this energy after each step of the relaxation, in eV, and then these last iterations.

```
   1 F= -.62696554E+03 E0= -.62696554E+03  d E =-.361106E-28
   1 F= -.62921069E+03 E0= -.62921069E+03  d E =-.629211E+03
   2 F= -.63036677E+03 E0= -.63036677E+03  d E =-.630367E+03
   3 F= -.63092572E+03 E0= -.63092572E+03  d E =-.630926E+03
   4 F= -.63120993E+03 E0= -.63120993E+03  d E =-.631210E+03
   5 F= -.63135750E+03 E0= -.63135750E+03  d E =-.631358E+03
   6 F= -.63142468E+03 E0= -.63142468E+03  d E =-.631425E+03
   7 F= -.63150689E+03 E0= -.63150689E+03  d E =-.631507E+03
   8 F= -.63152766E+03 E0= -.63152766E+03  d E =-.631528E+03
   9 F= -.63154382E+03 E0= -.63154382E+03  d E =-.631544E+03
  10 F= -.63155057E+03 E0= -.63155057E+03  d E =-.631551E+03
  11 F= -.63155537E+03 E0= -.63155537E+03  d E =-.631555E+03
  12 F= -.63155854E+03 E0= -.63155854E+03  d E =-.631559E+03
  13 F= -.63156019E+03 E0= -.63156019E+03  d E =-.631560E+03
   1 F= -.63156111E+03 E0= -.63156111E+03  d E =-.827524E-11

       N       E                     dE             d eps       ncg     rms          rms(c)
...
DAV:   2    -0.631613893906E+03    0.93468E-01   -0.97327E-01   564   0.431E+00    0.171E+00
DAV:   3    -0.631589587575E+03    0.24306E-01   -0.86477E-01   616   0.233E+00    0.112E+00
DAV:   4    -0.631557440970E+03    0.32147E-01   -0.24307E-01   636   0.164E+00    0.413E-01
DAV:   5    -0.631561295103E+03   -0.38541E-02   -0.35843E-02   512   0.514E-01    0.290E-01
DAV:   6    -0.631561212550E+03    0.82552E-04   -0.69257E-03   544   0.335E-01    0.241E-01
DAV:   7    -0.631561110202E+03    0.10235E-03   -0.10208E-03   496   0.136E-01
   1 F= -.63156111E+03 E0= -.63156111E+03  d E =-.827524E-11

  free  energy   TOTEN  =      -631.56111020 eV
  energy  without entropy=     -631.56111020  energy(sigma->0) =     -631.56111020
```

It started from the atoms of charge 0, with that cation's neighbours drawn in. In 15 steps F fell by 4.60 eV, E0 ended at −631.5611 eV, and the largest force ended at 0.029 eV/Å. Its electrons are even in number, and this run had no unpaired spins. The relaxation and the second sampling of k took 16 min of wall time on 16 CPU cores.

Its atoms are Mg 1, S 2 to 5, Cl 6 to 17, Zn 18 to 37, Se 38 to 53 and Sb 54 to 56. These are the relaxed atoms nearest to the defect, and any others that moved far.

| Atom | From the defect (Å) | Offset x, y, z (Å) | Moved (Å) |
|---|---|---|---|
| Mg1 (the defect's) | 0.00 | 0.00 0.00 0.00 | 0.68 |
| Se45 | 2.68 | −1.77 −1.25 1.58 | 0.53 |
| Se49 | 2.69 | 1.77 −1.27 1.57 | 0.52 |
| Cl13 | 2.73 | −0.01 −1.44 −2.32 | 0.25 |
| Se39 | 2.80 | −0.02 1.56 2.33 | 0.13 |
| Se38 | 2.82 | 1.88 1.81 −1.05 | 0.07 |
| Se50 | 2.83 | −1.92 1.80 −1.05 | 0.08 |
| Zn20 | 3.47 | 1.87 2.62 1.30 | 0.13 |
| Zn35 | 3.48 | −1.90 2.62 1.29 | 0.12 |
| Zn19 | 3.51 | −0.01 2.61 −2.34 | 0.09 |
| Sb54 | 3.94 | 3.90 −0.22 0.54 | 0.10 |
| Sb56 | 3.95 | −3.91 −0.22 0.54 | 0.09 |
| Zn30 | 4.32 | 1.96 −3.65 1.22 | 0.05 |
| Zn25 | 4.32 | −1.96 −3.64 1.26 | 0.06 |

VASP's levels round the last filled one were these, in eV.

```
 k-point     1 :       0.2300    0.2700    0.5000
  band No.  band energies     occupation
    225       0.5383      2.00000
    226       0.6209      2.00000
    227       0.6761      2.00000
    228       0.8672      2.00000
    229       0.9923      2.00000
    230       1.1777      2.00000
    231       1.3724      0.00000
    232       3.9129      0.00000
    233       3.9777      0.00000
    234       4.1043      0.00000
    235       4.2018      0.00000
    236       4.3218      0.00000
```

The mean potential at the atoms differs from the perfect cell's so that +0.187 eV is added to each, and the perfect cell's highest filled level, 1.482 eV, is taken away. The shares are from VASP's projections on the atoms.

| Band | Level (eV) | Filling | Atoms spanned | Largest shares |
|---|---|---|---|---|
| 230 | −0.12 | 1.00 | 12.7 | Se39 19%, Se49 9%, Se53 8% |
| 231 | 0.08 | 0.00 | 14.8 | Se39 15%, Se45 9%, Se49 8% |

The orbital that holds the hole, or part of it, spans 14.8 atoms and lies near the valence band's edge, so the hole has gone to the band. From this start the defect doesn't localise that carrier, so this isn't counted as a charge state of its own. The carrier is taken as free, which leaves out any weaker binding.

##### Charge 0

VASP printed this energy after each step of the relaxation, in eV, and then these last iterations.

```
   1 F= -.63001709E+03 E0= -.63001709E+03  d E =-.673930E-11  mag=     1.0000
   1 F= -.63007564E+03 E0= -.63007564E+03  d E =-.630076E+03  mag=     1.0000
   2 F= -.63017766E+03 E0= -.63017766E+03  d E =-.630178E+03  mag=     1.0000
   3 F= -.63019094E+03 E0= -.63019094E+03  d E =-.630191E+03  mag=     1.0000
   4 F= -.63021500E+03 E0= -.63021500E+03  d E =-.630215E+03  mag=     1.0000
   5 F= -.63021954E+03 E0= -.63021954E+03  d E =-.630220E+03  mag=     1.0000
   6 F= -.63022513E+03 E0= -.63022513E+03  d E =-.630225E+03  mag=     1.0000
   7 F= -.63022913E+03 E0= -.63022913E+03  d E =-.630229E+03  mag=     1.0000
   8 F= -.63023170E+03 E0= -.63023170E+03  d E =-.630232E+03  mag=     1.0000
   9 F= -.63023252E+03 E0= -.63023252E+03  d E =-.630233E+03  mag=     1.0000
   1 F= -.63023275E+03 E0= -.63023275E+03  d E =-.294351E-11  mag=     1.0000

       N       E                     dE             d eps       ncg     rms          rms(c)
...
DAV:   3    -0.630232950168E+03    0.54203E-01   -0.19310E-01  1024   0.115E+00    0.625E-01
DAV:   4    -0.630232788444E+03    0.16172E-03   -0.93567E-02  1544   0.134E+00    0.420E-01
DAV:   5    -0.630233678016E+03   -0.88957E-03   -0.16032E-02  1072   0.387E-01    0.430E-01
DAV:   6    -0.630233247081E+03    0.43093E-03   -0.11271E-03  1072   0.192E-01    0.251E-01
DAV:   7    -0.630232805417E+03    0.44166E-03   -0.21883E-03  1064   0.249E-01    0.985E-02
DAV:   8    -0.630232751307E+03    0.54110E-04   -0.61017E-04   952   0.110E-01
   1 F= -.63023275E+03 E0= -.63023275E+03  d E =-.294351E-11  mag=     1.0000

  free  energy   TOTEN  =      -630.23275131 eV
  energy  without entropy=     -630.23275131  energy(sigma->0) =     -630.23275131
```

It has 1 hole more than the nominal charges would give. It started from PET-MAD's structure, with the bonds round one or two ions bent to hold the extra charge, slightly shaken. In 11 steps F fell by 0.22 eV, E0 ended at −630.2328 eV, and the largest force ended at 0.049 eV/Å. The cell's moment is 1.00 μB. The relaxation and the second sampling of k took 15 min of wall time on 16 CPU cores.

Its atoms are Mg 1, S 2 to 5, Cl 6 to 17, Zn 18 to 37, Se 38 to 53 and Sb 54 to 56. These are the relaxed atoms nearest to the defect, and any others that moved far or hold much spin, with the moments that VASP found in their spheres.

| Atom | From the defect (Å) | Offset x, y, z (Å) | Moved (Å) | Moment (μB) |
|---|---|---|---|---|
| Mg1 (the defect's) | 0.00 | 0.00 0.00 0.00 | 0.63 | 0.00 |
| Se45 | 2.70 | −1.77 −1.27 1.59 | 0.46 | 0.06 |
| Se49 | 2.70 | 1.77 −1.26 1.60 | 0.46 | 0.06 |
| Cl13 | 2.73 | 0.01 −1.36 −2.37 | 0.27 | 0.00 |
| Se39 | 2.81 | −0.01 1.61 2.31 | 0.11 | 0.28 |
| Se50 | 2.86 | −1.89 1.84 −1.12 | 0.07 | 0.00 |
| Se38 | 2.87 | 1.90 1.84 −1.11 | 0.08 | 0.00 |
| Zn20 | 3.45 | 1.91 2.59 1.25 | 0.16 | 0.01 |
| Zn35 | 3.46 | −1.93 2.60 1.23 | 0.13 | 0.01 |
| Zn19 | 3.57 | 0.02 2.68 −2.35 | 0.12 | 0.00 |
| Sb56 | 3.97 | −3.92 −0.28 0.55 | 0.08 | 0.00 |
| Sb54 | 3.98 | 3.93 −0.27 0.55 | 0.07 | 0.00 |
| Zn30 | 4.26 | 1.94 −3.63 1.10 | 0.09 | 0.01 |
| Zn25 | 4.27 | −1.93 −3.64 1.10 | 0.08 | 0.01 |

VASP's levels round the last filled one were these, in eV.

```
 spin component 1
 k-point     1 :       0.2300    0.2700    0.5000
  band No.  band energies     occupation
    226       0.6706      1.00000
    227       0.7480      1.00000
    228       0.9191      1.00000
    229       1.0276      1.00000
    230       1.1468      1.00000
    231       1.3624      1.00000
    232       4.0060      0.00000
    233       4.0470      0.00000
    234       4.1409      0.00000
    235       4.2200      0.00000
    236       4.3853      0.00000
    237       4.5873      0.00000
 spin component 2
 k-point     1 :       0.2300    0.2700    0.5000
  band No.  band energies     occupation
    225       0.6677      1.00000
    226       0.7245      1.00000
    227       0.8253      1.00000
    228       0.9845      1.00000
    229       1.0884      1.00000
    230       1.3308      1.00000
    231       1.6884      0.00000
    232       4.0241      0.00000
    233       4.0627      0.00000
    234       4.1569      0.00000
    235       4.2308      0.00000
    236       4.4033      0.00000
```

The mean potential at the atoms differs from the perfect cell's so that +0.159 eV is added to each, and the perfect cell's highest filled level, 1.482 eV, is taken away. The shares are from VASP's projections on the atoms.

| Spin | Band | Level (eV) | Filling | Atoms spanned | Largest shares |
|---|---|---|---|---|---|
| up | 231 | 0.04 | 1.00 | 17.4 | Se42 9%, Se46 9%, Se45 9% |
| up | 232 | 2.68 | 0.00 | 10.2 | Sb55 21%, Sb54 13%, Se53 13% |
| down | 230 | 0.01 | 1.00 | 16.5 | Se41 9%, Se53 8%, Se45 8% |
| down | 231 | 0.37 | 0.00 | 6.2 | Se39 36%, Se45 8%, Se49 8% |

E_defect − E_perfect = −630.2328 − (−650.7006) = 20.468 eV.

With the second sampling of k the same atoms gave this.

```
   1 F= -.62971781E+03 E0= -.62971781E+03  d E =-.133094E-14  mag=     1.0000
```

There the difference is −629.7178 − (−650.4129) = 20.695 eV. The error bar is √(0.227² + 0.001²), which is rounded to 0.23 eV.

Against the pure elements, with E_F = 0, E_f = 20.468 + (−25.542) − (−4.028) = −1.05 ± 0.23 eV. It becomes −1.05 + (−0.69) − (−4.16) = 2.42 eV when Cl-rich and −1.05 + (0.04) − (−3.67) = 2.66 eV when Cl-poor.

##### Charge −1

VASP printed this energy after each step of the relaxation, in eV, and then these last iterations.

```
   1 F= -.62809107E+03 E0= -.62809107E+03  d E =-.211451E-18
   1 F= -.62834661E+03 E0= -.62834661E+03  d E =-.628347E+03
   2 F= -.62845859E+03 E0= -.62845859E+03  d E =-.628459E+03
   3 F= -.62854400E+03 E0= -.62854400E+03  d E =-.628544E+03
   4 F= -.62857310E+03 E0= -.62857310E+03  d E =-.628573E+03
   5 F= -.62858384E+03 E0= -.62858384E+03  d E =-.628584E+03
   6 F= -.62858945E+03 E0= -.62858945E+03  d E =-.628589E+03
   7 F= -.62859280E+03 E0= -.62859280E+03  d E =-.628593E+03
   8 F= -.62859450E+03 E0= -.62859450E+03  d E =-.628594E+03
   9 F= -.62859588E+03 E0= -.62859588E+03  d E =-.628596E+03
   1 F= -.62859661E+03 E0= -.62859661E+03  d E =-.173847E-16

       N       E                     dE             d eps       ncg     rms          rms(c)
...
DAV:   2    -0.628630923040E+03    0.74401E-01   -0.40475E-01   492   0.295E+00    0.141E+00
DAV:   3    -0.628594745380E+03    0.36178E-01   -0.13297E-01   520   0.112E+00    0.508E-01
DAV:   4    -0.628596332645E+03   -0.15873E-02   -0.59195E-02   704   0.936E-01    0.385E-01
DAV:   5    -0.628596802750E+03   -0.47010E-03   -0.61899E-03   560   0.356E-01    0.318E-01
DAV:   6    -0.628596647961E+03    0.15479E-03   -0.81010E-04   536   0.162E-01    0.167E-01
DAV:   7    -0.628596606489E+03    0.41473E-04   -0.83286E-04   456   0.981E-02
   1 F= -.62859661E+03 E0= -.62859661E+03  d E =-.173847E-16

  free  energy   TOTEN  =      -628.59660649 eV
  energy  without entropy=     -628.59660649  energy(sigma->0) =     -628.59660649
```

At this charge every ion could keep its nominal one. It started from the perfect crystal's positions, slightly shaken. In 11 steps F fell by 0.51 eV, E0 ended at −628.5966 eV, and the largest force ended at 0.025 eV/Å. Its electrons are even in number, and this run had no unpaired spins. The relaxation and the second sampling of k took 13 min of wall time on 16 CPU cores.

Its atoms are Mg 1, S 2 to 5, Cl 6 to 17, Zn 18 to 37, Se 38 to 53 and Sb 54 to 56. These are the relaxed atoms nearest to the defect, and any others that moved far.

| Atom | From the defect (Å) | Offset x, y, z (Å) | Moved (Å) |
|---|---|---|---|
| Mg1 (the defect's) | 0.00 | 0.00 0.00 0.00 | 0.32 |
| Se39 | 2.54 | 0.00 1.62 1.96 | 0.09 |
| Se49 | 2.64 | 1.83 −1.44 1.24 | 0.37 |
| Se45 | 2.64 | −1.84 −1.44 1.23 | 0.38 |
| Se38 | 2.99 | 1.88 1.78 −1.49 | 0.09 |
| Se50 | 3.00 | −1.90 1.79 −1.49 | 0.08 |
| Cl13 | 3.20 | −0.01 −1.44 −2.85 | 0.19 |
| Zn35 | 3.32 | −1.89 2.59 0.89 | 0.16 |
| Zn20 | 3.32 | 1.89 2.58 0.89 | 0.17 |
| Zn19 | 3.75 | 0.00 2.57 −2.73 | 0.06 |
| Sb54 | 3.92 | 3.90 −0.35 0.17 | 0.09 |
| Sb56 | 3.92 | −3.90 −0.34 0.16 | 0.08 |
| Zn30 | 4.29 | 1.96 −3.75 0.67 | 0.11 |
| Zn25 | 4.29 | −1.98 −3.76 0.64 | 0.14 |

VASP's levels round the last filled one were these, in eV.

```
 k-point     1 :       0.2300    0.2700    0.5000
  band No.  band energies     occupation
    226       0.8870      2.00000
    227       0.9192      2.00000
    228       1.1097      2.00000
    229       1.2268      2.00000
    230       1.4062      2.00000
    231       1.6545      2.00000
    232       4.1148      0.00000
    233       4.2186      0.00000
    234       4.2562      0.00000
    235       4.3636      0.00000
    236       4.5675      0.00000
    237       4.6823      0.00000
```

The mean potential at the atoms differs from the perfect cell's so that +0.145 eV is added to each, and the perfect cell's highest filled level, 1.482 eV, is taken away. The shares are from VASP's projections on the atoms.

| Band | Level (eV) | Filling | Atoms spanned | Largest shares |
|---|---|---|---|---|
| 231 | 0.32 | 1.00 | 8.9 | Se39 27%, Se49 7%, Se53 7% |
| 232 | 2.78 | 0.00 | 15.3 | Sb55 20%, Se41 7%, Se53 7% |

VASP's potentials at the atoms were these, in eV.

```
       1 -43.0342       2 -92.9631       3 -93.0012       4 -92.9954       5 -92.9697
       6 -97.3362       7 -97.2738       8 -97.3858       9 -97.3962      10 -97.2075
      11 -97.3993      12 -97.4111      13 -97.4721      14 -97.4045      15 -97.4272
      16 -97.2043      17 -97.3964      18 -43.0924      19 -42.6355      20 -42.0978
      21 -43.0423      22 -42.9870      23 -43.0914      24 -42.6187      25 -42.1311
      26 -43.0220      27 -42.9885      28 -43.0930      29 -42.5795      30 -42.1271
      31 -43.1289      32 -42.9866      33 -43.0974      34 -42.6099      35 -42.0933
      36 -43.0239      37 -42.9883      38 -60.0807      39 -58.9839      40 -60.7470
      41 -60.5908      42 -59.9318      43 -59.9879      44 -60.7184      45 -59.9244
      46 -59.9225      47 -60.0607      48 -60.7164      49 -59.9243      50 -60.0692
      51 -59.9802      52 -60.7152      53 -60.5947      54 -96.1447      55 -96.3608
      56 -96.1460
```

The point-charge model gives +0.178 eV for the images. Beyond 5.04 Å the 38 far atoms' potentials differ from the model's by +0.173 V, with a scatter of 0.075 V. So E_corr = 0.178 − (−1)(0.173) = +0.351 eV.

E_defect − E_perfect = −628.5966 − (−650.7006) = 22.104 eV.

With the second sampling of k the same atoms gave this.

```
   1 F= -.62822865E+03 E0= -.62822865E+03  d E =-.899025E-19
```

There the difference is −628.2287 − (−650.4129) = 22.184 eV. The error bar is √(0.080² + 0.075² + 0.001²), which is rounded to 0.11 eV.

Against the pure elements, with E_F = 0, E_f = 22.104 + (0.351) + (−25.542) − (−4.028) + (−1)(1.203) = −0.26 ± 0.11 eV. It becomes −0.26 + (−0.69) − (−4.16) = 3.21 eV when Cl-rich and −0.26 + (0.04) − (−3.67) = 3.45 eV when Cl-poor.

##### Its transition levels

Its lowest states cross where E_F = (−0.26 − (−1.05))/1 = 0.78 eV, from 0 to −1.

#### The Zr-on-Sb substitute, on site Sb1

##### Charge +1

VASP printed this energy after each step of the relaxation, in eV, and then these last iterations.

```
   1 F= -.65148753E+03 E0= -.65148753E+03  d E =-.599324E-12
   1 F= -.65215877E+03 E0= -.65215877E+03  d E =-.652159E+03
   2 F= -.65239356E+03 E0= -.65239356E+03  d E =-.652394E+03
   3 F= -.65247756E+03 E0= -.65247756E+03  d E =-.652478E+03
   4 F= -.65252545E+03 E0= -.65252545E+03  d E =-.652525E+03
   5 F= -.65253411E+03 E0= -.65253411E+03  d E =-.652534E+03
   6 F= -.65253795E+03 E0= -.65253795E+03  d E =-.652538E+03
   7 F= -.65253970E+03 E0= -.65253970E+03  d E =-.652540E+03
   8 F= -.65254038E+03 E0= -.65254038E+03  d E =-.652540E+03
   9 F= -.65254082E+03 E0= -.65254082E+03  d E =-.652541E+03
   1 F= -.65254096E+03 E0= -.65254096E+03  d E =-.293084E-19

       N       E                     dE             d eps       ncg     rms          rms(c)
DAV:   1    -0.652582442105E+03   -0.65258E+03   -0.13062E+00   504   0.268E+00    0.218E+00
DAV:   2    -0.652551085094E+03    0.31357E-01   -0.10458E-01   496   0.136E+00    0.704E-01
DAV:   3    -0.652540367571E+03    0.10718E-01   -0.40168E-02   512   0.517E-01    0.211E-01
DAV:   4    -0.652540904123E+03   -0.53655E-03   -0.12503E-02   632   0.411E-01    0.196E-01
DAV:   5    -0.652540978481E+03   -0.74359E-04   -0.11924E-03   576   0.156E-01    0.146E-01
DAV:   6    -0.652540964169E+03    0.14312E-04   -0.12653E-04   272   0.684E-02
   1 F= -.65254096E+03 E0= -.65254096E+03  d E =-.293084E-19

  free  energy   TOTEN  =      -652.54096417 eV
  energy  without entropy=     -652.54096417  energy(sigma->0) =     -652.54096417
```

At this charge every ion could keep its nominal one. It started from the perfect crystal's positions, slightly shaken. In 11 steps F fell by 1.05 eV, E0 ended at −652.5410 eV, and the largest force ended at 0.016 eV/Å. Its electrons are even in number, and this run had no unpaired spins. The relaxation and the second sampling of k took 12 min of wall time on 16 CPU cores.

Its atoms are S 1 to 4, Cl 5 to 16, Zn 17 to 36, Se 37 to 52, Zr 53 and Sb 54 to 56. These are the relaxed atoms nearest to the defect, and any others that moved far.

| Atom | From the defect (Å) | Offset x, y, z (Å) | Moved (Å) |
|---|---|---|---|
| Zr53 (the defect's) | 0.00 | 0.00 0.00 0.00 | 0.61 |
| Se38 | 2.51 | −0.01 1.45 2.06 | 0.06 |
| Se48 | 2.67 | 1.77 −1.59 1.21 | 0.55 |
| Se44 | 2.67 | −1.77 −1.58 1.22 | 0.54 |
| Se37 | 2.78 | 1.90 1.50 −1.37 | 0.09 |
| Se49 | 2.79 | −1.92 1.48 −1.38 | 0.10 |
| Cl12 | 3.11 | 0.00 −1.66 −2.62 | 0.29 |
| Zn34 | 3.26 | −2.01 2.40 0.94 | 0.07 |
| Zn19 | 3.27 | 1.98 2.41 0.97 | 0.08 |
| Zn18 | 3.55 | −0.01 2.31 −2.69 | 0.10 |
| Sb54 | 4.01 | 3.98 −0.49 0.24 | 0.11 |
| Sb56 | 4.02 | −3.98 −0.50 0.24 | 0.10 |
| Zn29 | 4.48 | 1.91 −3.97 0.79 | 0.12 |
| Zn24 | 4.48 | −1.93 −3.97 0.81 | 0.09 |

VASP's levels round the last filled one were these, in eV.

```
 k-point     1 :       0.2300    0.2700    0.5000
  band No.  band energies     occupation
    230       0.6583      2.00000
    231       0.6868      2.00000
    232       0.8384      2.00000
    233       1.0110      2.00000
    234       1.1620      2.00000
    235       1.4460      2.00000
    236       3.0687      0.00000
    237       3.4625      0.00000
    238       3.6166      0.00000
    239       3.8892      0.00000
    240       4.1812      0.00000
    241       4.2808      0.00000
```

The mean potential at the atoms differs from the perfect cell's so that +0.032 eV is added to each, and the perfect cell's highest filled level, 1.482 eV, is taken away. The shares are from VASP's projections on the atoms.

| Band | Level (eV) | Filling | Atoms spanned | Largest shares |
|---|---|---|---|---|
| 235 | 0.00 | 1.00 | 16.7 | Se41 10%, Se45 10%, Se40 9% |
| 236 | 1.62 | 0.00 | 1.9 | Zr53 72%, Sb54 5%, Sb56 4% |
| 237 | 2.01 | 0.00 | 1.9 | Zr53 73%, Se38 5% |
| 238 | 2.17 | 0.00 | 1.7 | Zr53 77%, Se38 7% |
| 239 | 2.44 | 0.00 | 13 | Sb55 17%, Zr53 15%, Sb56 7% |

VASP's potentials at the atoms were these, in eV.

```
       1 -92.5756       2 -92.6145       3 -92.6166       4 -92.5746       5 -96.9468
       6 -97.1533       7 -96.9403       8 -96.9738       9 -97.0968      10 -96.9427
      11 -96.9531      12 -97.4140      13 -96.9378      14 -96.9779      15 -97.1145
      16 -96.9382      17 -42.6156      18 -42.7847      19 -42.5688      20 -42.6683
      21 -42.5740      22 -42.6059      23 -42.6491      24 -42.2666      25 -42.6578
      26 -42.5490      27 -42.6070      28 -42.5020      29 -42.2677      30 -42.7977
      31 -42.5475      32 -42.6167      33 -42.6502      34 -42.5705      35 -42.6628
      36 -42.5732      37 -60.5258      38 -60.0745      39 -60.4762      40 -60.7394
      41 -60.0099      42 -60.1525      43 -60.4237      44 -60.3083      45 -59.9999
      46 -60.1325      47 -60.3946      48 -60.3115      49 -60.5339      50 -60.1538
      51 -60.4224      52 -60.7460      53 -88.4746      54 -96.3771      55 -96.3995
      56 -96.3779
```

The point-charge model gives +0.178 eV for the images. Beyond 5.04 Å the 38 far atoms' potentials differ from the model's by +0.076 V, with a scatter of 0.083 V. So E_corr = 0.178 − (+1)(0.076) = +0.102 eV.

E_defect − E_perfect = −652.5410 − (−650.7006) = −1.840 eV.

With the second sampling of k the same atoms gave this.

```
   1 F= -.65230271E+03 E0= -.65230271E+03  d E =-.415019E-11
```

There the difference is −652.3027 − (−650.4129) = −1.890 eV. The error bar is √(0.050² + 0.083² + 0.000²), which is rounded to 0.10 eV.

Against the pure elements, with E_F = 0, E_f = −1.840 + (0.102) + (−25.542) − (−22.533) + (+1)(1.203) = −3.54 ± 0.10 eV. It becomes −3.54 + (−0.69) − (−5.76) = 1.53 eV when Cl-rich and −3.54 + (0.04) − (−4.79) = 1.29 eV when Cl-poor.

##### Charge 0

VASP printed this energy after each step of the relaxation, in eV, and then these last iterations.

```
   1 F= -.64923118E+03 E0= -.64923118E+03  d E =-.430842E-12  mag=     1.0000
   1 F= -.64908899E+03 E0= -.64908899E+03  d E =-.649089E+03  mag=     1.0000
   2 F= -.64949956E+03 E0= -.64949956E+03  d E =-.649500E+03  mag=     1.0000
   3 F= -.64960045E+03 E0= -.64960045E+03  d E =-.649600E+03  mag=     1.0000
   4 F= -.64964237E+03 E0= -.64964237E+03  d E =-.649642E+03  mag=     1.0000
   5 F= -.64964960E+03 E0= -.64964960E+03  d E =-.649650E+03  mag=     1.0000
   6 F= -.64965368E+03 E0= -.64965368E+03  d E =-.649654E+03  mag=     1.0000
   7 F= -.64965530E+03 E0= -.64965530E+03  d E =-.649655E+03  mag=     1.0000
   8 F= -.64965705E+03 E0= -.64965705E+03  d E =-.649657E+03  mag=     1.0000
   9 F= -.64965843E+03 E0= -.64965843E+03  d E =-.649658E+03  mag=     1.0000
  10 F= -.64965962E+03 E0= -.64965962E+03  d E =-.649660E+03  mag=     1.0000
  11 F= -.64966062E+03 E0= -.64966062E+03  d E =-.649661E+03  mag=     1.0000
   1 F= -.64966147E+03 E0= -.64966147E+03  d E =-.118648E-48  mag=     1.0000

       N       E                     dE             d eps       ncg     rms          rms(c)
DAV:   1    -0.649757188767E+03   -0.64976E+03   -0.33732E+00  1000   0.427E+00    0.377E+00
DAV:   2    -0.649684492433E+03    0.72696E-01   -0.28205E-01  1000   0.204E+00    0.110E+00
DAV:   3    -0.649660388908E+03    0.24104E-01   -0.10513E-01  1048   0.818E-01    0.364E-01
DAV:   4    -0.649661375390E+03   -0.98648E-03   -0.34307E-02  1304   0.632E-01    0.344E-01
DAV:   5    -0.649661575861E+03   -0.20047E-03   -0.35046E-03  1224   0.262E-01    0.251E-01
DAV:   6    -0.649661466332E+03    0.10953E-03   -0.29951E-04   648   0.146E-01
   1 F= -.64966147E+03 E0= -.64966147E+03  d E =-.118648E-48  mag=     1.0000

  free  energy   TOTEN  =      -649.66146633 eV
  energy  without entropy=     -649.66146633  energy(sigma->0) =     -649.66146633
```

It has 1 electron more than the nominal charges would give. It started from PET-MAD's structure, with the bonds round one or two ions bent to hold the extra charge, slightly shaken. In 13 steps F fell by 0.43 eV, E0 ended at −649.6615 eV, and the largest force ended at 0.030 eV/Å. The cell's moment is 1.00 μB. The relaxation and the second sampling of k took 21 min of wall time on 16 CPU cores.

Its atoms are S 1 to 4, Cl 5 to 16, Zn 17 to 36, Se 37 to 52, Zr 53 and Sb 54 to 56. These are the relaxed atoms nearest to the defect, and any others that moved far or hold much spin, with the moments that VASP found in their spheres.

| Atom | From the defect (Å) | Offset x, y, z (Å) | Moved (Å) | Moment (μB) |
|---|---|---|---|---|
| Zr53 (the defect's) | 0.00 | 0.00 0.00 0.00 | 0.47 | 0.60 |
| Se38 | 2.57 | −0.01 1.51 2.08 | 0.10 | −0.02 |
| Se48 | 2.70 | 1.79 −1.53 1.33 | 0.45 | −0.01 |
| Se44 | 2.71 | −1.80 −1.52 1.34 | 0.45 | −0.01 |
| Se37 | 2.90 | 1.86 1.75 −1.38 | 0.09 | 0.00 |
| Se49 | 2.90 | −1.86 1.74 −1.39 | 0.11 | 0.00 |
| Cl12 | 2.97 | −0.01 −1.46 −2.58 | 0.30 | 0.00 |
| Zn34 | 3.31 | −1.95 2.48 0.98 | 0.14 | 0.00 |
| Zn19 | 3.31 | 1.95 2.48 0.99 | 0.15 | 0.00 |
| Zn18 | 3.73 | 0.00 2.62 −2.65 | 0.18 | 0.02 |
| Sb54 | 3.97 | 3.93 −0.45 0.33 | 0.13 | 0.03 |
| Sb56 | 3.97 | −3.93 −0.45 0.33 | 0.13 | 0.03 |
| Zn24 | 4.42 | −1.95 −3.88 0.84 | 0.14 | 0.00 |
| Zn29 | 4.43 | 1.95 −3.88 0.84 | 0.15 | 0.00 |

VASP's levels round the last filled one were these, in eV.

```
 spin component 1
 k-point     1 :       0.2300    0.2700    0.5000
  band No.  band energies     occupation
    231       0.8318      1.00000
    232       0.9225      1.00000
    233       1.1215      1.00000
    234       1.3156      1.00000
    235       1.5165      1.00000
    236       2.7879      1.00000
    237       3.8261      0.00000
    238       3.9607      0.00000
    239       4.0171      0.00000
    240       4.2973      0.00000
    241       4.3930      0.00000
    242       4.4781      0.00000
 spin component 2
 k-point     1 :       0.2300    0.2700    0.5000
  band No.  band energies     occupation
    230       0.7547      1.00000
    231       0.8374      1.00000
    232       0.9282      1.00000
    233       1.1620      1.00000
    234       1.3212      1.00000
    235       1.5190      1.00000
    236       3.9356      0.00000
    237       4.0208      0.00000
    238       4.0891      0.00000
    239       4.2315      0.00000
    240       4.3893      0.00000
    241       4.4423      0.00000
```

The mean potential at the atoms differs from the perfect cell's so that +0.026 eV is added to each, and the perfect cell's highest filled level, 1.482 eV, is taken away. The shares are from VASP's projections on the atoms.

| Spin | Band | Level (eV) | Filling | Atoms spanned | Largest shares |
|---|---|---|---|---|---|
| up | 236 | 1.33 | 1.00 | 1.8 | Zr53 73%, Sb54 4%, Sb56 4% |
| up | 237 | 2.37 | 0.00 | 2 | Zr53 70%, Se38 4%, Se40 3% |
| up | 238 | 2.50 | 0.00 | 1.8 | Zr53 75%, Se38 5% |
| down | 235 | 0.06 | 1.00 | 17.7 | Se41 9%, Se45 9%, Se44 8% |
| down | 236 | 2.48 | 0.00 | 5.8 | Zr53 37%, Sb54 11%, Sb56 11% |

E_defect − E_perfect = −649.6615 − (−650.7006) = 1.039 eV.

With the second sampling of k the same atoms gave this.

```
   1 F= -.64944546E+03 E0= -.64944546E+03  d E =-.576106E-16  mag=     1.0000
```

There the difference is −649.4455 − (−650.4129) = 0.967 eV. The error bar is √(0.072² + 0.001²), which is rounded to 0.07 eV.

Against the pure elements, with E_F = 0, E_f = 1.039 + (−25.542) − (−22.533) = −1.97 ± 0.07 eV. It becomes −1.97 + (−0.69) − (−5.76) = 3.10 eV when Cl-rich and −1.97 + (0.04) − (−4.79) = 2.86 eV when Cl-poor.

##### Charge −1

VASP printed this energy after each step of the relaxation, in eV, and then these last iterations.

```
   1 F= -.64569395E+03 E0= -.64569395E+03  d E =-.544249E-20
   1 F= -.64578903E+03 E0= -.64578903E+03  d E =-.645789E+03
   2 F= -.64592948E+03 E0= -.64592948E+03  d E =-.645929E+03
   3 F= -.64599632E+03 E0= -.64599632E+03  d E =-.645996E+03
   4 F= -.64620143E+03 E0= -.64620143E+03  d E =-.646201E+03
   5 F= -.64596212E+03 E0= -.64596212E+03  d E =-.645962E+03
   6 F= -.64635079E+03 E0= -.64635079E+03  d E =-.646351E+03
   7 F= -.64644017E+03 E0= -.64644017E+03  d E =-.646440E+03
   8 F= -.64659401E+03 E0= -.64659401E+03  d E =-.646594E+03
   9 F= -.64661693E+03 E0= -.64661693E+03  d E =-.646617E+03
  10 F= -.64664157E+03 E0= -.64664157E+03  d E =-.646642E+03
  11 F= -.64664290E+03 E0= -.64664290E+03  d E =-.646643E+03
  12 F= -.64665067E+03 E0= -.64665067E+03  d E =-.646651E+03
  13 F= -.64665180E+03 E0= -.64665180E+03  d E =-.646652E+03
  14 F= -.64665268E+03 E0= -.64665268E+03  d E =-.646653E+03
   1 F= -.64665325E+03 E0= -.64665325E+03  d E =-.221467E-19

       N       E                     dE             d eps       ncg     rms          rms(c)
DAV:   1    -0.646722695877E+03   -0.64672E+03   -0.21362E+00   504   0.303E+00    0.300E+00
DAV:   2    -0.646670235777E+03    0.52460E-01   -0.16817E-01   496   0.130E+00    0.987E-01
DAV:   3    -0.646651921616E+03    0.18314E-01   -0.76431E-02   512   0.669E-01    0.238E-01
DAV:   4    -0.646653228260E+03   -0.13066E-02   -0.21083E-02   632   0.379E-01    0.322E-01
DAV:   5    -0.646653327427E+03   -0.99167E-04   -0.12996E-03   600   0.138E-01    0.239E-01
DAV:   6    -0.646653245656E+03    0.81771E-04   -0.13711E-04   280   0.872E-02
   1 F= -.64665325E+03 E0= -.64665325E+03  d E =-.221467E-19

  free  energy   TOTEN  =      -646.65324566 eV
  energy  without entropy=     -646.65324566  energy(sigma->0) =     -646.65324566
```

It has 2 electrons more than the nominal charges would give. It started from the neutral state's atoms. In 16 steps F fell by 0.96 eV, E0 ended at −646.6532 eV, and the largest force ended at 0.021 eV/Å. Its electrons are even in number, and this run had no unpaired spins. The relaxation and the second sampling of k took 19 min of wall time on 16 CPU cores.

Its atoms are S 1 to 4, Cl 5 to 16, Zn 17 to 36, Se 37 to 52, Zr 53 and Sb 54 to 56. These are the relaxed atoms nearest to the defect, and any others that moved far.

| Atom | From the defect (Å) | Offset x, y, z (Å) | Moved (Å) |
|---|---|---|---|
| Zr53 (the defect's) | 0.00 | 0.00 0.00 0.00 | 0.57 |
| Se38 | 2.54 | 0.30 1.46 2.06 | 0.19 |
| Se44 | 2.70 | −1.27 −1.73 1.64 | 0.45 |
| Se48 | 2.82 | 2.06 −1.56 1.14 | 0.68 |
| Se49 | 2.87 | −1.39 2.08 −1.40 | 0.34 |
| Cl12 | 2.94 | 0.28 −1.42 −2.56 | 0.32 |
| Sb56 | 3.00 | −2.95 −0.51 0.17 | 0.67 |
| Se37 | 3.12 | 2.22 1.74 −1.35 | 0.11 |
| Zn34 | 3.22 | −1.64 2.55 1.07 | 0.17 |
| Zn19 | 3.56 | 2.27 2.55 1.01 | 0.13 |
| Zn18 | 3.88 | 0.49 2.78 −2.66 | 0.33 |
| Se50 | 4.27 | −3.56 1.38 1.91 | 0.30 |
| Sb54 | 4.30 | 4.26 −0.47 0.31 | 0.19 |
| Zn24 | 4.40 | −1.59 −4.00 0.89 | 0.27 |
| Sb55 | 5.78 | 0.42 5.74 0.55 | 0.42 |

VASP's levels round the last filled one were these, in eV.

```
 k-point     1 :       0.2300    0.2700    0.5000
  band No.  band energies     occupation
    231       1.0402      2.00000
    232       1.1413      2.00000
    233       1.3346      2.00000
    234       1.4609      2.00000
    235       1.6688      2.00000
    236       2.5180      2.00000
    237       3.8762      0.00000
    238       4.0462      0.00000
    239       4.1974      0.00000
    240       4.3549      0.00000
    241       4.5685      0.00000
    242       4.6502      0.00000
```

The mean potential at the atoms differs from the perfect cell's so that +0.019 eV is added to each, and the perfect cell's highest filled level, 1.482 eV, is taken away. The shares are from VASP's projections on the atoms.

| Band | Level (eV) | Filling | Atoms spanned | Largest shares |
|---|---|---|---|---|
| 235 | 0.21 | 1.00 | 14.2 | Se40 14%, Se38 12%, Se48 8% |
| 236 | 1.05 | 1.00 | 4.9 | Zr53 35%, Sb56 22%, Se40 17% |
| 237 | 2.41 | 0.00 | 2 | Zr53 71%, Se50 5%, Se38 4% |

VASP's potentials at the atoms were these, in eV.

```
       1 -92.8174       2 -92.9032       3 -92.9083       4 -92.8491       5 -97.1744
       6 -97.1491       7 -97.3198       8 -97.2863       9 -97.0737      10 -97.3030
      11 -97.3149      12 -97.6308      13 -97.2833      14 -97.3269      15 -97.1007
      16 -97.2994      17 -42.9747      18 -42.5190      19 -42.0412      20 -42.9054
      21 -42.8943      22 -42.9877      23 -42.5491      24 -42.0591      25 -42.8985
      26 -42.8865      27 -42.9809      28 -42.5222      29 -41.9759      30 -43.1504
      31 -42.8904      32 -42.9622      33 -42.5360      34 -42.2109      35 -42.9146
      36 -42.8916      37 -60.0715      38 -59.5811      39 -60.6703      40 -59.4872
      41 -59.8063      42 -59.9278      43 -60.6152      44 -59.9528      45 -59.7585
      46 -59.8213      47 -60.5982      48 -59.8996      49 -60.0869      50 -59.7076
      51 -60.6101      52 -60.4055      53 -87.3909      54 -96.0106      55 -95.8563
      56 -94.9760
```

The point-charge model gives +0.178 eV for the images. Beyond 5.04 Å the 36 far atoms' potentials differ from the model's by +0.011 V, with a scatter of 0.227 V. So E_corr = 0.178 − (−1)(0.011) = +0.189 eV.

E_defect − E_perfect = −646.6532 − (−650.7006) = 4.047 eV.

With the second sampling of k the same atoms gave this.

```
   1 F= -.64641223E+03 E0= -.64641223E+03  d E =-.201004E-63
```

There the difference is −646.4122 − (−650.4129) = 4.001 eV. The error bar is √(0.047² + 0.227² + 0.000²), which is rounded to 0.23 eV.

Against the pure elements, with E_F = 0, E_f = 4.047 + (0.189) + (−25.542) − (−22.533) + (−1)(1.203) = 0.03 ± 0.23 eV. It becomes 0.03 + (−0.69) − (−5.76) = 5.10 eV when Cl-rich and 0.03 + (0.04) − (−4.79) = 4.86 eV when Cl-poor.

##### Charge −1, another start, with two parallel spins

VASP printed this energy after each step of the relaxation, in eV, and then these last iterations.

```
   1 F= -.64574074E+03 E0= -.64574074E+03  d E =-.194122E-07  mag=     2.0000
   1 F= -.64584803E+03 E0= -.64584803E+03  d E =-.645848E+03  mag=     2.0000
   2 F= -.64588056E+03 E0= -.64588056E+03  d E =-.645881E+03  mag=     2.0000
   3 F= -.64588828E+03 E0= -.64588828E+03  d E =-.645888E+03  mag=     2.0000
   4 F= -.64589166E+03 E0= -.64589166E+03  d E =-.645892E+03  mag=     2.0000
   5 F= -.64589328E+03 E0= -.64589328E+03  d E =-.645893E+03  mag=     2.0000
   6 F= -.64589402E+03 E0= -.64589402E+03  d E =-.645894E+03  mag=     2.0000
   1 F= -.64589422E+03 E0= -.64589422E+03  d E =-.985166E-38  mag=     2.0000

       N       E                     dE             d eps       ncg     rms          rms(c)
...
DAV:   4    -0.645895410670E+03    0.32665E-02   -0.54466E-02  1584   0.103E+00    0.285E-01
DAV:   5    -0.645895626024E+03   -0.21535E-03   -0.13488E-02  1104   0.351E-01    0.314E-01
DAV:   6    -0.645894848120E+03    0.77790E-03   -0.12877E-03  1160   0.205E-01    0.135E-01
DAV:   7    -0.645894181614E+03    0.66651E-03   -0.17046E-03  1088   0.276E-01    0.805E-02
DAV:   8    -0.645894181547E+03    0.67543E-07   -0.16020E-03  1144   0.131E-01    0.103E-01
DAV:   9    -0.645894217139E+03   -0.35592E-04   -0.79755E-04  1016   0.877E-02
   1 F= -.64589422E+03 E0= -.64589422E+03  d E =-.985166E-38  mag=     2.0000

  free  energy   TOTEN  =      -645.89421714 eV
  energy  without entropy=     -645.89421714  energy(sigma->0) =     -645.89421714
```

It has 2 electrons more than the nominal charges would give. It started from the neutral state's atoms. In 8 steps F fell by 0.15 eV, E0 ended at −645.8942 eV, and the largest force ended at 0.021 eV/Å. The cell's moment was held at 2.00 μB. The relaxation and the second sampling of k took 7 min of wall time on 16 CPU cores.

Its atoms are S 1 to 4, Cl 5 to 16, Zn 17 to 36, Se 37 to 52, Zr 53 and Sb 54 to 56. These are the relaxed atoms nearest to the defect, and any others that moved far or hold much spin, with the moments that VASP found in their spheres.

| Atom | From the defect (Å) | Offset x, y, z (Å) | Moved (Å) | Moment (μB) |
|---|---|---|---|---|
| Zr53 (the defect's) | 0.00 | 0.00 0.00 0.00 | 0.45 | 1.07 |
| Se38 | 2.69 | −0.01 1.56 2.19 | 0.18 | 0.00 |
| Se48 | 2.75 | 1.77 −1.46 1.51 | 0.36 | −0.01 |
| Se44 | 2.77 | −1.79 −1.46 1.54 | 0.35 | −0.01 |
| Cl12 | 2.94 | −0.01 −1.38 −2.60 | 0.21 | 0.00 |
| Se37 | 2.95 | 1.85 1.92 −1.27 | 0.10 | 0.00 |
| Se49 | 2.95 | −1.86 1.89 −1.30 | 0.11 | 0.00 |
| Zn34 | 3.37 | −1.89 2.55 1.13 | 0.24 | 0.01 |
| Zn19 | 3.39 | 1.89 2.57 1.16 | 0.24 | 0.01 |
| Zn18 | 3.76 | 0.00 2.77 −2.54 | 0.20 | 0.03 |
| Sb54 | 3.88 | 3.84 −0.38 0.43 | 0.19 | 0.04 |
| Sb56 | 3.89 | −3.84 −0.39 0.43 | 0.20 | 0.04 |
| Zn24 | 4.36 | −1.97 −3.78 0.93 | 0.14 | 0.01 |
| Zn29 | 4.37 | 1.96 −3.79 0.93 | 0.15 | 0.01 |

VASP's levels round the last filled one were these, in eV.

```
 spin component 1
 k-point     1 :       0.2300    0.2700    0.5000
  band No.  band energies     occupation
    232       1.0414      1.00000
    233       1.2519      1.00000
    234       1.4621      1.00000
    235       1.7054      1.00000
    236       3.3099      1.00000
    237       3.7046      1.00000
    238       4.0814      0.00000
    239       4.2763      0.00000
    240       4.4102      0.00000
    241       4.4824      0.00000
    242       4.5639      0.00000
    243       4.7951      0.00000
 spin component 2
 k-point     1 :       0.2300    0.2700    0.5000
  band No.  band energies     occupation
    230       0.9590      1.00000
    231       1.0152      1.00000
    232       1.0687      1.00000
    233       1.2937      1.00000
    234       1.4878      1.00000
    235       1.7184      1.00000
    236       4.1431      0.00000
    237       4.1923      0.00000
    238       4.3419      0.00000
    239       4.4855      0.00000
    240       4.6255      0.00000
    241       4.7865      0.00000
```

The mean potential at the atoms differs from the perfect cell's so that +0.029 eV is added to each, and the perfect cell's highest filled level, 1.482 eV, is taken away. The shares are from VASP's projections on the atoms.

| Spin | Band | Level (eV) | Filling | Atoms spanned | Largest shares |
|---|---|---|---|---|---|
| up | 235 | 0.25 | 1.00 | 11.8 | Se38 21%, Se44 8%, Se40 7% |
| up | 236 | 1.86 | 1.00 | 2.3 | Zr53 65%, Sb54 5%, Sb56 5% |
| up | 237 | 2.25 | 1.00 | 1.5 | Zr53 81%, Se38 4% |
| up | 238 | 2.63 | 0.00 | 13.8 | Sb55 13%, Sb56 12%, Sb54 12% |
| down | 235 | 0.27 | 1.00 | 11.6 | Se38 21%, Se44 8%, Se40 8% |
| down | 236 | 2.69 | 0.00 | 15 | Sb55 14%, Sb54 14%, Se52 9% |

VASP's potentials at the atoms were these, in eV.

```
       1 -92.8388       2 -92.8962       3 -92.8916       4 -92.8509       5 -97.2379
       6 -97.1451       7 -97.2750       8 -97.3112       9 -97.0798      10 -97.2927
      11 -97.3021      12 -97.5188      13 -97.2924      14 -97.3135      15 -97.0696
      16 -97.2864      17 -42.9797      18 -42.4535      19 -41.9866      20 -42.9061
      21 -42.8638      22 -42.9808      23 -42.5051      24 -42.0003      25 -42.8965
      26 -42.8733      27 -42.9771      28 -42.5019      29 -42.0186      30 -43.0742
      31 -42.8717      32 -42.9821      33 -42.5143      34 -42.0073      35 -42.8984
      36 -42.8697      37 -59.9924      38 -59.0710      39 -60.6322      40 -60.3351
      41 -59.7957      42 -59.8611      43 -60.6028      44 -59.8608      45 -59.8058
      46 -59.9311      47 -60.5996      48 -59.8750      49 -60.0077      50 -59.8789
      51 -60.5968      52 -60.3318      53 -85.9732      54 -95.9015      55 -96.1582
      56 -95.9139
```

The point-charge model gives +0.178 eV for the images. Beyond 5.04 Å the 38 far atoms' potentials differ from the model's by +0.045 V, with a scatter of 0.100 V. So E_corr = 0.178 − (−1)(0.045) = +0.222 eV.

E_defect − E_perfect = −645.8942 − (−650.7006) = 4.806 eV.

With the second sampling of k the same atoms gave this.

```
   1 F= -.64567893E+03 E0= -.64567893E+03  d E =-.456014E-12  mag=     2.0000
```

There the difference is −645.6789 − (−650.4129) = 4.734 eV. The error bar is √(0.072² + 0.100² + 0.001²), which is rounded to 0.13 eV.

Against the pure elements, with E_F = 0, E_f = 4.806 + (0.222) + (−25.542) − (−22.533) + (−1)(1.203) = 0.82 ± 0.13 eV. It becomes 0.82 + (−0.69) − (−5.76) = 5.89 eV when Cl-rich and 0.82 + (0.04) − (−4.79) = 5.65 eV when Cl-poor. The first start shown for this charge has a formation energy lower by 0.792 eV, and that one counts.

##### Its transition levels

Its lowest states cross where E_F = (−1.97 − (−3.54))/1 = 1.57 eV, from +1 to 0 and E_F = (0.03 − (−1.97))/1 = 1.99 eV, from 0 to −1.

#### The Br-on-S substitute, on site S1

##### Charge +1

VASP printed this energy after each step of the relaxation, in eV, and then these last iterations.

```
   1 F= -.65637893E+03 E0= -.65637893E+03  d E =-.736978E-20
   1 F= -.65747641E+03 E0= -.65747641E+03  d E =-.657476E+03
   2 F= -.65756569E+03 E0= -.65756569E+03  d E =-.657566E+03
   3 F= -.65759593E+03 E0= -.65759593E+03  d E =-.657596E+03
   4 F= -.65760339E+03 E0= -.65760339E+03  d E =-.657603E+03
   5 F= -.65761156E+03 E0= -.65761156E+03  d E =-.657612E+03
   6 F= -.65761392E+03 E0= -.65761392E+03  d E =-.657614E+03
   7 F= -.65761503E+03 E0= -.65761503E+03  d E =-.657615E+03
   8 F= -.65761557E+03 E0= -.65761557E+03  d E =-.657616E+03
   1 F= -.65761608E+03 E0= -.65761608E+03  d E =-.207443E-17

       N       E                     dE             d eps       ncg     rms          rms(c)
DAV:   1    -0.657648221130E+03   -0.65765E+03   -0.11005E+00   584   0.306E+00    0.230E+00
DAV:   2    -0.657626181675E+03    0.22039E-01   -0.12698E-01   580   0.178E+00    0.618E-01
DAV:   3    -0.657615836661E+03    0.10345E-01   -0.39703E-02   544   0.474E-01    0.268E-01
DAV:   4    -0.657616100694E+03   -0.26403E-03   -0.22159E-02   600   0.407E-01    0.215E-01
DAV:   5    -0.657616158812E+03   -0.58118E-04   -0.25462E-03   584   0.294E-01    0.179E-01
DAV:   6    -0.657616084431E+03    0.74381E-04   -0.32703E-04   328   0.894E-02
   1 F= -.65761608E+03 E0= -.65761608E+03  d E =-.207443E-17

  free  energy   TOTEN  =      -657.61608443 eV
  energy  without entropy=     -657.61608443  energy(sigma->0) =     -657.61608443
```

At this charge every ion could keep its nominal one. It started from the perfect crystal's positions, slightly shaken. In 10 steps F fell by 1.24 eV, E0 ended at −657.6161 eV, and the largest force ended at 0.018 eV/Å. Its electrons are even in number, and this run had no unpaired spins. The relaxation and the second sampling of k took 37 min of wall time on 16 CPU cores.

Its atoms are S 1 to 3, Cl 4 to 15, Zn 16 to 35, Se 36 to 51, Br 52 and Sb 53 to 56. These are the relaxed atoms nearest to the defect, and any others that moved far.

| Atom | From the defect (Å) | Offset x, y, z (Å) | Moved (Å) |
|---|---|---|---|
| Br52 (the defect's) | 0.00 | 0.00 0.00 0.00 | 0.07 |
| Zn20 | 2.64 | 0.02 −2.64 0.04 | 0.25 |
| Zn16 | 2.65 | 0.01 1.04 −2.44 | 0.41 |
| Zn24 | 2.66 | 2.22 0.83 1.22 | 0.31 |
| Zn19 | 2.67 | −2.23 0.83 1.21 | 0.34 |
| Cl4 | 3.63 | −1.96 0.11 −3.05 | 0.06 |
| Cl7 | 3.63 | 1.98 0.11 −3.05 | 0.05 |
| Cl8 | 3.74 | 1.87 −0.06 3.24 | 0.08 |
| Cl5 | 3.75 | −1.88 −0.05 3.24 | 0.07 |
| Cl6 | 3.88 | 0.00 −3.22 −2.16 | 0.04 |
| Cl12 | 3.94 | 0.00 3.27 −2.20 | 0.11 |
| Se46 | 3.94 | −1.95 3.21 1.20 | 0.06 |
| S1 | 3.94 | 3.94 −0.03 0.01 | 0.06 |
| S3 | 3.94 | −3.94 −0.03 −0.01 | 0.08 |

VASP's levels round the last filled one were these, in eV.

```
 k-point     1 :       0.2300    0.2700    0.5000
  band No.  band energies     occupation
    227       0.8358      2.00000
    228       0.9966      2.00000
    229       1.0056      2.00000
    230       1.2864      2.00000
    231       1.3979      2.00000
    232       1.5696      2.00000
    233       4.1754      0.00000
    234       4.2053      0.00000
    235       4.2110      0.00000
    236       4.4120      0.00000
    237       4.4472      0.00000
    238       4.5613      0.00000
```

The mean potential at the atoms differs from the perfect cell's so that +0.004 eV is added to each, and the perfect cell's highest filled level, 1.482 eV, is taken away. The shares are from VASP's projections on the atoms.

| Band | Level (eV) | Filling | Atoms spanned | Largest shares |
|---|---|---|---|---|
| 232 | 0.09 | 1.00 | 20.1 | Se47 8%, Se43 8%, Se51 7% |
| 233 | 2.70 | 0.00 | 12 | Se39 15%, Sb56 13%, Sb55 12% |

VASP's potentials at the atoms were these, in eV.

```
       1 -92.7548       2 -92.6698       3 -92.7510       4 -97.3198       5 -97.0625
       6 -97.1968       7 -97.3242       8 -97.0568       9 -97.1495      10 -97.1531
      11 -96.9384      12 -97.2877      13 -97.1661      14 -96.9374      15 -97.1500
      16 -43.1158      17 -42.3445      18 -42.1196      19 -42.9400      20 -42.8728
      21 -42.8185      22 -42.3439      23 -42.1019      24 -42.9346      25 -42.6866
      26 -42.7637      27 -42.2931      28 -42.0867      29 -42.6885      30 -42.7298
      31 -42.8188      32 -42.2911      33 -42.1043      34 -42.6851      35 -42.6830
      36 -59.8359      37 -59.9490      38 -60.4978      39 -60.5339      40 -59.8212
      41 -59.9424      42 -60.4935      43 -60.4957      44 -59.7852      45 -59.9483
      46 -60.5055      47 -60.4929      48 -59.8195      49 -59.9445      50 -60.4982
      51 -60.5006      52 -69.5346      53 -96.2104      54 -96.2128      55 -96.2303
      56 -96.2278
```

The point-charge model gives +0.178 eV for the images. Beyond 5.04 Å the 32 far atoms' potentials differ from the model's by +0.013 V, with a scatter of 0.028 V. So E_corr = 0.178 − (+1)(0.013) = +0.165 eV.

E_defect − E_perfect = −657.6161 − (−650.7006) = −6.915 eV.

With the second sampling of k the same atoms gave this.

```
   1 F= -.65732730E+03 E0= -.65732730E+03  d E =-.683587E-15
```

There the difference is −657.3273 − (−650.4129) = −6.914 eV. The error bar is √(0.001² + 0.028² + 0.000²), which is rounded to 0.03 eV.

Against the pure elements, with E_F = 0, E_f = −6.915 + (0.165) + (−7.876) − (−13.062) + (+1)(1.203) = −0.36 ± 0.03 eV. It becomes −0.36 + (−0.23) − (−0.71) = 0.12 eV when Cl-rich and −0.36 + (−0.71) − (−0.95) = −0.13 eV when Cl-poor.

##### Charge 0

VASP printed this energy after each step of the relaxation, in eV, and then these last iterations.

```
   1 F= -.65325075E+03 E0= -.65324726E+03  d E =-.696780E-02  mag=     0.9959
   1 F= -.65349696E+03 E0= -.65349696E+03  d E =-.653497E+03  mag=     1.0000
   2 F= -.65383088E+03 E0= -.65383088E+03  d E =-.653831E+03  mag=     1.0000
   3 F= -.65396956E+03 E0= -.65396956E+03  d E =-.653970E+03  mag=     1.0000
   4 F= -.65408583E+03 E0= -.65408583E+03  d E =-.654086E+03  mag=     1.0000
   5 F= -.65415618E+03 E0= -.65415618E+03  d E =-.654156E+03  mag=     1.0000
   6 F= -.65422742E+03 E0= -.65422742E+03  d E =-.654227E+03  mag=     1.0000
   7 F= -.65431351E+03 E0= -.65431351E+03  d E =-.654314E+03  mag=     1.0000
   8 F= -.65436318E+03 E0= -.65436318E+03  d E =-.654363E+03  mag=     1.0000
   9 F= -.65439221E+03 E0= -.65439221E+03  d E =-.654392E+03  mag=     1.0000
  10 F= -.65440300E+03 E0= -.65440300E+03  d E =-.654403E+03  mag=     1.0000
  11 F= -.65441752E+03 E0= -.65441752E+03  d E =-.654418E+03  mag=     1.0000
  12 F= -.65442064E+03 E0= -.65442064E+03  d E =-.654421E+03  mag=     1.0000
  13 F= -.65442252E+03 E0= -.65442252E+03  d E =-.654423E+03  mag=     1.0000
  14 F= -.65442282E+03 E0= -.65442282E+03  d E =-.654423E+03  mag=     1.0000
   1 F= -.65442354E+03 E0= -.65442354E+03  d E =-.762427E-19  mag=     1.0000

       N       E                     dE             d eps       ncg     rms          rms(c)
...
DAV:   4    -0.654424512619E+03    0.83864E-03   -0.64299E-02  1544   0.108E+00    0.401E-01
DAV:   5    -0.654424765558E+03   -0.25294E-03   -0.10469E-02  1160   0.351E-01    0.338E-01
DAV:   6    -0.654424114974E+03    0.65058E-03   -0.97504E-04  1152   0.199E-01    0.169E-01
DAV:   7    -0.654423553193E+03    0.56178E-03   -0.16650E-03  1152   0.248E-01    0.806E-02
DAV:   8    -0.654423538491E+03    0.14703E-04   -0.11201E-03  1040   0.114E-01    0.993E-02
DAV:   9    -0.654423540918E+03   -0.24275E-05   -0.50532E-04   864   0.690E-02
   1 F= -.65442354E+03 E0= -.65442354E+03  d E =-.762427E-19  mag=     1.0000

  free  energy   TOTEN  =      -654.42354092 eV
  energy  without entropy=     -654.42354092  energy(sigma->0) =     -654.42354092
```

It has 1 electron more than the nominal charges would give. It started from PET-MAD's structure, with the bonds round one or two ions bent to hold the extra charge, slightly shaken. In 16 steps F fell by 1.17 eV, E0 ended at −654.4235 eV, and the largest force ended at 0.041 eV/Å. The cell's moment is 1.00 μB. The relaxation and the second sampling of k took 15 min of wall time on 16 CPU cores.

Its atoms are S 1 to 3, Cl 4 to 15, Zn 16 to 35, Se 36 to 51, Br 52 and Sb 53 to 56. These are the relaxed atoms nearest to the defect, and any others that moved far or hold much spin, with the moments that VASP found in their spheres.

| Atom | From the defect (Å) | Offset x, y, z (Å) | Moved (Å) | Moment (μB) |
|---|---|---|---|---|
| Br52 (the defect's) | 0.00 | 0.00 0.00 0.00 | 0.11 | 0.00 |
| Zn20 | 2.54 | 0.00 −2.54 0.06 | 0.12 | 0.00 |
| Zn19 | 2.56 | −2.13 0.84 1.15 | 0.24 | 0.00 |
| Zn24 | 2.56 | 2.11 0.82 1.19 | 0.23 | 0.00 |
| Cl7 | 3.50 | 1.91 0.11 −2.93 | 0.11 | 0.00 |
| Cl4 | 3.53 | −1.99 0.08 −2.92 | 0.12 | 0.01 |
| Zn16 | 3.69 | −0.06 1.30 −3.46 | 1.50 | 0.01 |
| Cl5 | 3.69 | −1.79 0.05 3.23 | 0.22 | 0.00 |
| Cl8 | 3.78 | 1.93 −0.05 3.26 | 0.04 | 0.00 |
| Cl6 | 3.85 | 0.00 −3.21 −2.13 | 0.04 | 0.00 |
| S1 | 3.92 | 3.91 0.00 0.03 | 0.10 | 0.00 |
| Se50 | 3.94 | 1.93 3.22 1.18 | 0.12 | 0.00 |
| S3 | 3.96 | −3.95 −0.02 0.07 | 0.08 | 0.00 |
| Se46 | 3.96 | −1.96 3.23 1.17 | 0.13 | 0.00 |
| Se48 | 6.69 | −3.93 −2.70 4.70 | 0.40 | 0.06 |
| Sb56 | 6.92 | 2.46 1.20 6.35 | 0.52 | 0.20 |

VASP's levels round the last filled one were these, in eV.

```
 spin component 1
 k-point     1 :       0.2300    0.2700    0.5000
  band No.  band energies     occupation
    228       0.9539      1.00000
    229       0.9842      1.00000
    230       1.1283      1.00000
    231       1.2524      1.00000
    232       1.4380      1.00000
    233       2.5999      1.00000
    234       4.1212      0.00000
    235       4.2499      0.00000
    236       4.3081      0.00000
    237       4.4102      0.00000
    238       4.4949      0.00000
    239       4.5958      0.00000
 spin component 2
 k-point     1 :       0.2300    0.2700    0.5000
  band No.  band energies     occupation
    227       0.8567      1.00000
    228       0.9671      1.00000
    229       1.0061      1.00000
    230       1.1954      1.00000
    231       1.3010      1.00000
    232       1.4708      1.00000
    233       3.2895      0.00000
    234       4.1612      0.00000
    235       4.2775      0.00000
    236       4.3510      0.00000
    237       4.4709      0.00000
    238       4.5500      0.00000
```

The mean potential at the atoms differs from the perfect cell's so that −0.013 eV is added to each, and the perfect cell's highest filled level, 1.482 eV, is taken away. The shares are from VASP's projections on the atoms.

| Spin | Band | Level (eV) | Filling | Atoms spanned | Largest shares |
|---|---|---|---|---|---|
| up | 233 | 1.11 | 1.00 | 7.2 | Sb56 28%, Se47 13%, Se48 12% |
| up | 234 | 2.63 | 0.00 | 15.1 | Sb55 14%, Sb54 11%, Sb53 10% |
| down | 232 | −0.02 | 1.00 | 18.4 | Se48 8%, Se51 8%, Se47 8% |
| down | 233 | 1.80 | 0.00 | 7 | Sb56 27%, Se47 15%, Sb53 15% |

E_defect − E_perfect = −654.4235 − (−650.7006) = −3.723 eV.

With the second sampling of k the same atoms gave this.

```
   1 F= -.65416905E+03 E0= -.65416905E+03  d E =-.949347E-23  mag=     1.0000
```

There the difference is −654.1690 − (−650.4129) = −3.756 eV. The error bar is √(0.033² + 0.002²), which is rounded to 0.04 eV.

Against the pure elements, with E_F = 0, E_f = −3.723 + (−7.876) − (−13.062) = 1.46 ± 0.04 eV. It becomes 1.46 + (−0.23) − (−0.71) = 1.94 eV when Cl-rich and 1.46 + (−0.71) − (−0.95) = 1.70 eV when Cl-poor.

##### Charge −1

VASP printed this energy after each step of the relaxation, in eV, and then these last iterations.

```
   1 F= -.65105122E+03 E0= -.65105122E+03  d E =-.164625E-11
   1 F= -.65140394E+03 E0= -.65140394E+03  d E =-.651404E+03
   2 F= -.65150419E+03 E0= -.65150419E+03  d E =-.651504E+03
   3 F= -.65157739E+03 E0= -.65157739E+03  d E =-.651577E+03
   4 F= -.65159790E+03 E0= -.65159790E+03  d E =-.651598E+03
   5 F= -.65161664E+03 E0= -.65161664E+03  d E =-.651617E+03
   6 F= -.65162052E+03 E0= -.65162052E+03  d E =-.651621E+03
   7 F= -.65162665E+03 E0= -.65162665E+03  d E =-.651627E+03
   8 F= -.65162997E+03 E0= -.65162997E+03  d E =-.651630E+03
   9 F= -.65163330E+03 E0= -.65163330E+03  d E =-.651633E+03
  10 F= -.65163640E+03 E0= -.65163640E+03  d E =-.651636E+03
  11 F= -.65163878E+03 E0= -.65163878E+03  d E =-.651639E+03
  12 F= -.65164072E+03 E0= -.65164072E+03  d E =-.651641E+03
  13 F= -.65164224E+03 E0= -.65164224E+03  d E =-.651642E+03
  14 F= -.65164378E+03 E0= -.65164378E+03  d E =-.651644E+03
  15 F= -.65164583E+03 E0= -.65164583E+03  d E =-.651646E+03
   1 F= -.65164758E+03 E0= -.65164758E+03  d E =-.895361E-28
   1 F= -.65162507E+03 E0= -.65162507E+03  d E =-.373630E-18
   1 F= -.65164925E+03 E0= -.65164925E+03  d E =-.151678E-11
   1 F= -.65163265E+03 E0= -.65163265E+03  d E =-.482536E-18
   1 F= -.65165130E+03 E0= -.65165130E+03  d E =-.201076E-15

       N       E                     dE             d eps       ncg     rms          rms(c)
...
DAV:   6    -0.651661833604E+03    0.20754E-01   -0.68753E-02   624   0.118E+00    0.138E+00
DAV:   7    -0.651650710922E+03    0.11123E-01   -0.64832E-02   664   0.938E-01    0.489E-01
DAV:   8    -0.651651947581E+03   -0.12367E-02   -0.18367E-02   560   0.576E-01    0.425E-01
DAV:   9    -0.651651126098E+03    0.82148E-03   -0.56998E-03   624   0.238E-01    0.150E-01
DAV:  10    -0.651651360416E+03   -0.23432E-03   -0.20569E-03   576   0.167E-01    0.155E-01
DAV:  11    -0.651651301076E+03    0.59340E-04   -0.24687E-04   304   0.812E-02
   1 F= -.65165130E+03 E0= -.65165130E+03  d E =-.201076E-15

  free  energy   TOTEN  =      -651.65130108 eV
  energy  without entropy=     -651.65130108  energy(sigma->0) =     -651.65130108
```

It has 2 electrons more than the nominal charges would give. It started from the neutral state's atoms. In 21 steps F fell by 0.60 eV, E0 ended at −651.6513 eV, and the largest force ended at 0.066 eV/Å. Its electrons are even in number, and this run had no unpaired spins. The relaxation and the second sampling of k took 19 min of wall time on 16 CPU cores.

Its atoms are S 1 to 3, Cl 4 to 15, Zn 16 to 35, Se 36 to 51, Br 52 and Sb 53 to 56. These are the relaxed atoms nearest to the defect, and any others that moved far.

| Atom | From the defect (Å) | Offset x, y, z (Å) | Moved (Å) |
|---|---|---|---|
| Br52 (the defect's) | 0.00 | 0.00 0.00 0.00 | 0.18 |
| Zn24 | 2.54 | 2.08 0.80 1.22 | 0.23 |
| Zn20 | 2.54 | −0.06 −2.54 0.10 | 0.10 |
| Zn19 | 2.60 | −2.11 0.84 1.27 | 0.26 |
| Cl4 | 3.41 | −2.00 −0.02 −2.77 | 0.23 |
| Cl7 | 3.48 | 1.91 0.10 −2.91 | 0.06 |
| Cl5 | 3.55 | −1.44 0.08 3.24 | 0.59 |
| Zn16 | 3.64 | −0.12 1.23 −3.43 | 1.52 |
| Cl8 | 3.83 | 2.02 −0.13 3.25 | 0.14 |
| Cl6 | 3.84 | −0.03 −3.23 −2.09 | 0.06 |
| S1 | 3.90 | 3.90 0.00 0.05 | 0.15 |
| Cl12 | 3.94 | −0.04 3.22 −2.26 | 0.24 |
| Se42 | 3.94 | 1.93 −3.20 1.25 | 0.11 |
| Se50 | 3.95 | 1.90 3.21 1.29 | 0.14 |
| Zn32 | 5.85 | 1.84 4.22 3.62 | 0.30 |
| Se48 | 6.53 | −3.94 −1.96 4.82 | 1.17 |
| Sb56 | 6.86 | 2.56 1.22 6.25 | 0.70 |
| Cl14 | 7.18 | −6.41 0.12 3.23 | 0.58 |
| Sb53 | 8.50 | 5.47 1.11 6.42 | 0.38 |
| Sb54 | 8.65 | 1.91 −4.62 −7.05 | 0.35 |

VASP's levels round the last filled one were these, in eV.

```
 k-point     1 :       0.2300    0.2700    0.5000
  band No.  band energies     occupation
    228       1.0627      2.00000
    229       1.1014      2.00000
    230       1.2380      2.00000
    231       1.4085      2.00000
    232       1.6042      2.00000
    233       2.3987      2.00000
    234       4.2084      0.00000
    235       4.3594      0.00000
    236       4.4429      0.00000
    237       4.5163      0.00000
    238       4.6576      0.00000
    239       4.7070      0.00000
```

The mean potential at the atoms differs from the perfect cell's so that −0.027 eV is added to each, and the perfect cell's highest filled level, 1.482 eV, is taken away. The shares are from VASP's projections on the atoms.

| Band | Level (eV) | Filling | Atoms spanned | Largest shares |
|---|---|---|---|---|
| 233 | 0.89 | 1.00 | 7.3 | Se47 22%, Sb56 22%, Sb53 16% |
| 234 | 2.70 | 0.00 | 37.5 | Zn16 7%, Zn30 5%, Sb53 5% |

VASP's potentials at the atoms were these, in eV.

```
       1 -92.8285       2 -92.7793       3 -92.9382       4 -97.2384       5 -96.9671
       6 -97.3710       7 -97.1057       8 -97.0479       9 -97.3333      10 -97.2625
      11 -97.0617      12 -97.2127      13 -97.2474      14 -96.8894      15 -97.3466
      16 -42.9194      17 -42.3636      18 -42.1047      19 -43.0213      20 -43.0257
      21 -42.9541      22 -42.3981      23 -42.1149      24 -43.0352      25 -42.8878
      26 -42.9595      27 -42.3528      28 -41.8933      29 -42.8966      30 -42.9632
      31 -42.9870      32 -42.3358      33 -42.0199      34 -42.8430      35 -42.9087
      36 -59.7445      37 -59.9024      38 -60.6701      39 -60.1900      40 -59.7717
      41 -59.8730      42 -60.5997      43 -60.2617      44 -59.6627      45 -59.9384
      46 -60.6069      47 -59.5432      48 -59.4730      49 -59.7666      50 -60.6753
      51 -60.3767      52 -69.3282      53 -95.5128      54 -95.9035      55 -96.1236
      56 -95.3508
```

The point-charge model gives +0.178 eV for the images. Beyond 5.04 Å the 32 far atoms' potentials differ from the model's by −0.285 V, with a scatter of 0.392 V. So E_corr = 0.178 − (−1)(−0.285) = −0.108 eV.

E_defect − E_perfect = −651.6513 − (−650.7006) = −0.951 eV.

With the second sampling of k the same atoms gave this.

```
   1 F= -.65148407E+03 E0= -.65148407E+03  d E =-.566669E-21
```

There the difference is −651.4841 − (−650.4129) = −1.071 eV. The error bar is √(0.121² + 0.392² + 0.003²), which is rounded to 0.41 eV.

Against the pure elements, with E_F = 0, E_f = −0.951 + (−0.108) + (−7.876) − (−13.062) + (−1)(1.203) = 2.92 ± 0.41 eV. It becomes 2.92 + (−0.23) − (−0.71) = 3.40 eV when Cl-rich and 2.92 + (−0.71) − (−0.95) = 3.16 eV when Cl-poor.

##### Its transition levels

Its lowest states cross where E_F = (2.92 − (−0.36))/2 = 1.64 eV, from +1 to −1.

#### The H interstitial, from void 8

##### Charge +1

VASP printed this energy after each step of the relaxation, in eV, and then these last iterations.

```
   1 F= -.65585765E+03 E0= -.65585765E+03  d E =-.785523E-22
   1 F= -.65584546E+03 E0= -.65584546E+03  d E =-.655845E+03
   2 F= -.65591733E+03 E0= -.65591733E+03  d E =-.655917E+03
   3 F= -.65591751E+03 E0= -.65591751E+03  d E =-.655918E+03
   4 F= -.65592591E+03 E0= -.65592591E+03  d E =-.655926E+03
   5 F= -.65592596E+03 E0= -.65592596E+03  d E =-.655926E+03
   6 F= -.65592722E+03 E0= -.65592722E+03  d E =-.655927E+03
   1 F= -.65592736E+03 E0= -.65592736E+03  d E =-.959398E-17

       N       E                     dE             d eps       ncg     rms          rms(c)
...
DAV:   2    -0.655945057413E+03    0.30660E-01   -0.24072E-01   584   0.271E+00    0.863E-01
DAV:   3    -0.655927066777E+03    0.17991E-01   -0.58561E-02   532   0.756E-01    0.352E-01
DAV:   4    -0.655927492189E+03   -0.42541E-03   -0.42675E-02   536   0.557E-01    0.248E-01
DAV:   5    -0.655927598430E+03   -0.10624E-03   -0.60853E-03   640   0.558E-01    0.248E-01
DAV:   6    -0.655927472434E+03    0.12600E-03   -0.11285E-03   568   0.197E-01    0.136E-01
DAV:   7    -0.655927363201E+03    0.10923E-03   -0.65300E-04   456   0.156E-01
   1 F= -.65592736E+03 E0= -.65592736E+03  d E =-.959398E-17

  free  energy   TOTEN  =      -655.92736320 eV
  energy  without entropy=     -655.92736320  energy(sigma->0) =     -655.92736320
```

At this charge every ion could keep its nominal one. It started from PET-MAD's structure, slightly shaken. In 8 steps F fell by 0.07 eV, E0 ended at −655.9274 eV, and the largest force ended at 0.021 eV/Å. Its electrons are even in number, and this run had no unpaired spins. The relaxation and the second sampling of k took 6 min of wall time on 16 CPU cores.

Its atoms are H 1, S 2 to 5, Cl 6 to 17, Zn 18 to 37, Se 38 to 53 and Sb 54 to 57. These are the relaxed atoms nearest to the defect, and any others that moved far.

| Atom | From the defect (Å) | Offset x, y, z (Å) | Moved (Å) |
|---|---|---|---|
| H1 (the defect's) | 0.00 | 0.00 0.00 0.00 |  |
| Se39 | 1.48 | −0.03 0.65 −1.33 | 0.29 |
| Cl8 | 3.12 | 1.92 −0.33 2.44 | 0.01 |
| Cl17 | 3.14 | −1.95 −0.32 2.44 | 0.02 |
| Sb54 | 3.28 | −0.02 −1.49 −2.92 | 0.17 |
| Cl6 | 3.37 | −0.02 3.03 1.49 | 0.03 |
| Se49 | 3.44 | 1.91 −2.51 −1.39 | 0.06 |
| Se45 | 3.47 | −1.94 −2.51 −1.40 | 0.06 |
| Zn20 | 3.56 | 2.20 1.65 −2.27 | 0.29 |
| Zn35 | 3.60 | −2.26 1.65 −2.27 | 0.32 |
| Cl12 | 3.64 | −0.02 −3.32 1.50 | 0.03 |
| Se43 | 4.09 | 3.92 0.53 −1.03 | 0.06 |
| Zn28 | 4.13 | 1.94 −2.61 2.53 | 0.02 |
| Zn23 | 4.13 | −1.97 −2.61 2.53 | 0.01 |

VASP's levels round the last filled one were these, in eV.

```
 k-point     1 :       0.2300    0.2700    0.5000
  band No.  band energies     occupation
    227       0.6516      2.00000
    228       0.7352      2.00000
    229       0.7740      2.00000
    230       0.9977      2.00000
    231       1.2434      2.00000
    232       1.4057      2.00000
    233       3.7933      0.00000
    234       4.0647      0.00000
    235       4.0979      0.00000
    236       4.1429      0.00000
    237       4.2355      0.00000
    238       4.3356      0.00000
```

The mean potential at the atoms differs from the perfect cell's so that −0.018 eV is added to each, and the perfect cell's highest filled level, 1.482 eV, is taken away. The shares are from VASP's projections on the atoms.

| Band | Level (eV) | Filling | Atoms spanned | Largest shares |
|---|---|---|---|---|
| 232 | −0.09 | 1.00 | 18.6 | Se42 9%, Se41 9%, Se53 9% |
| 233 | 2.29 | 0.00 | 5.1 | Sb54 39%, Se39 18%, Se49 6% |

VASP's potentials at the atoms were these, in eV.

```
       1 -38.6942       2 -92.4540       3 -92.4631       4 -92.4644       5 -92.4579
       6 -97.0041       7 -96.9342       8 -96.9380       9 -96.9701      10 -96.8764
      11 -96.8780      12 -96.9856      13 -96.9359      14 -96.8813      15 -96.9911
      16 -96.8894      17 -96.9439      18 -42.5719      19 -42.4307      20 -42.5798
      21 -42.5012      22 -42.4540      23 -42.5788      24 -42.3749      25 -42.3177
      26 -42.4991      27 -42.4291      28 -42.5832      29 -42.3529      30 -42.3190
      31 -42.5264      32 -42.4305      33 -42.5775      34 -42.3813      35 -42.5948
      36 -42.5025      37 -42.4558      38 -60.1095      39 -61.3942      40 -60.2876
      41 -60.7079      42 -59.9781      43 -60.2342      44 -60.2656      45 -60.7303
      46 -59.9795      47 -60.1335      48 -60.2472      49 -60.7326      50 -60.1198
      51 -60.2445      52 -60.2677      53 -60.7114      54 -96.7317      55 -96.4358
      56 -96.4076      57 -96.4366
```

The point-charge model gives +0.178 eV for the images. Beyond 5.04 Å the 32 far atoms' potentials differ from the model's by +0.007 V, with a scatter of 0.109 V. So E_corr = 0.178 − (+1)(0.007) = +0.170 eV.

E_defect − E_perfect = −655.9274 − (−650.7006) = −5.227 eV.

With the second sampling of k the same atoms gave this.

```
   1 F= -.65565421E+03 E0= -.65565421E+03  d E =-.200642E-18
```

There the difference is −655.6542 − (−650.4129) = −5.241 eV. The error bar is √(0.015² + 0.109² + 0.000²), which is rounded to 0.11 eV.

Against the pure elements, with E_F = 0, E_f = −5.227 + (0.170) − (−3.397) + (+1)(1.203) = −0.46 ± 0.11 eV. It becomes −0.46 − (−0.15) = −0.30 eV when Cl-rich and −0.46 − (0.00) = −0.46 eV when Cl-poor.

##### Charge 0

VASP printed this energy after each step of the relaxation, in eV, and then these last iterations.

```
   1 F= -.65188216E+03 E0= -.65188216E+03  d E =-.206496E-11  mag=     1.0000
   1 F= -.65238357E+03 E0= -.65238357E+03  d E =-.652384E+03  mag=     0.9999
   2 F= -.65256594E+03 E0= -.65256594E+03  d E =-.652566E+03  mag=     1.0000
   3 F= -.65269710E+03 E0= -.65269710E+03  d E =-.652697E+03  mag=     1.0000
   4 F= -.65274579E+03 E0= -.65274579E+03  d E =-.652746E+03  mag=     0.9999
   5 F= -.65278229E+03 E0= -.65278229E+03  d E =-.652782E+03  mag=     0.9999
   6 F= -.65280799E+03 E0= -.65280799E+03  d E =-.652808E+03  mag=     1.0000
   7 F= -.65283416E+03 E0= -.65283416E+03  d E =-.652834E+03  mag=     1.0000
   8 F= -.65285293E+03 E0= -.65285293E+03  d E =-.652853E+03  mag=     0.9999
   9 F= -.65285007E+03 E0= -.65285007E+03  d E =-.652850E+03  mag=     1.0000
  10 F= -.65288598E+03 E0= -.65288598E+03  d E =-.652886E+03  mag=     1.0001
  11 F= -.65290072E+03 E0= -.65290072E+03  d E =-.652901E+03  mag=     1.0001
  12 F= -.65291195E+03 E0= -.65291195E+03  d E =-.652912E+03  mag=     1.0000
  13 F= -.65292299E+03 E0= -.65292299E+03  d E =-.652923E+03  mag=     1.0000
  14 F= -.65293417E+03 E0= -.65293417E+03  d E =-.652934E+03  mag=     0.9999
  15 F= -.65293853E+03 E0= -.65293853E+03  d E =-.652939E+03  mag=     1.0000
  16 F= -.65293723E+03 E0= -.65293723E+03  d E =-.652937E+03  mag=     1.0000
  17 F= -.65294466E+03 E0= -.65294466E+03  d E =-.652945E+03  mag=     1.0000
  18 F= -.65294598E+03 E0= -.65294598E+03  d E =-.652946E+03  mag=     1.0000
   1 F= -.65294683E+03 E0= -.65294683E+03  d E =-.679783E-22  mag=     1.0000

       N       E                     dE             d eps       ncg     rms          rms(c)
DAV:   1    -0.652978201192E+03   -0.65298E+03   -0.15859E+00  1016   0.300E+00    0.212E+00
DAV:   2    -0.652956766078E+03    0.21435E-01   -0.12060E-01  1008   0.147E+00    0.648E-01
DAV:   3    -0.652946574824E+03    0.10191E-01   -0.38838E-02  1080   0.518E-01    0.240E-01
DAV:   4    -0.652946760854E+03   -0.18603E-03   -0.15908E-02  1528   0.516E-01    0.189E-01
DAV:   5    -0.652946897884E+03   -0.13703E-03   -0.21695E-03  1096   0.179E-01    0.159E-01
DAV:   6    -0.652946831954E+03    0.65930E-04   -0.14159E-04   552   0.981E-02
   1 F= -.65294683E+03 E0= -.65294683E+03  d E =-.679783E-22  mag=     1.0000

  free  energy   TOTEN  =      -652.94683195 eV
  energy  without entropy=     -652.94683195  energy(sigma->0) =     -652.94683195
```

It has 1 electron more than the nominal charges would give. It started from PET-MAD's structure, with the bonds round one or two ions bent to hold the extra charge, slightly shaken. In 20 steps F fell by 1.06 eV, E0 ended at −652.9468 eV, and the largest force ended at 0.035 eV/Å. The cell's moment is 1.00 μB. The relaxation and the second sampling of k took 27 min of wall time on 16 CPU cores.

Its atoms are H 1, S 2 to 5, Cl 6 to 17, Zn 18 to 37, Se 38 to 53 and Sb 54 to 57. These are the relaxed atoms nearest to the defect, and any others that moved far or hold much spin, with the moments that VASP found in their spheres.

| Atom | From the defect (Å) | Offset x, y, z (Å) | Moved (Å) | Moment (μB) |
|---|---|---|---|---|
| H1 (the defect's) | 0.00 | 0.00 0.00 0.00 |  | 0.02 |
| Se39 | 1.48 | 0.01 −1.00 −1.10 | 0.10 | 0.01 |
| Cl6 | 2.28 | 0.03 1.78 1.43 | 0.27 | 0.00 |
| Zn35 | 3.00 | −1.90 −0.07 −2.31 | 0.10 | 0.00 |
| Zn20 | 3.01 | 1.93 −0.07 −2.30 | 0.11 | 0.00 |
| Se53 | 3.35 | −1.94 2.24 −1.55 | 0.09 | 0.00 |
| Se41 | 3.37 | 1.98 2.25 −1.54 | 0.08 | 0.00 |
| Cl17 | 3.49 | −1.91 −1.81 2.29 | 0.04 | 0.00 |
| Cl8 | 3.53 | 1.97 −1.81 2.30 | 0.03 | 0.00 |
| Zn33 | 3.93 | −1.98 2.37 2.43 | 0.12 | 0.00 |
| Zn18 | 3.96 | 2.04 2.37 2.43 | 0.12 | 0.00 |
| Se51 | 4.18 | −3.86 −1.06 −1.18 | 0.08 | 0.01 |
| Se43 | 4.20 | 3.90 −1.07 −1.17 | 0.10 | 0.01 |
| Cl15 | 4.39 | −3.87 1.59 1.34 | 0.08 | 0.00 |
| Sb54 | 4.77 | 0.02 −3.54 −3.20 | 0.70 | 0.34 |

VASP's levels round the last filled one were these, in eV.

```
 spin component 1
 k-point     1 :       0.2300    0.2700    0.5000
  band No.  band energies     occupation
    228       0.8968      1.00000
    229       0.9072      1.00000
    230       1.1292      1.00000
    231       1.3052      1.00000
    232       1.4734      1.00000
    233       2.0618      1.00000
    234       4.1260      0.00000
    235       4.1417      0.00000
    236       4.2096      0.00000
    237       4.3501      0.00000
    238       4.4120      0.00000
    239       4.5161      0.00000
 spin component 2
 k-point     1 :       0.2300    0.2700    0.5000
  band No.  band energies     occupation
    227       0.7645      1.00000
    228       0.9099      1.00000
    229       0.9213      1.00000
    230       1.1742      1.00000
    231       1.3221      1.00000
    232       1.4903      1.00000
    233       3.2516      0.00000
    234       4.1433      0.00000
    235       4.1879      0.00000
    236       4.2335      0.00000
    237       4.3883      0.00000
    238       4.4707      0.00000
```

The mean potential at the atoms differs from the perfect cell's so that −0.021 eV is added to each, and the perfect cell's highest filled level, 1.482 eV, is taken away. The shares are from VASP's projections on the atoms.

| Spin | Band | Level (eV) | Filling | Atoms spanned | Largest shares |
|---|---|---|---|---|---|
| up | 233 | 0.56 | 1.00 | 4.2 | Sb54 47%, Se45 7%, Se49 7% |
| up | 234 | 2.62 | 0.00 | 11.8 | Sb56 21%, Sb57 11%, Se45 9% |
| down | 232 | −0.01 | 1.00 | 19.6 | Se41 9%, Se53 9%, Se42 7% |
| down | 233 | 1.75 | 0.00 | 3 | Sb54 56%, Se45 5%, Se49 5% |

E_defect − E_perfect = −652.9468 − (−650.7006) = −2.246 eV.

With the second sampling of k the same atoms gave this.

```
   1 F= -.65265068E+03 E0= -.65265068E+03  d E =-.324826E-12  mag=     1.0000
```

There the difference is −652.6507 − (−650.4129) = −2.238 eV. The error bar is √(0.008² + 0.000²), which is rounded to 0.01 eV.

Against the pure elements, with E_F = 0, E_f = −2.246 − (−3.397) = 1.15 ± 0.01 eV. It becomes 1.15 − (−0.15) = 1.30 eV when Cl-rich and 1.15 − (0.00) = 1.15 eV when Cl-poor.

##### Charge −1, started in void 5, away from the host's anions

VASP printed this energy after each step of the relaxation, in eV, and then these last iterations.

```
   1 F= -.64919778E+03 E0= -.64919778E+03  d E =-.597045E-22
   1 F= -.65009828E+03 E0= -.65009828E+03  d E =-.650098E+03
   2 F= -.65022312E+03 E0= -.65022312E+03  d E =-.650223E+03
   3 F= -.65015373E+03 E0= -.65015373E+03  d E =-.650154E+03
   4 F= -.65036214E+03 E0= -.65036214E+03  d E =-.650362E+03
   5 F= -.65039016E+03 E0= -.65039016E+03  d E =-.650390E+03
   6 F= -.65040222E+03 E0= -.65040222E+03  d E =-.650402E+03
   7 F= -.65040801E+03 E0= -.65040801E+03  d E =-.650408E+03
   8 F= -.65041169E+03 E0= -.65041169E+03  d E =-.650412E+03
   9 F= -.65041430E+03 E0= -.65041430E+03  d E =-.650414E+03
  10 F= -.65041635E+03 E0= -.65041635E+03  d E =-.650416E+03
  11 F= -.65041821E+03 E0= -.65041821E+03  d E =-.650418E+03
  12 F= -.65042028E+03 E0= -.65042028E+03  d E =-.650420E+03
  13 F= -.65042101E+03 E0= -.65042101E+03  d E =-.650421E+03
  14 F= -.65042220E+03 E0= -.65042220E+03  d E =-.650422E+03
   1 F= -.65042231E+03 E0= -.65042231E+03  d E =-.594444E-19

       N       E                     dE             d eps       ncg     rms          rms(c)
...
DAV:   2    -0.650450609351E+03    0.59035E-01   -0.32707E-01   496   0.261E+00    0.141E+00
DAV:   3    -0.650420095773E+03    0.30514E-01   -0.11104E-01   520   0.981E-01    0.419E-01
DAV:   4    -0.650422086244E+03   -0.19905E-02   -0.48162E-02   648   0.791E-01    0.406E-01
DAV:   5    -0.650422481445E+03   -0.39520E-03   -0.47340E-03   552   0.290E-01    0.314E-01
DAV:   6    -0.650422323199E+03    0.15825E-03   -0.50356E-04   448   0.142E-01    0.187E-01
DAV:   7    -0.650422307672E+03    0.15527E-04   -0.10850E-03   440   0.949E-02
   1 F= -.65042231E+03 E0= -.65042231E+03  d E =-.594444E-19

  free  energy   TOTEN  =      -650.42230767 eV
  energy  without entropy=     -650.42230767  energy(sigma->0) =     -650.42230767
```

It has 2 electrons more than the nominal charges would give. It started from the perfect crystal's positions, slightly shaken. In 16 steps F fell by 1.22 eV, E0 ended at −650.4223 eV, and the largest force ended at 0.025 eV/Å. Its electrons are even in number, and this run had no unpaired spins. The relaxation and the second sampling of k took 9 min of wall time on 16 CPU cores.

Its atoms are H 1, S 2 to 5, Cl 6 to 17, Zn 18 to 37, Se 38 to 53 and Sb 54 to 57. These are the relaxed atoms nearest to the defect, and any others that moved far.

| Atom | From the defect (Å) | Offset x, y, z (Å) | Moved (Å) |
|---|---|---|---|
| H1 (the defect's) | 0.00 | 0.00 0.00 0.00 |  |
| Sb56 | 1.80 | 0.01 1.75 0.43 | 0.48 |
| Zn35 | 2.64 | −1.95 −1.34 1.18 | 0.09 |
| Zn19 | 2.64 | 0.01 −1.39 −2.25 | 0.10 |
| Zn20 | 2.65 | 1.97 −1.34 1.17 | 0.09 |
| Cl7 | 2.87 | 0.00 0.93 −2.72 | 0.10 |
| Se53 | 2.98 | −1.97 0.94 2.02 | 0.11 |
| Se41 | 2.98 | 1.99 0.94 2.00 | 0.10 |
| Se50 | 3.13 | −1.97 −2.15 −1.13 | 0.07 |
| Se38 | 3.15 | 1.99 −2.16 −1.14 | 0.08 |
| Se39 | 3.29 | 0.01 −2.35 2.30 | 0.10 |
| Sb54 | 4.34 | 0.02 −4.30 0.62 | 0.12 |
| Sb55 | 4.46 | −3.89 2.10 0.61 | 0.10 |
| Sb57 | 4.50 | 3.93 2.11 0.61 | 0.10 |

VASP's levels round the last filled one were these, in eV.

```
 k-point     1 :       0.2300    0.2700    0.5000
  band No.  band energies     occupation
    228       1.0523      2.00000
    229       1.0663      2.00000
    230       1.3307      2.00000
    231       1.3792      2.00000
    232       1.5881      2.00000
    233       2.0744      2.00000
    234       4.1714      0.00000
    235       4.2009      0.00000
    236       4.2260      0.00000
    237       4.4344      0.00000
    238       4.5263      0.00000
    239       4.6108      0.00000
```

The mean potential at the atoms differs from the perfect cell's so that −0.019 eV is added to each, and the perfect cell's highest filled level, 1.482 eV, is taken away. The shares are from VASP's projections on the atoms.

| Band | Level (eV) | Filling | Atoms spanned | Largest shares |
|---|---|---|---|---|
| 233 | 0.57 | 1.00 | 4.5 | Se47 44%, Sb56 12%, H1 9% |
| 234 | 2.67 | 0.00 | 18.4 | Sb54 14%, Sb55 7%, Sb57 7% |

VASP's potentials at the atoms were these, in eV.

```
       1 -35.3186       2 -92.7513       3 -92.7507       4 -92.7580       5 -92.7525
       6 -97.2757       7 -97.0197       8 -97.2112       9 -97.2839      10 -97.0162
      11 -97.2059      12 -97.2140      13 -96.9445      14 -97.2257      15 -97.2935
      16 -97.0291      17 -97.2285      18 -42.9384      19 -42.3759      20 -42.1168
      21 -42.7990      22 -42.7658      23 -42.9111      24 -42.3530      25 -41.9105
      26 -42.8115      27 -42.7685      28 -42.9088      29 -42.3230      30 -41.9156
      31 -42.7902      32 -42.7743      33 -42.9380      34 -42.3605      35 -42.1229
      36 -42.8125      37 -42.7706      38 -59.8357      39 -60.0210      40 -60.4707
      41 -60.4441      42 -59.6980      43 -59.9185      44 -60.4882      45 -60.5061
      46 -59.7078      47 -58.8839      48 -60.4871      49 -60.5038      50 -59.8421
      51 -59.9274      52 -60.5013      53 -60.4502      54 -96.3047      55 -96.2433
      56 -95.6892      57 -96.2442
```

The point-charge model gives +0.178 eV for the images. Beyond 5.04 Å the 35 far atoms' potentials differ from the model's by −0.038 V, with a scatter of 0.075 V. So E_corr = 0.178 − (−1)(−0.038) = +0.140 eV.

E_defect − E_perfect = −650.4223 − (−650.7006) = 0.278 eV.

With the second sampling of k the same atoms gave this.

```
   1 F= -.65013109E+03 E0= -.65013109E+03  d E =-.122773E-21
```

There the difference is −650.1311 − (−650.4129) = 0.282 eV. The error bar is √(0.003² + 0.075² + 0.000²), which is rounded to 0.08 eV.

Against the pure elements, with E_F = 0, E_f = 0.278 + (0.140) − (−3.397) + (−1)(1.203) = 2.61 ± 0.08 eV. It becomes 2.61 − (−0.15) = 2.76 eV when Cl-rich and 2.61 − (0.00) = 2.61 eV when Cl-poor.

##### Charge −1, another start

VASP printed this energy after each step of the relaxation, in eV, and then these last iterations.

```
   1 F= -.64767560E+03 E0= -.64766963E+03  d E =-.119373E-01
   1 F= -.64834400E+03 E0= -.64834400E+03  d E =-.648344E+03
   2 F= -.64883711E+03 E0= -.64883711E+03  d E =-.648837E+03
   3 F= -.64913919E+03 E0= -.64913919E+03  d E =-.649139E+03
   4 F= -.64934614E+03 E0= -.64934614E+03  d E =-.649346E+03
   5 F= -.64935540E+03 E0= -.64935540E+03  d E =-.649355E+03
   6 F= -.64949278E+03 E0= -.64949278E+03  d E =-.649493E+03
   7 F= -.64958589E+03 E0= -.64958589E+03  d E =-.649586E+03
   8 F= -.64965052E+03 E0= -.64965052E+03  d E =-.649651E+03
   9 F= -.64973013E+03 E0= -.64973013E+03  d E =-.649730E+03
  10 F= -.64980288E+03 E0= -.64980288E+03  d E =-.649803E+03
  11 F= -.64985617E+03 E0= -.64985617E+03  d E =-.649856E+03
  12 F= -.64993341E+03 E0= -.64993341E+03  d E =-.649933E+03
  13 F= -.64994234E+03 E0= -.64994234E+03  d E =-.649942E+03
  14 F= -.65005372E+03 E0= -.65005372E+03  d E =-.650054E+03
  15 F= -.65010454E+03 E0= -.65010454E+03  d E =-.650105E+03
  16 F= -.65015499E+03 E0= -.65015499E+03  d E =-.650155E+03
  17 F= -.65018490E+03 E0= -.65018490E+03  d E =-.650185E+03
  18 F= -.65021736E+03 E0= -.65021736E+03  d E =-.650217E+03
  19 F= -.65023183E+03 E0= -.65023183E+03  d E =-.650232E+03
  20 F= -.65023956E+03 E0= -.65023956E+03  d E =-.650240E+03
  21 F= -.65024763E+03 E0= -.65024763E+03  d E =-.650248E+03
  22 F= -.65025114E+03 E0= -.65025114E+03  d E =-.650251E+03
   1 F= -.65025294E+03 E0= -.65025294E+03  d E =-.124550E-12

       N       E                     dE             d eps       ncg     rms          rms(c)
...
DAV:   3    -0.650248394770E+03    0.71157E-01   -0.27801E-01   536   0.137E+00    0.790E-01
DAV:   4    -0.650253053667E+03   -0.46589E-02   -0.16550E-01   592   0.105E+00    0.550E-01
DAV:   5    -0.650253655481E+03   -0.60181E-03   -0.20165E-02   552   0.644E-01    0.502E-01
DAV:   6    -0.650253057748E+03    0.59773E-03   -0.27679E-03   624   0.337E-01    0.277E-01
DAV:   7    -0.650252859027E+03    0.19872E-03   -0.21874E-03   672   0.211E-01    0.944E-02
DAV:   8    -0.650252942500E+03   -0.83473E-04   -0.11053E-03   480   0.143E-01
   1 F= -.65025294E+03 E0= -.65025294E+03  d E =-.124550E-12

  free  energy   TOTEN  =      -650.25294250 eV
  energy  without entropy=     -650.25294250  energy(sigma->0) =     -650.25294250
```

It has 2 electrons more than the nominal charges would give. It started from PET-MAD's structure, slightly shaken. In 24 steps F fell by 2.58 eV, E0 ended at −650.2529 eV, and the largest force ended at 0.041 eV/Å. Its electrons are even in number, and this run had no unpaired spins. The relaxation and the second sampling of k took 13 min of wall time on 16 CPU cores.

Its atoms are H 1, S 2 to 5, Cl 6 to 17, Zn 18 to 37, Se 38 to 53 and Sb 54 to 57. These are the relaxed atoms nearest to the defect, and any others that moved far.

| Atom | From the defect (Å) | Offset x, y, z (Å) | Moved (Å) |
|---|---|---|---|
| H1 (the defect's) | 0.00 | 0.00 0.00 0.00 |  |
| Se39 | 1.48 | 0.01 −1.06 −1.03 | 0.15 |
| Cl6 | 2.35 | 0.00 1.80 1.50 | 0.24 |
| Zn35 | 2.97 | −1.89 −0.17 −2.28 | 0.25 |
| Zn20 | 2.98 | 1.92 −0.17 −2.27 | 0.25 |
| Se53 | 3.28 | −1.95 2.15 −1.51 | 0.23 |
| Se41 | 3.28 | 1.96 2.16 −1.51 | 0.23 |
| Cl17 | 3.52 | −1.96 −1.74 2.35 | 0.07 |
| Cl8 | 3.52 | 1.96 −1.74 2.35 | 0.07 |
| Zn33 | 4.02 | −2.00 2.43 2.51 | 0.13 |
| Zn18 | 4.03 | 2.00 2.43 2.51 | 0.13 |
| Se51 | 4.12 | −3.81 −1.18 −1.05 | 0.26 |
| Se43 | 4.14 | 3.83 −1.20 −1.05 | 0.27 |
| Cl9 | 4.42 | 3.87 1.64 1.39 | 0.12 |
| Sb54 | 4.81 | 0.00 −3.63 −3.15 | 0.83 |
| Zn25 | 6.15 | 5.75 −0.21 −2.16 | 0.31 |
| Zn29 | 7.43 | 0.01 −5.83 −4.61 | 1.30 |

These pairs are much closer than any of their kind in the perfect crystal: Sb–Zn at 2.64 Å.

VASP's levels round the last filled one were these, in eV.

```
 k-point     1 :       0.2300    0.2700    0.5000
  band No.  band energies     occupation
    228       0.8699      2.00000
    229       0.9520      2.00000
    230       1.0609      2.00000
    231       1.2778      2.00000
    232       1.4100      2.00000
    233       2.0311      2.00000
    234       4.0575      0.00000
    235       4.1411      0.00000
    236       4.1598      0.00000
    237       4.2515      0.00000
    238       4.3775      0.00000
    239       4.4560      0.00000
```

The mean potential at the atoms differs from the perfect cell's so that −0.039 eV is added to each, and the perfect cell's highest filled level, 1.482 eV, is taken away. The shares are from VASP's projections on the atoms.

| Band | Level (eV) | Filling | Atoms spanned | Largest shares |
|---|---|---|---|---|
| 233 | 0.51 | 1.00 | 6.7 | Sb54 34%, Zn29 13%, Se45 6% |
| 234 | 2.54 | 0.00 | 9.2 | Sb56 25%, Sb55 10%, Sb57 10% |

VASP's potentials at the atoms were these, in eV.

```
       1 -37.6883       2 -92.6518       3 -92.5923       4 -92.5844       5 -92.6269
       6 -97.2634       7 -96.8244       8 -97.1774       9 -97.2933      10 -97.0038
      11 -97.1005      12 -97.2259      13 -96.5660      14 -97.1102      15 -97.2817
      16 -96.9658      17 -97.1807      18 -42.8791      19 -42.3472      20 -42.2588
      21 -42.5286      22 -42.6774      23 -42.8855      24 -42.3662      25 -42.2094
      26 -42.7134      27 -42.4882      28 -42.8830      29 -42.1303      30 -42.2116
      31 -42.5860      32 -42.4846      33 -42.8696      34 -42.3611      35 -42.2524
      36 -42.7004      37 -42.6727      38 -59.8247      39 -60.0843      40 -60.3661
      41 -60.6081      42 -59.8474      43 -60.1317      44 -60.3646      45 -60.5677
      46 -59.8427      47 -60.0699      48 -59.8099      49 -60.5617      50 -59.8268
      51 -60.1157      52 -60.3580      53 -60.6063      54 -95.3428      55 -96.3920
      56 -96.4144      57 -96.3913
```

The point-charge model gives +0.178 eV for the images. Beyond 5.04 Å the 35 far atoms' potentials differ from the model's by −0.161 V, with a scatter of 0.172 V. So E_corr = 0.178 − (−1)(−0.161) = +0.017 eV.

E_defect − E_perfect = −650.2529 − (−650.7006) = 0.448 eV.

With the second sampling of k the same atoms gave this.

```
   1 F= -.64995138E+03 E0= -.64995138E+03  d E =-.419982E-17
```

There the difference is −649.9514 − (−650.4129) = 0.461 eV. The error bar is √(0.014² + 0.172² + 0.003²), which is rounded to 0.17 eV.

Against the pure elements, with E_F = 0, E_f = 0.448 + (0.017) − (−3.397) + (−1)(1.203) = 2.66 ± 0.17 eV. It becomes 2.66 − (−0.15) = 2.81 eV when Cl-rich and 2.66 − (0.00) = 2.66 eV when Cl-poor. The first start shown for this charge has a formation energy lower by 0.047 eV, and that one counts.

##### Its transition levels

Its lowest states cross where E_F = (2.61 − (−0.46))/2 = 1.53 eV, from +1 to −1.

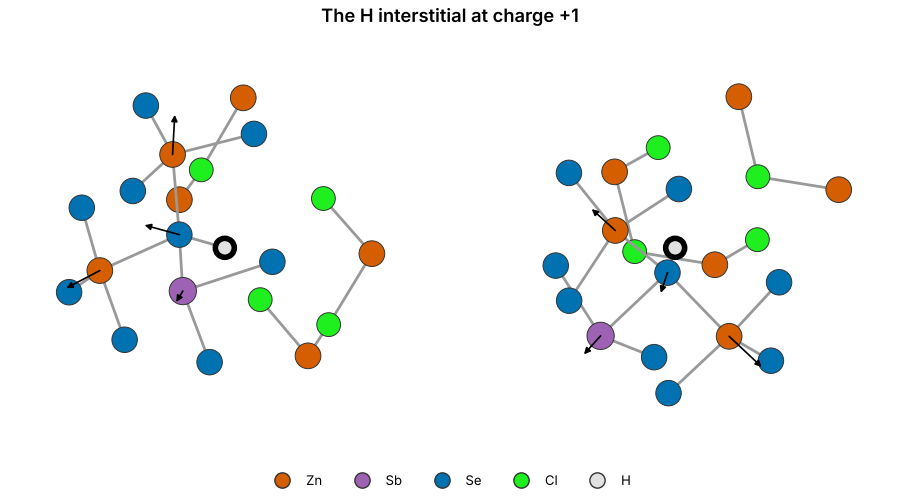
The relaxed atoms within 5.0 Å of the H interstitial at charge +1, in two views. The defect's own atom has a thick black ring. An arrow starts at an atom's new place and shows the move that brought it there, 4 times enlarged, where that is over 0.1 Å.

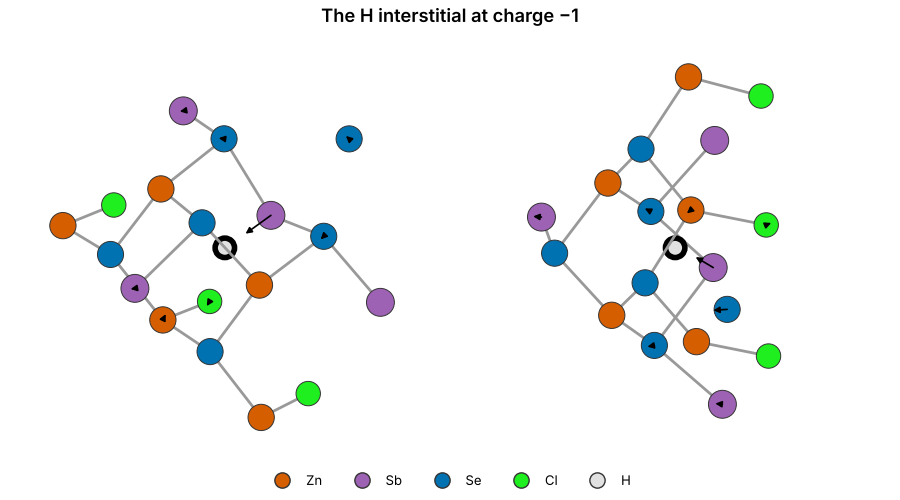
The relaxed atoms within 4.8 Å of the H interstitial at charge −1, in two views. The defect's own atom has a thick black ring. An arrow starts at an atom's new place and shows the move that brought it there, 2 times enlarged, where that is over 0.1 Å.

### All the dopants' energies

| Dopant | Charge | Cl-rich (eV) | Cl-poor (eV) | Error bar (eV) |
|---|---|---|---|---|
| Sc-on-Zn substitute | +1 | 0.84 | 0.60 | 0.06 |
| Sc-on-Zn substitute | 0 | 2.63 | 2.39 | 0.02 |
| Sc-on-Zn substitute | −1 | 4.35 | 4.11 | 0.37 |
| Br-on-Se substitute | +1 | −0.44 | −0.68 | 0.07 |
| Br-on-Se substitute | 0 | 1.37 | 1.13 | 0.07 |
| Br-on-Se substitute | −1 | 3.06 | 2.81 | 0.32 |
| Li-on-Zn substitute | −1 | 1.27 | 1.51 | 0.07 |
| Mg-on-Sb substitute | 0 | 2.42 | 2.66 | 0.23 |
| Mg-on-Sb substitute | −1 | 3.21 | 3.45 | 0.11 |
| Zr-on-Sb substitute | +1 | 1.53 | 1.29 | 0.10 |
| Zr-on-Sb substitute | 0 | 3.10 | 2.86 | 0.07 |
| Zr-on-Sb substitute | −1 | 5.10 | 4.86 | 0.23 |
| Br-on-S substitute | +1 | 0.12 | −0.13 | 0.03 |
| Br-on-S substitute | 0 | 1.94 | 1.70 | 0.04 |
| Br-on-S substitute | −1 | 3.40 | 3.16 | 0.41 |
| H interstitial | +1 | −0.30 | −0.46 | 0.11 |
| H interstitial | 0 | 1.30 | 1.15 | 0.01 |
| H interstitial | −1 | 2.76 | 2.61 | 0.08 |

These are for a Fermi level at the valence band's top. A value that stays negative at the crystal's own Fermi level means that the dopant would alloy with it, or form a compound that wasn't counted.

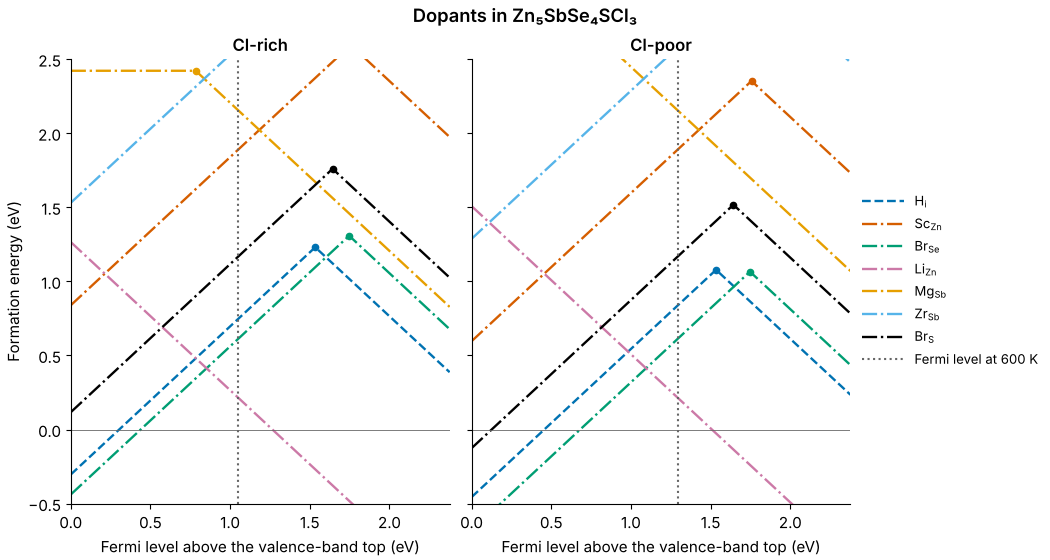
Each dopant's formation energy against the Fermi level, in the lowest of the charge states that gave an energy, under Cl-rich and Cl-poor conditions. A line's slope is the charge, and a dot is a transition level. Each dopant is as rich as its element and the binaries that were calculated allow, and its subscript is the site that it takes, or i between the sites. The dotted line is the Fermi level at which the undoped crystal is neutral at 600 K. Lines above 2.5 eV or below −0.5 eV are cut off.

| Dopant | Transition levels (eV above the valence band's top) |
|---|---|
| Sc-on-Zn substitute | (+1/−1) at 1.76 ± 0.18 |
| Br-on-Se substitute | (+1/−1) at 1.75 ± 0.16 |
| Li-on-Zn substitute | −1 throughout, of the charges tried |
| Mg-on-Sb substitute | (0/−1) at 0.78 ± 0.16; at 0 the hole is mainly on a host Se |
| Zr-on-Sb substitute | (+1/0) at 1.57 ± 0.09; (0/−1) at 1.99 ± 0.23 |
| Br-on-S substitute | (+1/−1) at 1.64 ± 0.21 |
| H interstitial | (+1/−1) at 1.53 ± 0.07 |

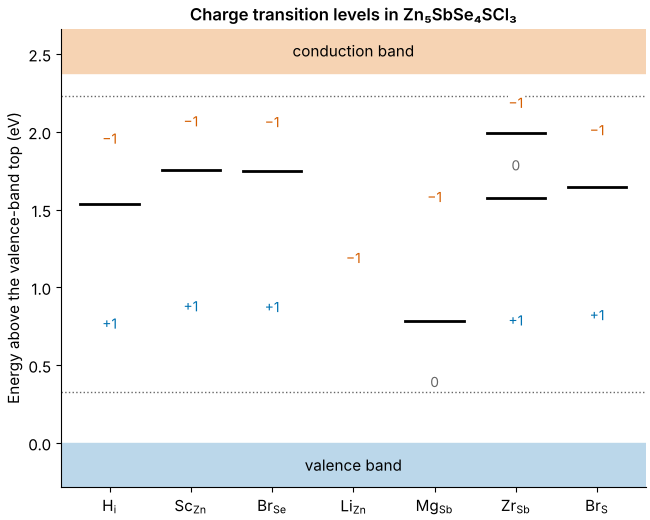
Each dopant's transition levels in the gap, as black bars, with the charge that it takes for a Fermi level between them. Only some charges were tried, so a level can be missing, most of all for a dear defect. One without a bar keeps one of those charges across the gap, and a range too narrow for a label has none. The band edges are HSE06's, and the dotted lines are those of r²SCAN+rVV10.

### What doping would give

For each dopant the neutrality of the crystal was solved again, with 1.0×10¹⁸ of its atoms per cm³ put in whether or not they would dissolve. The native defects reach equilibrium with them at 600 K, and all are then frozen and cooled to 300 K. Where native defects are cheap they take up a dopant's charge, and the carriers stay near the undoped crystal's, which has 3.4×10³ holes and under 1 electrons per cm³ when Cl-rich and under 1 holes and 7.0×10³ electrons per cm³ when Cl-poor.

| Dopant | Condition | Fermi level at 600 K (eV) | Commonest native defect (cm⁻³) | Fermi level at 300 K (eV) | Free holes (cm⁻³) | Free electrons (cm⁻³) | Self-trapped carriers (cm⁻³) | The sought free carrier, middle 68% of 150 draws from the error bars |
|---|---|---|---|---|---|---|---|---|
| Sc-on-Zn substitute | Cl-rich | 1.25 | Se-on-S antisite, 1.3×10²¹ | 1.10 | 8.9×10⁰ | under 1 | under 1 | electrons, under 1 |
| Sc-on-Zn substitute | Cl-poor | 1.49 | Se-on-S antisite, 1.3×10²¹ | 1.64 | under 1 | 2.9×10⁶ | under 1 | electrons, 9.9×10² to 1.9×10⁶ |
| Br-on-Se substitute | Cl-rich | 1.25 | Se-on-S antisite, 1.3×10²¹ | 1.10 | 9.0×10⁰ | under 1 | under 1 | electrons, under 1 to 1.4×10⁰ |
| Br-on-Se substitute | Cl-poor | 1.49 | Se-on-S antisite, 1.3×10²¹ | 1.64 | under 1 | 3.2×10⁶ | under 1 | electrons, 6.1×10² to 1.3×10⁶ |
| Li-on-Zn substitute | Cl-rich | 0.85 | Se-on-S antisite, 1.3×10²¹ | 0.83 | 2.4×10⁵ | under 1 | under 1 | holes, 2.7×10⁴ to 3.3×10⁶ |
| Li-on-Zn substitute | Cl-poor | 1.09 | Se-on-S antisite, 1.3×10²¹ | 1.38 | under 1 | 1.3×10² | under 1 | holes, under 1 to 1.2×10³ |
| Mg-on-Sb substitute | Cl-rich | 0.86 | Se-on-S antisite, 1.3×10²¹ | 0.82 | 4.0×10⁵ | under 1 | under 1 | holes, 3.3×10² to 1.3×10⁷ |
| Mg-on-Sb substitute | Cl-poor | 1.09 | Se-on-S antisite, 1.3×10²¹ | 0.94 | 4.6×10³ | under 1 | under 1 | holes, 3.5×10⁰ to 2.8×10⁴ |
| Zr-on-Sb substitute | Cl-rich | 1.25 | Se-on-S antisite, 1.3×10²¹ | 1.40 | under 1 | 2.6×10² | under 1 | electrons, under 1 to 2.2×10² |
| Zr-on-Sb substitute | Cl-poor | 1.48 | Se-on-S antisite, 1.3×10²¹ | 1.53 | under 1 | 3.9×10⁴ | under 1 | electrons, 2.8×10² to 1.6×10⁵ |
| Br-on-S substitute | Cl-rich | 1.25 | Se-on-S antisite, 1.3×10²¹ | 1.10 | 9.1×10⁰ | under 1 | under 1 | electrons, under 1 to 2.4×10⁰ |
| Br-on-S substitute | Cl-poor | 1.49 | Se-on-S antisite, 1.3×10²¹ | 1.57 | under 1 | 1.9×10⁵ | under 1 | electrons, 6.9×10¹ to 1.2×10⁶ |
| H interstitial | Cl-rich | 1.25 | Se-on-S antisite, 1.3×10²¹ | 1.40 | under 1 | 2.3×10² | under 1 | electrons, under 1 to 7.7×10¹ |
| H interstitial | Cl-poor | 1.48 | Se-on-S antisite, 1.3×10²¹ | 1.51 | under 1 | 1.8×10⁴ | under 1 | electrons, 3.0×10² to 4.6×10⁴ |

### Limits

Each dopant was tried on one site, from one start for each charge, or from two spin states for a second carrier on an anion or in a d shell, and all of hydrogen's charges started from its neutral structure, and −1 was also started in the void furthest from the anions, where it may have bonded to a cation. One that would rather sit elsewhere, or pair with a native defect, could compensate itself, and that wasn't tested. The error bars leave out the cell's size and the functional.

## Optical transitions of the defects in polymorph F3 of Zn₅SbSe₄SCl₃

Light moves an electron faster than the atoms can follow. So a defect absorbs at its level's distance from a band plus the energy by which its new charge then relaxes, and emits at that distance less the relaxation of its old one. Each of those relaxation energies needs one charge calculated with the atoms where the other charge had left them.

The supercell of 56 atoms, the settings of VASP's r²SCAN+rVV10, the formation energy and the crystal's chemical potentials are those of the native point defects. There the perfect cell's energy was −650.7006 eV, and HSE06's band edges gave E_v = 1.203 eV and a gap of 2.38 eV.

In such a cell the atoms screen the old charge q′, and only the electrons screen the new one, q. A unit charge's images cost 0.3253 eV with the electronic permittivity (as DFT gave it for the dielectric response, with principal values of 4.38, 5.38 and 6.09) and 0.1777 eV with the static one, so the relaxed atoms hold a charge p = −q′(1 − 0.1777/0.3253). After Gake, Kumagai, Freysoldt and Oba, the correction is then the old charge's own, less 0.3253(q′ + p)², plus 0.3253(q + p)², less (q + p)C + (q − q′)C′. C is the constant by which the sudden change of potential at the far atoms differs from a point charge's, and C′ is the old charge's such constant, from its table. That point charge is put on the atom with the largest share of the orbital, if that is over a quarter, and otherwise on the defect. A transition's error bar has those two constants' scatter and the two states' change with k. Levels in the gap were taken with common defects first. The list needn't be complete, and some of its defects may be rare.

### The Cl-on-Se antisite (+1/0)

Among the native defects, the two relaxed states gave these values.

| State | E_defect − E_perfect (eV) | Far atoms' constant (V) | E_corr (eV) | E_f against the pure elements, at E_F = 0 (eV) |
|---|---|---|---|---|
| Cl-on-Se antisite at +1 | 5.344 | 0.026 | 0.152 | −1.51 |
| Cl-on-Se antisite at 0 | 8.460 | 0.000 | 0.000 | 0.25 |

At charge +1, with the atoms of charge 0, VASP ended with these iterations and levels, in eV.

```
       N       E                     dE             d eps       ncg     rms          rms(c)
...
DAV:   3    -0.644630324685E+03   -0.33854E-01   -0.38501E-01   608   0.419E+00    0.151E+00
DAV:   4    -0.644632729985E+03   -0.24053E-02   -0.83804E-02   616   0.317E+00    0.581E-01
DAV:   5    -0.644634019679E+03   -0.12897E-02   -0.16659E-02   608   0.577E-01    0.240E-01
DAV:   6    -0.644634352297E+03   -0.33262E-03   -0.48187E-03   656   0.379E-01    0.901E-02
DAV:   7    -0.644634560521E+03   -0.20822E-03   -0.11771E-03   520   0.240E-01    0.482E-02
DAV:   8    -0.644634603464E+03   -0.42942E-04   -0.14528E-04   280   0.834E-02
   1 F= -.64463460E+03 E0= -.64463460E+03  d E =-.254340E-22

  free  energy   TOTEN  =      -644.63460346 eV
  energy  without entropy=     -644.63460346  energy(sigma->0) =     -644.63460346

 k-point     1 :       0.2300    0.2700    0.5000
  band No.  band energies     occupation
    227       0.6190      2.00000
    228       0.6916      2.00000
    229       0.7554      2.00000
    230       0.7827      2.00000
    231       1.0193      2.00000
    232       1.1856      2.00000
    233       2.2680      0.00000
    234       3.7035      0.00000
    235       4.0316      0.00000
    236       4.0777      0.00000
    237       4.1865      0.00000
    238       4.2921      0.00000
```

This single point took 2 min of wall time on 16 CPU cores. Its potentials at the atoms were these, and are compared with those of the old charge's relaxed cell. Its atoms are S 1 to 4, Cl 5 to 17, Zn 18 to 37, Se 38 to 52 and Sb 53 to 56.

```
       1 -92.4197       2 -92.3833       3 -92.4014       4 -92.3906       5 -97.0485
       6 -96.9523       7 -96.9178       8 -97.6960       9 -97.0612      10 -96.9546
      11 -96.8741      12 -97.0141      13 -96.8948      14 -96.8551      15 -97.0158
      16 -96.8878      17 -96.8742      18 -42.5804      19 -42.6166      20 -42.8738
      21 -42.4517      22 -42.4478      23 -42.5660      24 -42.6142      25 -42.4366
      26 -42.4524      27 -42.4035      28 -42.5911      29 -42.3193      30 -42.4228
      31 -42.4900      32 -42.3736      33 -42.5673      34 -42.3171      35 -42.4351
      36 -42.4865      37 -42.4099      38 -60.5643      39 -60.2932      40 -60.9266
      41 -60.0367      42 -60.5650      43 -60.2839      44 -60.9845      45 -59.8589
      46 -60.2295      47 -60.1758      48 -61.0979      49 -60.0311      50 -60.2369
      51 -60.1744      52 -60.9790      53 -96.9104      54 -96.9170      55 -96.4610
      56 -96.4679
```

Here p = 0.000, and C = 0.055 V with a scatter of 0.258 V, so the correction is 0.000 − 0.3253 × (0.000)² + 0.3253 × (1.000)² − (1.000)(0.055) − (+1)(0.000) = +0.270 eV. Charge +1 then relaxes by (−644.6346 + (0.270)) − (−645.3567 + (0.152)) = 0.84 eV.

At charge 0, with the atoms of charge +1, VASP ended with these iterations and levels, in eV.

```
       N       E                     dE             d eps       ncg     rms          rms(c)
...
DAV:  13    -0.641537854966E+03    0.13109E-02   -0.11374E-02  1272   0.813E-01    0.188E-01
DAV:  14    -0.641537972415E+03   -0.11745E-03   -0.71166E-03  1200   0.481E-01    0.109E-01
DAV:  15    -0.641538002716E+03   -0.30301E-04   -0.36436E-03  1200   0.269E-01    0.920E-02
DAV:  16    -0.641537880327E+03    0.12239E-03   -0.86838E-04  1032   0.170E-01    0.537E-02
DAV:  17    -0.641537768288E+03    0.11204E-03   -0.23330E-04   656   0.139E-01    0.227E-02
DAV:  18    -0.641537758945E+03    0.93424E-05   -0.55310E-04   944   0.792E-02
   1 F= -.64153776E+03 E0= -.64153776E+03  d E =-.582623E-13  mag=     1.0000

  free  energy   TOTEN  =      -641.53775895 eV
  energy  without entropy=     -641.53775895  energy(sigma->0) =     -641.53775895

 spin component 1
 k-point     1 :       0.2300    0.2700    0.5000
  band No.  band energies     occupation
    228       0.8628      1.00000
    229       0.9484      1.00000
    230       1.2748      1.00000
    231       1.3313      1.00000
    232       1.5263      1.00000
    233       3.9187      1.00000
    234       4.1372      0.00000
    235       4.2241      0.00000
    236       4.3719      0.00000
    237       4.4392      0.00000
    238       4.5090      0.00000
    239       4.5915      0.00000
 spin component 2
 k-point     1 :       0.2300    0.2700    0.5000
  band No.  band energies     occupation
    227       0.7638      1.00000
    228       0.8789      1.00000
    229       0.9818      1.00000
    230       1.3109      1.00000
    231       1.3908      1.00000
    232       1.5570      1.00000
    233       4.1684      0.00000
    234       4.2522      0.00000
    235       4.3074      0.00000
    236       4.4839      0.00000
    237       4.5541      0.00000
    238       4.6230      0.00000
```

This single point took 3 min of wall time on 16 CPU cores. Its potentials at the atoms were these, and are compared with those of the old charge's relaxed cell. Its atoms are S 1 to 4, Cl 5 to 17, Zn 18 to 37, Se 38 to 52 and Sb 53 to 56.

```
       1 -92.7932       2 -92.7828       3 -92.7618       4 -92.7839       5 -97.1167
       6 -97.2173       7 -97.1898       8 -97.4870       9 -97.1128      10 -97.2349
      11 -97.1687      12 -97.1325      13 -97.0074      14 -97.1543      15 -97.1383
      16 -97.0049      17 -97.1687      18 -42.8090      19 -42.7431      20 -42.3690
      21 -42.8464      22 -42.8080      23 -42.8141      24 -42.7470      25 -42.1131
      26 -42.8478      27 -42.7802      28 -42.8275      29 -42.4294      30 -42.1013
      31 -42.8220      32 -42.7456      33 -42.8162      34 -42.4309      35 -42.1188
      36 -42.8247      37 -42.7783      38 -59.9543      39 -60.6315      40 -60.5339
      41 -59.9618      42 -59.9466      43 -60.6396      44 -60.1789      45 -59.8989
      46 -59.9758      47 -60.5435      48 -60.3060      49 -59.9715      50 -59.9750
      51 -60.5409      52 -60.1852      53 -95.7269      54 -95.7281      55 -96.1799
      56 -96.1779
```

Here p = −0.454, and C = −0.038 V with a scatter of 0.207 V, so the correction is 0.152 − 0.3253 × (0.546)² + 0.3253 × (−0.454)² − (−0.454)(−0.038) − (−1)(0.026) = +0.130 eV. Charge 0 then relaxes by (−641.5378 + (0.130)) − (−642.2410 + (0.000)) = 0.83 eV. At these atoms the electron is spread widely enough to count as a band's, so the defect's own relaxation energy may be larger than this.

The level is the difference of the two formation energies, 0.25 − (−1.51) = 1.76 eV above the valence band. Charge 0 is never the lowest, so it is metastable. A carrier spread out at the other charge's atoms, so the marked energies may be only bounds, with no band shape.

| The carrier comes from or goes to the | Zero-phonon line (eV) | Absorption (eV) | Emission (eV) | Width at 300 K (eV) |
|---|---|---|---|---|
| conduction band | 2.38 − 1.76 = 0.62 | 0.62 + 0.84 = 1.46 ± 0.27 | 0.62 − 0.83 = −0.22 ± 0.13 or less (so no light) |  |
| valence band | 1.76 | 1.76 + 0.83 = 2.59 ± 0.13 or more | 1.76 − 0.84 = 0.92 ± 0.27 |  |

### The Cl-on-Se antisite (0/−1)

Among the native defects, the two relaxed states gave these values.

| State | E_defect − E_perfect (eV) | Far atoms' constant (V) | E_corr (eV) | E_f against the pure elements, at E_F = 0 (eV) |
|---|---|---|---|---|
| Cl-on-Se antisite at 0 | 8.460 | 0.000 | 0.000 | 0.25 |
| Cl-on-Se antisite at −1 | 11.202 | −0.055 | 0.123 | 1.91 |

At charge 0, with the atoms of charge −1, VASP ended with these iterations and levels, in eV.

```
       N       E                     dE             d eps       ncg     rms          rms(c)
...
DAV:  11    -0.641747134054E+03    0.26859E-02   -0.13506E-01  1248   0.243E+00    0.681E-01
DAV:  12    -0.641749468891E+03   -0.23348E-02   -0.32794E-02  1232   0.848E-01    0.453E-01
DAV:  13    -0.641750112033E+03   -0.64314E-03   -0.82889E-03  1312   0.787E-01    0.220E-01
DAV:  14    -0.641751297023E+03   -0.11850E-02   -0.37458E-03  1312   0.352E-01    0.889E-02
DAV:  15    -0.641751508085E+03   -0.21106E-03   -0.15084E-03  1008   0.248E-01    0.557E-02
DAV:  16    -0.641751541311E+03   -0.33226E-04   -0.25712E-04   680   0.111E-01
   1 F= -.64175154E+03 E0= -.64175154E+03  d E =-.275499E-20  mag=     1.0000

  free  energy   TOTEN  =      -641.75154131 eV
  energy  without entropy=     -641.75154131  energy(sigma->0) =     -641.75154131

 spin component 1
 k-point     1 :       0.2300    0.2700    0.5000
  band No.  band energies     occupation
    228       0.7789      1.00000
    229       0.8096      1.00000
    230       0.8732      1.00000
    231       1.0977      1.00000
    232       1.2441      1.00000
    233       1.6249      1.00000
    234       3.8818      0.00000
    235       4.0686      0.00000
    236       4.1025      0.00000
    237       4.2788      0.00000
    238       4.3904      0.00000
    239       4.5190      0.00000
 spin component 2
 k-point     1 :       0.2300    0.2700    0.5000
  band No.  band energies     occupation
    227       0.7181      1.00000
    228       0.8189      1.00000
    229       0.8706      1.00000
    230       0.8960      1.00000
    231       1.1390      1.00000
    232       1.3092      1.00000
    233       2.1092      0.00000
    234       3.9694      0.00000
    235       4.1223      0.00000
    236       4.1646      0.00000
    237       4.3287      0.00000
    238       4.4328      0.00000
```

This single point took 3 min of wall time on 16 CPU cores. Its potentials at the atoms were these, and are compared with those of the old charge's relaxed cell. Its atoms are S 1 to 4, Cl 5 to 17, Zn 18 to 37, Se 38 to 52 and Sb 53 to 56.

```
       1 -92.5490       2 -92.5127       3 -92.5395       4 -92.5243       5 -97.2082
       6 -96.9460       7 -97.1221       8 -97.3344       9 -97.2044      10 -96.9444
      11 -97.0692      12 -97.1590      13 -96.9528      14 -97.0618      15 -97.1782
      16 -96.9624      17 -97.0799      18 -42.7638      19 -42.5748      20 -42.7731
      21 -42.5790      22 -42.6205      23 -42.7682      24 -42.5770      25 -42.2665
      26 -42.5773      27 -42.5774      28 -42.7592      29 -42.3264      30 -42.2754
      31 -42.6377      32 -42.5526      33 -42.7714      34 -42.3208      35 -42.2651
      36 -42.6396      37 -42.5855      38 -60.3967      39 -60.4210      40 -60.8173
      41 -59.9202      42 -60.4074      43 -60.4109      44 -60.3127      45 -59.7292
      46 -60.0917      47 -60.2735      48 -60.7805      49 -59.9043      50 -60.1029
      51 -60.2776      52 -60.3167      53 -96.3697      54 -96.3757      55 -96.2209
      56 -96.2281
```

Here p = 0.454, and C = 0.063 V with a scatter of 0.259 V, so the correction is 0.123 − 0.3253 × (−0.546)² + 0.3253 × (0.454)² − (0.454)(0.063) − (+1)(−0.055) = +0.119 eV. Charge 0 then relaxes by (−641.7515 + (0.119)) − (−642.2410 + (0.000)) = 0.61 eV.

At charge −1, with the atoms of charge 0, VASP ended with these iterations and levels, in eV.

```
       N       E                     dE             d eps       ncg     rms          rms(c)
...
DAV:   3    -0.638876531190E+03   -0.26465E-01   -0.37080E-01   648   0.422E+00    0.143E+00
DAV:   4    -0.638880066294E+03   -0.35351E-02   -0.95630E-02   632   0.265E+00    0.567E-01
DAV:   5    -0.638881747216E+03   -0.16809E-02   -0.20853E-02   640   0.606E-01    0.248E-01
DAV:   6    -0.638882119398E+03   -0.37218E-03   -0.45480E-03   592   0.303E-01    0.117E-01
DAV:   7    -0.638882305175E+03   -0.18578E-03   -0.84453E-04   568   0.227E-01    0.552E-02
DAV:   8    -0.638882368172E+03   -0.62997E-04   -0.24914E-04   328   0.759E-02
   1 F= -.63888237E+03 E0= -.63888237E+03  d E =-.283258E-20

  free  energy   TOTEN  =      -638.88236817 eV
  energy  without entropy=     -638.88236817  energy(sigma->0) =     -638.88236817

 k-point     1 :       0.2300    0.2700    0.5000
  band No.  band energies     occupation
    228       1.0802      2.00000
    229       1.1522      2.00000
    230       1.2497      2.00000
    231       1.4819      2.00000
    232       1.7034      2.00000
    233       3.4997      2.00000
    234       4.2103      0.00000
    235       4.3318      0.00000
    236       4.5776      0.00000
    237       4.7390      0.00000
    238       4.8224      0.00000
    239       4.8629      0.00000
```

This single point took 1 min of wall time on 16 CPU cores. Its potentials at the atoms were these, and are compared with those of the old charge's relaxed cell. Its atoms are S 1 to 4, Cl 5 to 17, Zn 18 to 37, Se 38 to 52 and Sb 53 to 56.

```
       1 -92.9595       2 -92.9220       3 -92.9328       4 -92.9291       5 -97.2515
       6 -97.2610       7 -97.3840       8 -97.4050       9 -97.2660      10 -97.2621
      11 -97.3470      12 -97.2914      13 -97.0670      14 -97.3509      15 -97.2923
      16 -97.0547      17 -97.3481      18 -42.9927      19 -42.7800      20 -42.1881
      21 -42.9941      22 -43.0057      23 -42.9904      24 -42.7769      25 -41.8956
      26 -42.9933      27 -42.9666      28 -43.0299      29 -42.4326      30 -42.0088
      31 -42.9944      32 -42.9390      33 -42.9891      34 -42.4294      35 -41.8952
      36 -42.9902      37 -42.9732      38 -59.7367      39 -60.7853      40 -60.3644
      41 -59.8862      42 -59.7313      43 -60.7758      44 -59.4954      45 -59.7578
      46 -59.8258      47 -60.6718      48 -60.1103      49 -59.8788      50 -59.8375
      51 -60.6704      52 -59.4817      53 -95.1003      54 -95.1019      55 -95.9326
      56 -95.9406
```

Here p = 0.000, and C = −0.047 V with a scatter of 0.241 V, so the correction is 0.000 − 0.3253 × (0.000)² + 0.3253 × (−1.000)² − (−1.000)(−0.047) − (−1)(0.000) = +0.278 eV. Charge −1 then relaxes by (−638.8824 + (0.278)) − (−639.4987 + (0.123)) = 0.77 eV.

The level is the difference of the two formation energies, 1.91 − (0.25) = 1.66 eV above the valence band. Between the two relaxed structures the atoms move by ΔQ = √(Σ m Δr²) = 8.57 amu^½ Å, and the furthest by 0.45 Å. Charge 0 is never the lowest, so it is metastable. ΔQ counts only the supercell's atoms, so the frequency takes the relaxation energies E′ before any correction, 0.490 eV at charge 0 and 0.616 eV at −1. Taking that one coordinate as harmonic, ħω = ħ√(2E′)/ΔQ is then 7.5 and 8.4 meV. The Huang–Rhys factors, the corrected energies over those, are 81.6 and 92.2. An emission band's width is √(8 ln 2) S_g ħω_g √(coth(ħω_e/2kT)/S_e), where g is the state that it ends in and e the one that it starts from.

| The carrier comes from or goes to the | Zero-phonon line (eV) | Absorption (eV) | Emission (eV) | Width at 300 K (eV) |
|---|---|---|---|---|
| conduction band | 2.38 − 1.66 = 0.72 | 0.72 + 0.61 = 1.32 ± 0.33 | 0.72 − 0.77 = −0.06 ± 0.25 (so no light) |  |
| valence band | 1.66 | 1.66 + 0.77 = 2.43 ± 0.25 | 1.66 − 0.61 = 1.05 ± 0.33 | 0.37 |

### The Se-on-Cl antisite (0/−1)

Among the native defects, the two relaxed states gave these values.

| State | E_defect − E_perfect (eV) | Far atoms' constant (V) | E_corr (eV) | E_f against the pure elements, at E_F = 0 (eV) |
|---|---|---|---|---|
| Se-on-Cl antisite at 0 | −6.274 | 0.000 | 0.000 | 1.93 |
| Se-on-Cl antisite at −1 | −4.378 | −0.046 | 0.131 | 2.76 |

At charge 0, with the atoms of charge −1, VASP ended with these iterations and levels, in eV.

```
       N       E                     dE             d eps       ncg     rms          rms(c)
...
DAV:  12    -0.656855767036E+03   -0.24947E-02   -0.39681E-02  1216   0.749E-01    0.409E-01
DAV:  13    -0.656855539503E+03    0.22753E-03   -0.74817E-03  1360   0.941E-01    0.185E-01
DAV:  14    -0.656856747816E+03   -0.12083E-02   -0.57507E-03  1104   0.302E-01    0.107E-01
DAV:  15    -0.656856914418E+03   -0.16660E-03   -0.10278E-03   920   0.284E-01    0.558E-02
DAV:  16    -0.656857041431E+03   -0.12701E-03   -0.35456E-04   728   0.147E-01    0.339E-02
DAV:  17    -0.656857062410E+03   -0.20979E-04   -0.24067E-04   512   0.865E-02
   1 F= -.65685706E+03 E0= -.65685706E+03  d E =-.158957E-18  mag=     1.0000

  free  energy   TOTEN  =      -656.85706241 eV
  energy  without entropy=     -656.85706241  energy(sigma->0) =     -656.85706241

 spin component 1
 k-point     1 :       0.2300    0.2700    0.5000
  band No.  band energies     occupation
    227       0.7299      1.00000
    228       0.7898      1.00000
    229       0.8860      1.00000
    230       1.0746      1.00000
    231       1.1911      1.00000
    232       1.3635      1.00000
    233       3.9170      0.00000
    234       3.9626      0.00000
    235       4.0246      0.00000
    236       4.2120      0.00000
    237       4.2788      0.00000
    238       4.3205      0.00000
 spin component 2
 k-point     1 :       0.2300    0.2700    0.5000
  band No.  band energies     occupation
    226       0.7467      1.00000
    227       0.7899      1.00000
    228       0.8898      1.00000
    229       1.0247      1.00000
    230       1.1323      1.00000
    231       1.3367      1.00000
    232       1.6619      0.00000
    233       3.9360      0.00000
    234       3.9942      0.00000
    235       4.0499      0.00000
    236       4.2356      0.00000
    237       4.3017      0.00000
```

This single point took 2 min of wall time on 16 CPU cores. Its potentials at the atoms were these, and are compared with those of the old charge's relaxed cell. Its atoms are S 1 to 4, Cl 5 to 15, Zn 16 to 35, Se 36 to 52 and Sb 53 to 56.

```
       1 -92.5290       2 -92.4680       3 -92.4659       4 -92.5351       5 -96.9571
       6 -96.9547       7 -96.8721       8 -96.9655       9 -96.8216      10 -96.9684
      11 -96.9216      12 -96.8095      13 -96.8730      14 -96.9574      15 -96.9471
      16 -42.5226      17 -42.4522      18 -42.4117      19 -42.5848      20 -42.5169
      21 -42.5735      22 -42.4159      23 -42.3723      24 -42.5905      25 -42.4623
      26 -42.5742      27 -42.4087      28 -42.3720      29 -42.5681      30 -42.4604
      31 -42.5221      32 -42.4127      33 -42.4127      34 -42.5876      35 -42.5151
      36 -60.3151      37 -60.0694      38 -60.2036      39 -60.3058      40 -60.9700
      41 -60.0237      42 -60.2191      43 -60.2774      44 -60.7473      45 -60.0182
      46 -60.2523      47 -60.2708      48 -60.7467      49 -60.0596      50 -60.2247
      51 -60.2746      52 -60.9779      53 -96.3986      54 -96.5816      55 -96.5796
      56 -96.5727
```

Here p = 0.454, and C = 0.090 V with a scatter of 0.123 V, so the correction is 0.131 − 0.3253 × (−0.546)² + 0.3253 × (0.454)² − (0.454)(0.090) − (+1)(−0.046) = +0.107 eV. Charge 0 then relaxes by (−656.8571 + (0.107)) − (−656.9748 + (0.000)) = 0.22 eV.

At charge −1, with the atoms of charge 0, VASP ended with these iterations and levels, in eV.

```
       N       E                     dE             d eps       ncg     rms          rms(c)
...
DAV:   3    -0.654952775836E+03   -0.32402E-01   -0.41311E-01   616   0.431E+00    0.149E+00
DAV:   4    -0.654955902909E+03   -0.31271E-02   -0.90337E-02   608   0.308E+00    0.609E-01
DAV:   5    -0.654957117719E+03   -0.12148E-02   -0.17298E-02   600   0.640E-01    0.243E-01
DAV:   6    -0.654957544314E+03   -0.42660E-03   -0.56316E-03   624   0.408E-01    0.966E-02
DAV:   7    -0.654957757979E+03   -0.21366E-03   -0.11487E-03   536   0.229E-01    0.509E-02
DAV:   8    -0.654957811388E+03   -0.53409E-04   -0.15823E-04   256   0.897E-02
   1 F= -.65495781E+03 E0= -.65495781E+03  d E =-.563515E-12

  free  energy   TOTEN  =      -654.95781139 eV
  energy  without entropy=     -654.95781139  energy(sigma->0) =     -654.95781139

 k-point     1 :       0.2300    0.2700    0.5000
  band No.  band energies     occupation
    227       0.8310      2.00000
    228       1.0852      2.00000
    229       1.2340      2.00000
    230       1.3378      2.00000
    231       1.5314      2.00000
    232       2.2324      2.00000
    233       4.0632      0.00000
    234       4.0982      0.00000
    235       4.1886      0.00000
    236       4.3293      0.00000
    237       4.3795      0.00000
    238       4.4275      0.00000
```

This single point took 3 min of wall time on 16 CPU cores. Its potentials at the atoms were these, and are compared with those of the old charge's relaxed cell. Its atoms are S 1 to 4, Cl 5 to 15, Zn 16 to 35, Se 36 to 52 and Sb 53 to 56.

```
       1 -92.4731       2 -92.6990       3 -92.6987       4 -92.4725       5 -97.0609
       6 -97.0090       7 -96.9088       8 -97.0887       9 -96.8575      10 -97.1668
      11 -97.1239      12 -96.8512      13 -96.8987      14 -97.0872      15 -97.0068
      16 -42.0698      17 -42.5026      18 -42.3246      19 -42.6880      20 -42.6538
      21 -42.7259      22 -42.5277      23 -42.3679      24 -42.7308      25 -42.6775
      26 -42.7264      27 -42.5488      28 -42.3672      29 -42.7996      30 -42.6750
      31 -42.0687      32 -42.5266      33 -42.3215      34 -42.7322      35 -42.6515
      36 -58.5704      37 -60.0167      38 -60.1126      39 -60.5009      40 -60.6243
      41 -60.0558      42 -60.1583      43 -60.4974      44 -60.6740      45 -60.0598
      46 -60.1484      47 -60.5047      48 -60.6749      49 -60.0104      50 -60.1505
      51 -60.4910      52 -60.6243      53 -96.3296      54 -96.3047      55 -96.3995
      56 -96.3056
```

Here p = 0.000, and C = −0.076 V with a scatter of 0.109 V, so the correction is 0.000 − 0.3253 × (0.000)² + 0.3253 × (−1.000)² − (−1.000)(−0.076) − (−1)(0.000) = +0.249 eV. Charge −1 then relaxes by (−654.9578 + (0.249)) − (−655.0784 + (0.131)) = 0.24 eV.

The level is the difference of the two formation energies, 2.76 − (1.93) = 0.82 eV above the valence band. Between the two relaxed structures the atoms move by ΔQ = √(Σ m Δr²) = 2.74 amu^½ Å, and the furthest by 0.12 Å. ΔQ counts only the supercell's atoms, so the frequency takes the relaxation energies E′ before any correction, 0.118 eV at charge 0 and 0.121 eV at −1. Taking that one coordinate as harmonic, ħω = ħ√(2E′)/ΔQ is then 11.5 and 11.6 meV. The Huang–Rhys factors, the corrected energies over those, are 19.6 and 20.6. An emission band's width is √(8 ln 2) S_g ħω_g √(coth(ħω_e/2kT)/S_e), where g is the state that it ends in and e the one that it starts from.

| The carrier comes from or goes to the | Zero-phonon line (eV) | Absorption (eV) | Emission (eV) | Width at 300 K (eV) |
|---|---|---|---|---|
| conduction band | 2.38 − 0.82 = 1.55 | 1.55 + 0.22 = 1.78 ± 0.09 | 1.55 − 0.24 = 1.31 ± 0.12 | 0.27 |
| valence band | 0.82 | 0.82 + 0.24 = 1.06 ± 0.12 | 0.82 − 0.22 = 0.60 ± 0.09 | 0.25 |

### The Se interstitial (−1/−2)

Among the native defects, the two relaxed states gave these values.

| State | E_defect − E_perfect (eV) | Far atoms' constant (V) | E_corr (eV) | E_f against the pure elements, at E_F = 0 (eV) |
|---|---|---|---|---|
| Se interstitial at −1 | −10.403 | −0.222 | −0.045 | 2.51 |
| Se interstitial at −2 | −7.806 | −0.257 | 0.196 | 4.14 |

At charge −1, with the atoms of charge −2, VASP ended with these iterations and levels, in eV.

```
       N       E                     dE             d eps       ncg     rms          rms(c)
...
DAV:  11    -0.660573035375E+03    0.12757E-02   -0.15388E-01  1232   0.266E+00    0.654E-01
DAV:  12    -0.660575354958E+03   -0.23196E-02   -0.36808E-02  1184   0.945E-01    0.440E-01
DAV:  13    -0.660575464799E+03   -0.10984E-03   -0.10700E-02  1256   0.863E-01    0.208E-01
DAV:  14    -0.660576306944E+03   -0.84214E-03   -0.56282E-03  1288   0.444E-01    0.101E-01
DAV:  15    -0.660576534575E+03   -0.22763E-03   -0.26936E-03  1216   0.265E-01    0.662E-02
DAV:  16    -0.660576492683E+03    0.41892E-04   -0.29054E-04   632   0.140E-01
   1 F= -.66057649E+03 E0= -.66057649E+03  d E =-.127412E-17  mag=     1.0000

  free  energy   TOTEN  =      -660.57649268 eV
  energy  without entropy=     -660.57649268  energy(sigma->0) =     -660.57649268

 spin component 1
 k-point     1 :       0.2300    0.2700    0.5000
  band No.  band energies     occupation
    231       1.1179      1.00000
    232       1.1563      1.00000
    233       1.2591      1.00000
    234       1.4113      1.00000
    235       1.5437      1.00000
    236       1.6382      1.00000
    237       4.2347      0.00000
    238       4.2639      0.00000
    239       4.4710      0.00000
    240       4.5047      0.00000
    241       4.5409      0.00000
    242       4.7321      0.00000
 spin component 2
 k-point     1 :       0.2300    0.2700    0.5000
  band No.  band energies     occupation
    230       0.9997      1.00000
    231       1.1454      1.00000
    232       1.2879      1.00000
    233       1.4389      1.00000
    234       1.5175      1.00000
    235       1.6572      1.00000
    236       1.9275      0.00000
    237       4.2545      0.00000
    238       4.2945      0.00000
    239       4.4966      0.00000
    240       4.5236      0.00000
    241       4.5610      0.00000
```

This single point took 3 min of wall time on 16 CPU cores. Its potentials at the atoms were these, and are compared with those of the old charge's relaxed cell. Its atoms are S 1 to 4, Cl 5 to 16, Zn 17 to 36, Se 37 to 53 and Sb 54 to 57.

```
       1 -92.4972       2 -92.3741       3 -92.4615       4 -92.3764       5 -97.0219
       6 -96.4734       7 -97.0161       8 -97.0619       9 -96.5217      10 -96.9650
      11 -97.0726      12 -96.7820      13 -96.9789      14 -97.0831      15 -96.7826
      16 -96.9548      17 -42.6937      18 -42.4048      19 -42.1472      20 -42.4432
      21 -42.5174      22 -42.6854      23 -42.4111      24 -42.0275      25 -42.4559
      26 -42.5308      27 -42.6588      28 -42.2638      29 -42.0723      30 -42.5697
      31 -42.5366      32 -42.6791      33 -42.2622      34 -42.0223      35 -42.5694
      36 -42.5305      37 -60.4895      38 -59.9588      39 -60.3235      40 -60.3776
      41 -59.8207      42 -59.9567      43 -60.3220      44 -59.9982      45 -59.6757
      46 -59.8773      47 -60.1949      48 -60.3329      49 -59.8217      50 -59.8752
      51 -60.1882      52 -59.9685      53 -60.1936      54 -96.1762      55 -96.1608
      56 -96.0365      57 -96.0406
```

Here p = 0.907, and C = 0.045 V with a scatter of 0.125 V, so the correction is 0.196 − 0.3253 × (−1.093)² + 0.3253 × (−0.093)² − (−0.093)(0.045) − (+1)(−0.257) = +0.072 eV. Charge −1 then relaxes by (−660.5765 + (0.072)) − (−661.1034 + (−0.045)) = 0.64 eV.

At charge −2, with the atoms of charge −1, VASP ended with these iterations and levels, in eV.

```
       N       E                     dE             d eps       ncg     rms          rms(c)
...
DAV:   3    -0.657783969128E+03   -0.29140E-01   -0.45360E-01   632   0.468E+00    0.149E+00
DAV:   4    -0.657788959443E+03   -0.49903E-02   -0.11529E-01   624   0.287E+00    0.614E-01
DAV:   5    -0.657790747977E+03   -0.17885E-02   -0.24163E-02   640   0.753E-01    0.262E-01
DAV:   6    -0.657791257263E+03   -0.50929E-03   -0.65938E-03   592   0.336E-01    0.114E-01
DAV:   7    -0.657791482197E+03   -0.22493E-03   -0.11284E-03   608   0.222E-01    0.554E-02
DAV:   8    -0.657791513397E+03   -0.31200E-04   -0.18150E-04   272   0.104E-01
   1 F= -.65779151E+03 E0= -.65779151E+03  d E =-.147026E-19

  free  energy   TOTEN  =      -657.79151340 eV
  energy  without entropy=     -657.79151340  energy(sigma->0) =     -657.79151340

 k-point     1 :       0.2300    0.2700    0.5000
  band No.  band energies     occupation
    231       1.2788      2.00000
    232       1.4928      2.00000
    233       1.7439      2.00000
    234       1.9733      2.00000
    235       2.0376      2.00000
    236       3.4261      2.00000
    237       4.4059      0.00000
    238       4.5691      0.00000
    239       4.6022      0.00000
    240       4.6861      0.00000
    241       4.7556      0.00000
    242       4.8945      0.00000
```

This single point took 1 min of wall time on 16 CPU cores. Its potentials at the atoms were these, and are compared with those of the old charge's relaxed cell. Its atoms are S 1 to 4, Cl 5 to 16, Zn 17 to 36, Se 37 to 53 and Sb 54 to 57.

```
       1 -92.8339       2 -92.7190       3 -92.7715       4 -92.7160       5 -97.2473
       6 -96.7034       7 -97.3222       8 -97.2553       9 -96.7062      10 -97.3056
      11 -97.2863      12 -96.6964      13 -97.3017      14 -97.2900      15 -96.6814
      16 -97.2907      17 -42.9939      18 -42.1762      19 -41.7783      20 -42.7788
      21 -42.8272      22 -42.9635      23 -42.1773      24 -41.8675      25 -42.7760
      26 -42.8326      27 -42.9539      28 -42.2310      29 -41.9256      30 -42.8044
      31 -42.8521      32 -42.9629      33 -42.2317      34 -41.8684      35 -42.8015
      36 -42.8289      37 -58.7768      38 -59.5976      39 -60.5388      40 -60.2610
      41 -59.6246      42 -59.5971      43 -60.5438      44 -59.6752      45 -59.5938
      46 -59.7225      47 -60.4760      48 -59.9740      49 -59.6282      50 -59.7224
      51 -60.4730      52 -59.6722      53 -59.1104      54 -95.5943      55 -95.5982
      56 -95.8409      57 -95.8429
```

Here p = 0.454, and C = −0.038 V with a scatter of 0.103 V, so the correction is −0.045 − 0.3253 × (−0.546)² + 0.3253 × (−1.546)² − (−1.546)(−0.038) − (−1)(−0.222) = +0.356 eV. Charge −2 then relaxes by (−657.7915 + (0.356)) − (−658.5071 + (0.196)) = 0.88 eV.

The level is the difference of the two formation energies, 4.14 − (2.51) = 1.63 eV above the valence band. Between the two relaxed structures the atoms move by ΔQ = √(Σ m Δr²) = 5.54 amu^½ Å, and the furthest by 0.41 Å. Charge −1 is never the lowest, so it is metastable. ΔQ counts only the supercell's atoms, so the frequency takes the relaxation energies E′ before any correction, 0.527 eV at charge −1 and 0.716 eV at −2. Taking that one coordinate as harmonic, ħω = ħ√(2E′)/ΔQ is then 12.0 and 14.0 meV. The Huang–Rhys factors, the corrected energies over those, are 53.7 and 62.6. An emission band's width is √(8 ln 2) S_g ħω_g √(coth(ħω_e/2kT)/S_e), where g is the state that it ends in and e the one that it starts from.

| The carrier comes from or goes to the | Zero-phonon line (eV) | Absorption (eV) | Emission (eV) | Width at 300 K (eV) |
|---|---|---|---|---|
| conduction band | 2.38 − 1.63 = 0.74 | 0.74 + 0.64 = 1.39 ± 0.23 | 0.74 − 0.88 = −0.13 ± 0.23 (so no light) |  |
| valence band | 1.63 | 1.63 + 0.88 = 2.51 ± 0.23 | 1.63 − 0.64 = 0.99 ± 0.23 | 0.37 |

### The Se interstitial (0/−1)

Among the native defects, the two relaxed states gave these values.

| State | E_defect − E_perfect (eV) | Far atoms' constant (V) | E_corr (eV) | E_f against the pure elements, at E_F = 0 (eV) |
|---|---|---|---|---|
| Se interstitial at 0 | −13.481 | 0.000 | 0.000 | 0.68 |
| Se interstitial at −1 | −10.403 | −0.222 | −0.045 | 2.51 |

At charge 0, with the atoms of charge −1, VASP ended with these iterations and levels, in eV.

```
       N       E                     dE             d eps       ncg     rms          rms(c)
...
DAV:   3    -0.663159549525E+03   -0.33854E-01   -0.36873E-01   624   0.375E+00    0.151E+00
DAV:   4    -0.663161606058E+03   -0.20565E-02   -0.78361E-02   624   0.296E+00    0.577E-01
DAV:   5    -0.663163115246E+03   -0.15092E-02   -0.16503E-02   616   0.523E-01    0.229E-01
DAV:   6    -0.663163388906E+03   -0.27366E-03   -0.43427E-03   640   0.359E-01    0.919E-02
DAV:   7    -0.663163596507E+03   -0.20760E-03   -0.97136E-04   496   0.204E-01    0.472E-02
DAV:   8    -0.663163634584E+03   -0.38077E-04   -0.12503E-04   272   0.857E-02
   1 F= -.66316363E+03 E0= -.66316363E+03  d E =-.713328E-11

  free  energy   TOTEN  =      -663.16363458 eV
  energy  without entropy=     -663.16363458  energy(sigma->0) =     -663.16363458

 k-point     1 :       0.2300    0.2700    0.5000
  band No.  band energies     occupation
    230       0.9058      2.00000
    231       1.0498      2.00000
    232       1.2069      2.00000
    233       1.3636      2.00000
    234       1.4141      2.00000
    235       1.5705      2.00000
    236       1.9496      0.00000
    237       4.1968      0.00000
    238       4.2311      0.00000
    239       4.3914      0.00000
    240       4.4254      0.00000
    241       4.5306      0.00000
```

This single point took 2 min of wall time on 16 CPU cores. Its potentials at the atoms were these, and are compared with those of the old charge's relaxed cell. Its atoms are S 1 to 4, Cl 5 to 16, Zn 17 to 36, Se 37 to 53 and Sb 54 to 57.

```
       1 -92.4184       2 -92.3190       3 -92.3685       4 -92.3168       5 -96.9195
       6 -96.7255       7 -96.8654       8 -96.9287       9 -96.7203      10 -96.8561
      11 -96.9421      12 -96.8468      13 -96.8300      14 -96.9414      15 -96.8527
      16 -96.8425      17 -42.5599      18 -42.5289      19 -42.3700      20 -42.4091
      21 -42.4232      22 -42.5420      23 -42.5278      24 -42.0653      25 -42.4049
      26 -42.4203      27 -42.5092      28 -42.2106      29 -42.0589      30 -42.5023
      31 -42.3986      32 -42.5398      33 -42.2180      34 -42.0716      35 -42.5040
      36 -42.4171      37 -61.1361      38 -60.0738      39 -60.2871      40 -60.5604
      41 -59.8418      42 -60.0677      43 -60.2918      44 -60.1547      45 -59.6572
      46 -59.9469      47 -60.1128      48 -60.3802      49 -59.8702      50 -59.9351
      51 -60.1108      52 -60.1482      53 -61.1949      54 -96.2487      55 -96.2440
      56 -96.1518      57 -96.1484
```

Here p = 0.454, and C = 0.047 V with a scatter of 0.124 V, so the correction is −0.045 − 0.3253 × (−0.546)² + 0.3253 × (0.454)² − (0.454)(0.047) − (+1)(−0.222) = +0.126 eV. Charge 0 then relaxes by (−663.1636 + (0.126)) − (−664.1812 + (0.000)) = 1.14 eV.

At charge −1, with the atoms of charge 0, VASP ended with these iterations and levels, in eV.

```
       N       E                     dE             d eps       ncg     rms          rms(c)
...
DAV:  13    -0.660259929016E+03    0.14812E-02   -0.13072E-02  1272   0.787E-01    0.210E-01
DAV:  14    -0.660259701271E+03    0.22775E-03   -0.83105E-03  1232   0.567E-01    0.120E-01
DAV:  15    -0.660259941383E+03   -0.24011E-03   -0.61758E-03  1224   0.324E-01    0.112E-01
DAV:  16    -0.660259792019E+03    0.14936E-03   -0.92708E-04  1016   0.152E-01    0.656E-02
DAV:  17    -0.660259612992E+03    0.17903E-03   -0.21811E-04   640   0.136E-01    0.303E-02
DAV:  18    -0.660259582938E+03    0.30054E-04   -0.63526E-04   832   0.807E-02
   1 F= -.66025958E+03 E0= -.66025958E+03  d E =-.249214E-18  mag=     1.0000

  free  energy   TOTEN  =      -660.25958294 eV
  energy  without entropy=     -660.25958294  energy(sigma->0) =     -660.25958294

 spin component 1
 k-point     1 :       0.2300    0.2700    0.5000
  band No.  band energies     occupation
    231       1.2216      1.00000
    232       1.4019      1.00000
    233       1.6725      1.00000
    234       1.8683      1.00000
    235       1.9065      1.00000
    236       4.0000      1.00000
    237       4.3765      0.00000
    238       4.5088      0.00000
    239       4.5594      0.00000
    240       4.6101      0.00000
    241       4.6578      0.00000
    242       4.8738      0.00000
 spin component 2
 k-point     1 :       0.2300    0.2700    0.5000
  band No.  band energies     occupation
    230       1.1407      1.00000
    231       1.2655      1.00000
    232       1.4277      1.00000
    233       1.6905      1.00000
    234       1.9080      1.00000
    235       1.9657      1.00000
    236       4.3093      0.00000
    237       4.4307      0.00000
    238       4.5855      0.00000
    239       4.6580      0.00000
    240       4.7193      0.00000
    241       4.8766      0.00000
```

This single point took 3 min of wall time on 16 CPU cores. Its potentials at the atoms were these, and are compared with those of the old charge's relaxed cell. Its atoms are S 1 to 4, Cl 5 to 16, Zn 17 to 36, Se 37 to 53 and Sb 54 to 57.

```
       1 -92.7033       2 -92.6284       3 -92.6732       4 -92.6341       5 -97.0682
       6 -96.8819       7 -97.1677       8 -97.1076       9 -96.8723      10 -97.1489
      11 -97.1277      12 -96.7776      13 -97.1269      14 -97.1488      15 -96.7783
      16 -97.1448      17 -42.8097      18 -42.3670      19 -42.0617      20 -42.6958
      21 -42.7157      22 -42.7990      23 -42.3628      24 -41.9231      25 -42.6929
      26 -42.6956      27 -42.7916      28 -42.1963      29 -41.9112      30 -42.7230
      31 -42.6984      32 -42.7980      33 -42.1950      34 -41.9218      35 -42.7234
      36 -42.6960      37 -59.8299      38 -59.7645      39 -60.4905      40 -60.2746
      41 -59.6644      42 -59.7852      43 -60.4907      44 -59.8714      45 -59.5889
      46 -59.7424      47 -60.3816      48 -60.0230      49 -59.6626      50 -59.7511
      51 -60.3760      52 -59.8737      53 -60.2908      54 -95.7279      55 -95.7352
      56 -95.8179      57 -95.8192
```

Here p = 0.000, and C = −0.042 V with a scatter of 0.110 V, so the correction is 0.000 − 0.3253 × (0.000)² + 0.3253 × (−1.000)² − (−1.000)(−0.042) − (−1)(0.000) = +0.284 eV. Charge −1 then relaxes by (−660.2596 + (0.284)) − (−661.1034 + (−0.045)) = 1.17 eV.

The level is the difference of the two formation energies, 2.51 − (0.68) = 1.83 eV above the valence band. Between the two relaxed structures the atoms move by ΔQ = √(Σ m Δr²) = 5.87 amu^½ Å, and the furthest by 0.50 Å. Charge −1 is never the lowest, so it is metastable. ΔQ counts only the supercell's atoms, so the frequency takes the relaxation energies E′ before any correction, 1.018 eV at charge 0 and 0.844 eV at −1. Taking that one coordinate as harmonic, ħω = ħ√(2E′)/ΔQ is then 15.7 and 14.3 meV. The Huang–Rhys factors, the corrected energies over those, are 72.8 and 82.0. An emission band's width is √(8 ln 2) S_g ħω_g √(coth(ħω_e/2kT)/S_e), where g is the state that it ends in and e the one that it starts from.

| The carrier comes from or goes to the | Zero-phonon line (eV) | Absorption (eV) | Emission (eV) | Width at 300 K (eV) |
|---|---|---|---|---|
| conduction band | 2.38 − 1.83 = 0.55 | 0.55 + 1.14 = 1.69 ± 0.18 | 0.55 − 1.17 = −0.62 ± 0.12 (so no light) |  |
| valence band | 1.83 | 1.83 + 1.17 = 3.00 ± 0.12 | 1.83 − 1.14 = 0.69 ± 0.18 | 0.57 |

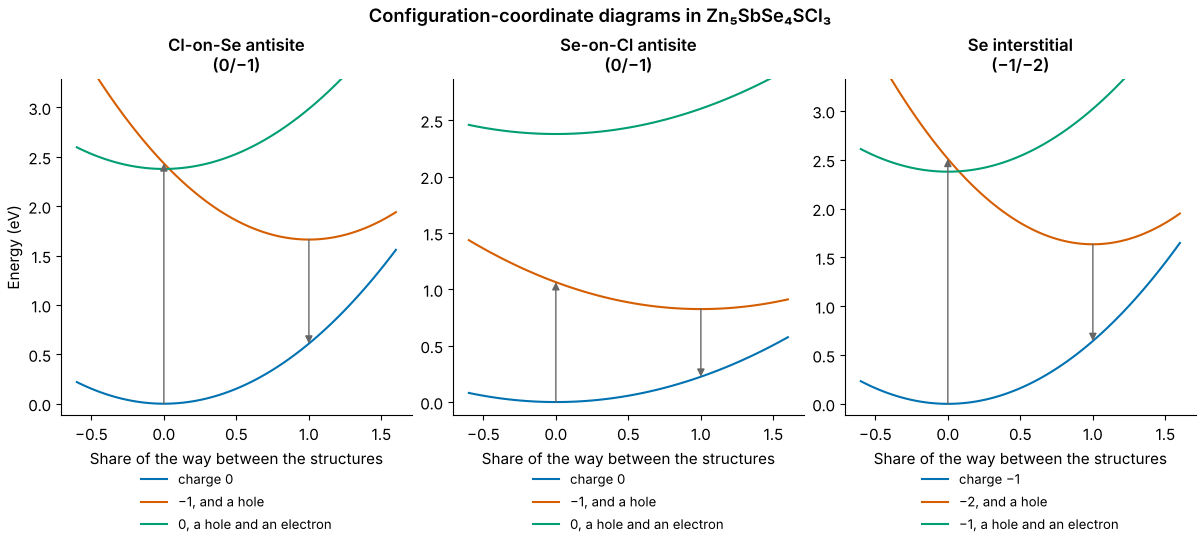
For three transitions that have a band shape, each charge state's energy along the straight line between the two relaxed structures, drawn as a parabola through its two calculated points. The arrow up is absorption of an electron from the valence band into the defect, and any arrow down is emission as a hole is caught. The green curve is the blue one raised by the gap.

### Limits

Only two points fix each parabola, so a large change of structure is described roughly. No transition's strength was calculated, nor the rate at which it would pass without light, so these are where bands would lie and not how bright they would be. An absorption above the gap would be hidden by the crystal's own. The error bars leave out the cell's size and the functional.
